# Simulated properties of Na13Li5Cu4Ag2Cl24, polymorph F3 (part 3 of 3)

The nominal charges in Na13Li5Cu4Ag2Cl24 are Na +1, Li +1, Cu +1, Ag +1 and Cl -1. A structure search gave the polymorphs and their orderings their names. “The learned potential” is the interatomic potential of that search. PET-MAD and PET-OMat are open learned potentials, and are named wherever they're used. Our DFT code, like VASP, is a plane-wave DFT code. These logs supplement a report on the compound, whose other calculations supply the inputs that aren't derived here.

F3-3, one ordering of polymorph F3, as relaxed in r²SCAN+rVV10 with no U, in fractional coordinates:
P1; a 9.428, b 10.158, c 10.181, α 81.6, β 89.9, γ 90.0
Na 0.820 0.588 0.415
Na 0.824 0.338 0.160
Na 0.156 0.052 0.714
Na 0.820 0.836 0.660
Na 0.492 0.765 0.241
Na 0.490 0.497 0.000
Na 0.491 0.251 0.749
Na 0.492 0.005 0.496
Na 0.478 0.396 0.378
Na 0.151 0.422 0.580
Na 0.148 0.165 0.327
Na 0.824 0.716 0.038
Na 0.154 0.681 0.826
Li 0.156 0.322 0.936
Li 0.823 0.096 0.909
Li 0.821 0.455 0.779
Li 0.149 0.780 0.431
Li 0.481 0.614 0.646
Cu 0.816 0.204 0.525
Cu 0.825 0.025 0.350
Cu 0.156 0.553 0.163
Cu 0.493 0.841 0.877
Ag 0.489 0.123 0.115
Ag 0.150 0.925 0.082
Cl 0.633 0.924 0.022
Cl 0.667 0.295 0.946
Cl 0.659 0.658 0.821
Cl 0.692 0.076 0.676
Cl 0.648 0.440 0.590
Cl 0.686 0.830 0.420
Cl 0.634 0.181 0.316
Cl 0.654 0.549 0.204
Cl 0.337 0.613 0.446
Cl 0.315 0.957 0.295
Cl 0.285 0.366 0.171
Cl 0.323 0.714 0.037
Cl 0.299 0.122 0.931
Cl 0.321 0.467 0.793
Cl 0.358 0.846 0.694
Cl 0.320 0.215 0.540
Cl 0.988 0.261 0.771
Cl 0.989 0.628 0.622
Cl 0.016 0.973 0.497
Cl 0.957 0.344 0.402
Cl 0.022 0.706 0.246
Cl 0.946 0.095 0.146
Cl 0.987 0.500 0.985
Cl 0.982 0.889 0.872
Na has 6 Cl at 2.67–2.88 Å; Li has 5 or 6 Cl at 2.44–2.78 Å; Cu has 2 or 4 Cl at 2.20–2.56 Å; Ag has 5 or 6 Cl at 2.59–2.85 Å.
By those neighbours, the Na polyhedra share corners and edges with one another and form a three-dimensional network; the Li polyhedra share corners and edges with one another and form chains; the Cu polyhedra share corners with one another and form isolated groups; the Ag polyhedra share edges with one another and form isolated groups. All the bonds between cations and anions together form a three-dimensional network.

A calculation below may use another cell or other axes, or relax the structure again.

## Optical properties of Na13Li5Cu4Ag2Cl24 in polymorph F3

Values are for ordering F3-3 (P1) alone. It stands for 95% of this polymorph's weight at 300 K, which includes any orderings that have no DFT of their own.

#### Set-up

The cell has 48 atoms, and these vectors in Å, which fix the axes x, y and z and all fractional coordinates: a₁ = (9.4283, 0.0042, 0.0225); a₂ = (-0.0097, 10.1579, 0.0029); a₃ = (-0.0070, -1.4824, 10.0730). The ground state is that of r²SCAN+rVV10 in VASP, at 600 eV on a 3×3×3 mesh, with 356 valence electrons.

```
       N       E                     dE             d eps       ncg     rms          rms(c)
DAV:   1    -0.363467671726E+03   -0.36347E+03   -0.10047E+01  8205   0.132E+01    0.597E+00
DAV:   2    -0.363358809401E+03    0.10886E+00   -0.25237E+00  9675   0.110E+01    0.381E+00
DAV:   3    -0.363326145325E+03    0.32664E-01   -0.46581E-01 10110   0.404E+00    0.219E+00
DAV:   4    -0.363318412299E+03    0.77330E-02   -0.85665E-02 10245   0.158E+00    0.776E-01
DAV:   5    -0.363317126201E+03    0.12861E-02   -0.45285E-02  8865   0.106E+00    0.374E-01
DAV:   6    -0.363315893564E+03    0.12326E-02   -0.49541E-03  9210   0.401E-01    0.273E-01
DAV:   7    -0.363314970698E+03    0.92287E-03   -0.28219E-03  8715   0.189E-01    0.100E-01
DAV:   8    -0.363314377595E+03    0.59310E-03   -0.73349E-04  9165   0.174E-01    0.515E-02
DAV:   9    -0.363314328599E+03    0.48996E-04   -0.21064E-04  8190   0.764E-02    0.466E-02
DAV:  10    -0.363314283575E+03    0.45024E-04   -0.74395E-05  6585   0.606E-02    0.272E-02
DAV:  11    -0.363314222486E+03    0.61089E-04   -0.13142E-04  8925   0.603E-02    0.145E-02
DAV:  12    -0.363314233049E+03   -0.10563E-04   -0.54170E-05  6105   0.221E-02
   1 F= -.36331423E+03 E0= -.36331423E+03  d E =-.166923E-77
```

Its density was then held while many empty bands were found on other meshes. ε₂ is the sum of the squared dipoles of all the vertical transitions at each energy, broadened by Gaussians of 0.1 eV, since tetrahedra need too much memory in so large a cell. This treats electrons and holes as independent, so it has no excitons, no local fields and no transitions that need a phonon. These are the optical run's main settings.

```
ENCUT = 600
NBANDS = 449
ISMEAR = 0
SIGMA = 0.1
METAGGA = R2SCAN
LUSE_VDW = True
BPARAM = 11.95
CPARAM = 0.0093
ICHARG = 11
LOPTICS = True
OMEGAMAX = 120
NEDOS = 12001
CSHIFT = 1e-06
```

#### Convergence

Both meshes are moved off Γ by half a step, along each axis that has more than one point. A point that lies right on a light band's edge gives that edge too much weight, and here the edge is at Γ.

On the 3×2×2 mesh VASP's real part begins with the static tensor:

```
  frequency dependent      REAL DIELECTRIC FUNCTION (independent particle, no local field effects) density-density
     E(ev)        X           Y           Z
    0.000000    3.123252    3.103112    3.120640
```

On the 4×3×3 mesh VASP's real part begins with the static tensor:

```
  frequency dependent      REAL DIELECTRIC FUNCTION (independent particle, no local field effects) density-density
     E(ev)        X           Y           Z
    0.000000    3.123289    3.104222    3.121760
```

| Mesh | Distinct points | Bands | Complete to (eV) | Least direct gap (eV) | ε₁(0) along x | Along y | Along z | Mean |
| --- | --- | --- | --- | --- | --- | --- | --- | --- |
| 3×2×2 | 6 | 480 | 23.55 | 2.717 | 3.123 | 3.103 | 3.120 | 3.115 |
| 4×3×3 | 18 | 480 | 23.49 | 2.550 | 3.123 | 3.104 | 3.122 | 3.116 |

A run is complete up to its top band's lowest level, measured from the valence top. VASP rounds the number of bands up to suit its processors, so two meshes can have unlike numbers. The finer mesh is the one used from here on. As a check, the static limit was also summed directly from the dipoles at the mesh's points, as ε = 1 + (8π e²/V) Σ w r²/ΔE, where r² is the squared dipole as a mean over x, y and z, with e² = 14.400 eV Å, V = 964.75 Å³ and w each point's weight with its spins. That gives 3.116, against 3.116 from VASP. Up to 21 eV, where both runs are complete, this sum is 3.062 on the coarser mesh and 3.063 on the finer. The table shows how this sum and the oscillator strengths build up with the transitions' energy.

| Up to (eV) | ε₁(0) so far | Electrons' worth of strength |
| --- | --- | --- |
| 3 | 1.006 | 0.03 |
| 4 | 1.047 | 0.39 |
| 5 | 1.108 | 1.29 |
| 6 | 1.214 | 3.60 |
| 7 | 1.360 | 7.92 |
| 8 | 1.541 | 15.11 |
| 9 | 1.789 | 27.69 |
| 10 | 2.066 | 45.20 |
| 12 | 2.546 | 85.72 |
| 14 | 2.821 | 117.44 |
| 16 | 2.932 | 134.68 |
| 18 | 3.000 | 148.34 |
| 20 | 3.047 | 160.13 |
| 22 | 3.074 | 168.68 |
| 24 | 3.091 | 174.74 |
| 26 | 3.100 | 178.54 |
| 28 | 3.103 | 180.22 |
| 30 | 3.104 | 180.72 |
| all | 3.116 | 196.04 |

A complete set of bands would give about the cell's 356 electrons, so 160 are missing, all in transitions above 23.49 eV. One electron's strength at the energy ΔE adds (4π e² ħ²/mV)/ΔE² = 1.43 eV²/ΔE² to the static permittivity. So the permittivity here is too low, by at most 160 × 1.43/23.49² = 0.41, and by less as far as those transitions lie higher.

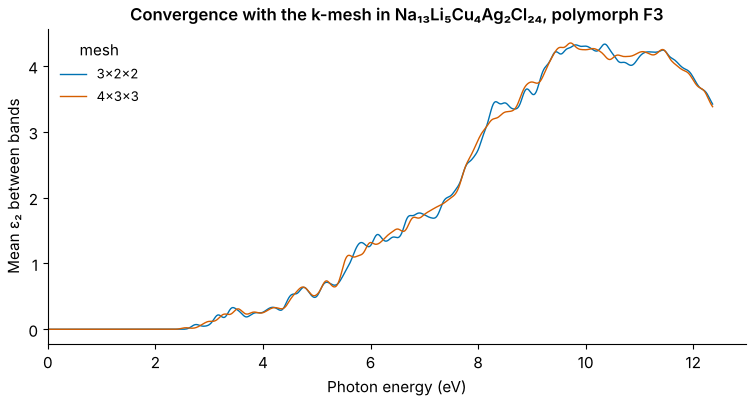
The mean ε₂ of transitions between bands on each k-mesh, as calculated, with no shift and no further smoothing.

#### The gap

The band edges were sought on the finer mesh and in a further run at the held density, at Γ and at the band edges' own points. These are VASP's levels in eV round the gap, where the edges and the least direct gap lie.

```
 k-point     2 :       0.0000    0.3333    0.0000
  band No.  band energies     occupation
    177       2.5955      2.00000
    178       2.7631      2.00000
    179       5.3686      0.00000
    180       6.1650      0.00000
 k-point     3 :       0.0000    0.0000    0.0000
  band No.  band energies     occupation
    177       2.6395      2.00000
    178       2.7305      2.00000
    179       5.0998      0.00000
    180       6.3941      0.00000
```

So r²SCAN+rVV10 has the valence top at (0, 0.333, 0) and the conduction bottom at Γ, and its gap is 5.0998 − 2.7631 = 2.337 eV. The least direct gap is 2.369 eV, at Γ.

A semilocal functional tends to make gaps too narrow, so the levels were calculated again in the hybrid HSE06. A gap needs fewer k-points than a spectrum does. It was run at 500 eV on a 2×2×2 mesh, with the band edges' own points added at no weight where the mesh lacks them. r²SCAN was run first with the same settings and no rVV10, to give the starting orbitals and a gap to compare with.

```
 k-point     3 :       0.0000    0.5000    0.0000
  band No.  band energies     occupation
    177       2.6143      2.00000
    178       2.7988      2.00000
    179       5.5629      0.00000
    180       6.0862      0.00000
 k-point     1 :       0.0000    0.0000    0.0000
  band No.  band energies     occupation
    177       2.6679      2.00000
    178       2.7600      2.00000
    179       5.1650      0.00000
    180       6.4356      0.00000
```

Its gap is 5.1650 − 2.7988 = 2.366 eV, and its least direct gap among these few points 2.405 eV. The hybrid then took these settings and cycles.

```
ENCUT = 500
NBANDS = 200
GGA = PE
LHFCALC = True
HFSCREEN = 0.20787
PRECFOCK = Fast
```

```
       N       E                     dE             d eps       ncg     rms          rms(c)
DAV:   1    -0.188156710056E+03   -0.18816E+03   -0.41452E+00  5520   0.129E+01    0.396E+00
DAV:   2    -0.188210333503E+03   -0.53623E-01   -0.76607E-01  4800   0.465E+00    0.375E+00
DAV:   3    -0.188202678132E+03    0.76554E-02   -0.85731E-02  5760   0.160E+00    0.312E+00
DAV:   4    -0.188200519927E+03    0.21582E-02   -0.16416E-02  5180   0.622E-01    0.246E+00
DAV:   5    -0.188199315865E+03    0.12041E-02   -0.21722E-03  3100   0.320E-01    0.185E+00
DAV:   6    -0.188198645375E+03    0.67049E-03   -0.92353E-04  2360   0.171E-01    0.138E+00
DAV:   7    -0.188198352034E+03    0.29334E-03   -0.66144E-04  2340   0.124E-01
   1 F= -.18819835E+03 E0= -.18819835E+03  d E =-.542854E-19
```

These are its levels at every point that was run.

```
 k-point     1 :       0.0000    0.0000    0.0000
  band No.  band energies     occupation
    177       1.5147      2.00000
    178       1.6442      2.00000
    179       5.3548      0.00000
    180       6.7463      0.00000
 k-point     2 :       0.5000    0.0000    0.0000
  band No.  band energies     occupation
    177       1.4772      2.00000
    178       1.6366      2.00000
    179       6.0348      0.00000
    180       6.2080      0.00000
 k-point     3 :       0.0000    0.5000    0.0000
  band No.  band energies     occupation
    177       1.4324      2.00000
    178       1.7016      2.00000
    179       5.8167      0.00000
    180       6.3320      0.00000
 k-point     4 :       0.5000    0.5000    0.0000
  band No.  band energies     occupation
    177       1.4746      2.00000
    178       1.6433      2.00000
    179       6.2389      0.00000
    180       6.5308      0.00000
 k-point     5 :       0.0000    0.0000    0.5000
  band No.  band energies     occupation
    177       1.4263      2.00000
    178       1.6830      2.00000
    179       5.8099      0.00000
    180       6.4114      0.00000
 k-point     6 :       0.5000    0.0000    0.5000
  band No.  band energies     occupation
    177       1.4635      2.00000
    178       1.6276      2.00000
    179       6.2609      0.00000
    180       6.4610      0.00000
 k-point     7 :       0.0000    0.5000    0.5000
  band No.  band energies     occupation
    177       1.4717      2.00000
    178       1.6591      2.00000
    179       6.0397      0.00000
    180       6.4271      0.00000
 k-point     8 :       0.5000    0.5000    0.5000
  band No.  band energies     occupation
    177       1.4388      2.00000
    178       1.6469      2.00000
    179       6.3392      0.00000
    180       6.6242      0.00000
 k-point     9 :       0.0000    0.3333    0.0000
  band No.  band energies     occupation
    177       1.4493      2.00000
    178       1.6911      2.00000
    179       5.6515      0.00000
    180       6.4950      0.00000
```

The valence top lies at (0, 0.5, 0) and the conduction bottom at Γ, so the gap is 5.3548 − 1.7016 = 3.653 eV. Among these points the least direct gap is 3.711 eV, at Γ. At the same settings the hybrid thus changes the gap by +1.287 eV. Those settings, with no rVV10, a lower cutoff and fewer points, take the gap from r²SCAN+rVV10's 2.337 to 2.366 eV, which no error bar here covers. Against the gap of the spectrum's own bands, HSE06's lies 3.6532 − 2.3367 = 1.3165 eV higher. Moving all their empty levels up by that puts their least direct gap at 2.369 + 1.317 = 3.69 eV.

For an error bar both were run again on a 2×1×1 mesh. First r²SCAN, then HSE06:

```
 k-point     3 :       0.0000    0.3333    0.0000
  band No.  band energies     occupation
    177       2.6234      2.00000
    178       2.7922      2.00000
    179       5.4266      0.00000
    180       6.2181      0.00000
 k-point     1 :       0.0000    0.0000    0.0000
  band No.  band energies     occupation
    177       2.6654      2.00000
    178       2.7616      2.00000
    179       5.1653      0.00000
    180       6.4364      0.00000
```

```
 k-point     3 :       0.0000    0.3333    0.0000
  band No.  band energies     occupation
    177       1.4450      2.00000
    178       1.6905      2.00000
    179       5.6563      0.00000
    180       6.4974      0.00000
 k-point     1 :       0.0000    0.0000    0.0000
  band No.  band energies     occupation
    177       1.5089      2.00000
    178       1.6439      2.00000
    179       5.3631      0.00000
    180       6.7503      0.00000
```

Here the gaps are 5.1653 − 2.7922 = 2.373 eV and 5.3631 − 1.6905 = 3.673 eV, so the hybrid's change is +1.300 eV. HSE06's gaps on the two meshes differ by |3.6532 − 3.6726| = 0.0194 eV.

Spin–orbit coupling was left out, since no p, d or f shell of arsenic or a heavier element makes up 5% of either band edge.

#### Which transitions are allowed

A transition's oscillator strength along an axis is f = ΔE |r|² / (ħ²/2m), with r the dipole between its two states, read from VASP's file WAVEDER. It is added up over degenerate levels, for one spin. ħ²/2m is 3.810 eV Å². Here and below, physical constants are CODATA's. V1 is the highest filled band and C1 the lowest empty one. Here a transition counts as allowed if f reaches 0.05 along some axis, as forbidden if it stays under 0.001, and as weak in between. These are the lowest at the points of the further run, among those from at most the 11 highest filled bands to at most the 7 lowest empty ones, with r²SCAN+rVV10's own energies.

At (0.125, -0.167, 0.167):

| ΔE (eV) | From | To | r² along x, y, z (Å²) | f along x | f along y | f along z | Kind |
| --- | --- | --- | --- | --- | --- | --- | --- |
| 2.550 | V1 (Cu d 87% and Cl p 10%) | C1 (Cl s 27%, Cu s 22%, Ag s 15%, Cl p 14% and Cu d 11%) | 0.0167, 0.0241, 0.0094 | 0.0112 | 0.0161 | 0.0063 | weak |
| 2.649 | V2 (Cu d 88%) | C1 (Cl s 27%, Cu s 22%, Ag s 15%, Cl p 14% and Cu d 11%) | 0.0151, 0.0005, 0.0122 | 0.0105 | 0.0003 | 0.0085 | weak |
| 2.845 | V3 (Cu d 88%) | C1 (Cl s 27%, Cu s 22%, Ag s 15%, Cl p 14% and Cu d 11%) | 0.0061, 0.0056, 0.0079 | 0.0046 | 0.0042 | 0.0059 | weak |
| 2.965 | V4 (Cu d 89%) | C1 (Cl s 27%, Cu s 22%, Ag s 15%, Cl p 14% and Cu d 11%) | 0.0142, 0.0087, 0.0442 | 0.0111 | 0.0068 | 0.0344 | weak |
| 3.001 | V5 (Cu d 93%) | C1 (Cl s 27%, Cu s 22%, Ag s 15%, Cl p 14% and Cu d 11%) | 0.0094, 0.0129, 0.0050 | 0.0074 | 0.0101 | 0.0040 | weak |
| 3.170 | V6 (Cu d 95%) | C1 (Cl s 27%, Cu s 22%, Ag s 15%, Cl p 14% and Cu d 11%) | 0.0047, 0.0022, 0.0106 | 0.0039 | 0.0018 | 0.0088 | weak |
| 3.192 | V7 (Cu d 95%) | C1 (Cl s 27%, Cu s 22%, Ag s 15%, Cl p 14% and Cu d 11%) | 0.0083, 0.0026, 0.0105 | 0.0069 | 0.0022 | 0.0088 | weak |
| 3.214 | V8 (Cu d 93%) | C1 (Cl s 27%, Cu s 22%, Ag s 15%, Cl p 14% and Cu d 11%) | 0.0264, 0.0473, 0.0003 | 0.0223 | 0.0399 | 0.0003 | weak |
| 3.239 | V9 (Cu d 95%) | C1 (Cl s 27%, Cu s 22%, Ag s 15%, Cl p 14% and Cu d 11%) | 0.0026, 0.0123, 0.0048 | 0.0022 | 0.0104 | 0.0041 | weak |
| 3.259 | V10 (Cu d 92%) | C1 (Cl s 27%, Cu s 22%, Ag s 15%, Cl p 14% and Cu d 11%) | 0.0542, 0.0037, 0.0104 | 0.0464 | 0.0032 | 0.0089 | weak |
| 3.281 | V11 (Cu d 96%) | C1 (Cl s 27%, Cu s 22%, Ag s 15%, Cl p 14% and Cu d 11%) | 0.0023, 0.0012, 0.0003 | 0.0020 | 0.0010 | 0.0002 | weak |
| 3.593 | V1 (Cu d 87% and Cl p 10%) | C2 (Ag s 35%, Cl p 26%, Cl s 12% and Cu s 10%) | 0.0334, 0.0124, 0.0155 | 0.0315 | 0.0117 | 0.0146 | weak |

At (0, 0.333, 0):

| ΔE (eV) | From | To | r² along x, y, z (Å²) | f along x | f along y | f along z | Kind |
| --- | --- | --- | --- | --- | --- | --- | --- |
| 2.605 | V1 (Cu d 86% and Cl p 11%) | C1 (Cl s 25%, Cu s 22%, Cl p 16%, Ag s 16% and Cu d 11%) | 0.0177, 0.0126, 0.0081 | 0.0121 | 0.0086 | 0.0055 | weak |
| 2.773 | V2 (Cu d 89%) | C1 (Cl s 25%, Cu s 22%, Cl p 16%, Ag s 16% and Cu d 11%) | 0.0004, 0.0031, 0.0002 | 0.0003 | 0.0023 | 0.0002 | weak |
| 2.940 | V3 (Cu d 89%) | C1 (Cl s 25%, Cu s 22%, Cl p 16%, Ag s 16% and Cu d 11%) | 0.0249, 0.0070, 0.0073 | 0.0192 | 0.0054 | 0.0057 | weak |
| 3.050 | V4 (Cu d 90%) | C1 (Cl s 25%, Cu s 22%, Cl p 16%, Ag s 16% and Cu d 11%) | 0.0028, 0.0200, 0.0293 | 0.0022 | 0.0160 | 0.0235 | weak |
| 3.100 | V5 (Cu d 92%) | C1 (Cl s 25%, Cu s 22%, Cl p 16%, Ag s 16% and Cu d 11%) | 0.0119, 0.0105, 0.0203 | 0.0097 | 0.0086 | 0.0165 | weak |
| 3.257 | V6 (Cu d 95%) | C1 (Cl s 25%, Cu s 22%, Cl p 16%, Ag s 16% and Cu d 11%) | 0.0036, 0.0003, 0.0065 | 0.0030 | 0.0002 | 0.0055 | weak |
| 3.276 | V7 (Cu d 93%) | C1 (Cl s 25%, Cu s 22%, Cl p 16%, Ag s 16% and Cu d 11%) | 0.0448, 0.0204, 0.0058 | 0.0386 | 0.0175 | 0.0050 | weak |
| 3.281 | V8 (Cu d 93%) | C1 (Cl s 25%, Cu s 22%, Cl p 16%, Ag s 16% and Cu d 11%) | 0.0296, 0.0034, 0.0053 | 0.0255 | 0.0029 | 0.0046 | weak |
| 3.334 | V9 (Cu d 95%) | C1 (Cl s 25%, Cu s 22%, Cl p 16%, Ag s 16% and Cu d 11%) | 0.0015, 0.0080, 0.0027 | 0.0013 | 0.0070 | 0.0024 | weak |
| 3.354 | V10 (Cu d 93%) | C1 (Cl s 25%, Cu s 22%, Cl p 16%, Ag s 16% and Cu d 11%) | 0.0399, 0.0039, 0.0160 | 0.0352 | 0.0035 | 0.0141 | weak |
| 3.370 | V11 (Cu d 96%) | C1 (Cl s 25%, Cu s 22%, Cl p 16%, Ag s 16% and Cu d 11%) | 0.0010, 0.0071, 0.0027 | 0.0009 | 0.0063 | 0.0024 | weak |
| 3.402 | V1 (Cu d 86% and Cl p 11%) | C2 (Ag s 24%, Cl p 22%, Cu s 19% and Cl s 18%) | 0.0100, 0.0060, 0.0451 | 0.0089 | 0.0053 | 0.0402 | weak |

At Γ:

| ΔE (eV) | From | To | r² along x, y, z (Å²) | f along x | f along y | f along z | Kind |
| --- | --- | --- | --- | --- | --- | --- | --- |
| 2.369 | V1 (Cu d 87% and Cl p 10%) | C1 (Cl s 30%, Cu s 22%, Ag s 14% and Cu d 12%) | 0.0085, 0.0266, 0.0070 | 0.0053 | 0.0166 | 0.0043 | weak |
| 2.460 | V2 (Cu d 88%) | C1 (Cl s 30%, Cu s 22%, Ag s 14% and Cu d 12%) | 0.0065, 0.0000, 0.0002 | 0.0042 | 0.0000 | 0.0001 | weak |
| 2.669 | V3 (Cu d 88%) | C1 (Cl s 30%, Cu s 22%, Ag s 14% and Cu d 12%) | 0.0066, 0.0062, 0.0132 | 0.0046 | 0.0043 | 0.0092 | weak |
| 2.783 | V4 (Cu d 89%) | C1 (Cl s 30%, Cu s 22%, Ag s 14% and Cu d 12%) | 0.0077, 0.0098, 0.0323 | 0.0056 | 0.0072 | 0.0236 | weak |
| 2.810 | V5 (Cu d 93%) | C1 (Cl s 30%, Cu s 22%, Ag s 14% and Cu d 12%) | 0.0197, 0.0065, 0.0001 | 0.0145 | 0.0048 | 0.0001 | weak |
| 2.990 | V6 (Cu d 95%) | C1 (Cl s 30%, Cu s 22%, Ag s 14% and Cu d 12%) | 0.0077, 0.0035, 0.0134 | 0.0061 | 0.0028 | 0.0105 | weak |
| 3.012 | V7 (Cu d 95%) | C1 (Cl s 30%, Cu s 22%, Ag s 14% and Cu d 12%) | 0.0198, 0.0037, 0.0211 | 0.0157 | 0.0029 | 0.0167 | weak |
| 3.034 | V8 (Cu d 93%) | C1 (Cl s 30%, Cu s 22%, Ag s 14% and Cu d 12%) | 0.0289, 0.0645, 0.0005 | 0.0230 | 0.0514 | 0.0004 | allowed |
| 3.058 | V9 (Cu d 94%) | C1 (Cl s 30%, Cu s 22%, Ag s 14% and Cu d 12%) | 0.0036, 0.0033, 0.0084 | 0.0029 | 0.0027 | 0.0068 | weak |
| 3.077 | V10 (Cu d 92%) | C1 (Cl s 30%, Cu s 22%, Ag s 14% and Cu d 12%) | 0.0517, 0.0026, 0.0080 | 0.0418 | 0.0021 | 0.0065 | weak |
| 3.101 | V11 (Cu d 96%) | C1 (Cl s 30%, Cu s 22%, Ag s 14% and Cu d 12%) | 0.0003, 0.0000, 0.0013 | 0.0002 | 0.0000 | 0.0010 | weak |
| 3.664 | V1 (Cu d 87% and Cl p 10%) | C2 (Ag s 41%, Cl p 25% and Cl s 10%) | 0.0444, 0.0000, 0.0285 | 0.0427 | 0.0000 | 0.0274 | weak |

The lowest transition, at Γ, goes from Cu d 87% and Cl p 10% to Cl s 30%, Cu s 22%, Ag s 14% and Cu d 12%. It is weak, with f = 0.017 along y. The lowest allowed one at the points listed lies 0.665 eV higher, at Γ.

#### The spectrum

These are rows of VASP's imaginary part, every 0.1 eV and then every 0.5, on the 4×3×3 mesh, from just under the gap, before any shift.

```
  frequency dependent IMAGINARY DIELECTRIC FUNCTION (independent particle, no local field effects) density-density
     E(ev)      X         Y         Z
    2.100000    0.000000    0.000000    0.000000
    2.200000    0.000000    0.000000    0.000000
    2.300000    0.000024    0.000051    0.000019
    2.400000    0.001344    0.003023    0.001170
    2.500000    0.011261    0.024911    0.010228
    2.600000    0.019287    0.030836    0.016312
    2.700000    0.020831    0.015573    0.014371
    2.800000    0.047574    0.040208    0.034786
    2.900000    0.079630    0.100387    0.080111
    3.000000    0.108100    0.120664    0.133014
    3.100000    0.125014    0.127795    0.127272
    3.200000    0.191252    0.184066    0.187049
    3.300000    0.197504    0.212818    0.285925
    3.400000    0.161201    0.214968    0.299387
    3.500000    0.280635    0.254786    0.352616
    3.600000    0.336158    0.215867    0.307033
    3.700000    0.296736    0.160735    0.235853
    3.800000    0.318211    0.202358    0.247000
    3.900000    0.308457    0.207655    0.244838
    4.000000    0.293440    0.228352    0.232004
    4.100000    0.308111    0.314492    0.262460
    4.200000    0.348600    0.349226    0.294390
    4.300000    0.348698    0.298853    0.305010
    4.400000    0.332213    0.307848    0.338982
    4.500000    0.402006    0.430770    0.494949
    4.600000    0.538618    0.514405    0.601156
    4.700000    0.663336    0.571785    0.645541
    4.800000    0.623294    0.605036    0.626506
    4.900000    0.499308    0.550539    0.543839
    5.000000    0.475322    0.546579    0.561090
    5.100000    0.563942    0.684146    0.691941
    5.200000    0.664548    0.791059    0.733335
    5.300000    0.634348    0.691197    0.641193
    5.400000    0.715236    0.690816    0.715277
    5.500000    1.006196    0.928075    1.027554
    5.600000    1.101291    1.110455    1.140636
    5.700000    1.205633    1.075767    0.997768
    5.800000    1.252009    1.088791    1.033753
    5.900000    1.237031    1.132915    1.267782
    6.000000    1.272050    1.268729    1.419803
    6.100000    1.211823    1.374111    1.277520
    6.200000    1.275150    1.410244    1.301595
    6.300000    1.374759    1.503716    1.371069
    6.400000    1.457551    1.578747    1.407154
    6.500000    1.524358    1.565864    1.471044
    6.600000    1.500865    1.501919    1.454075
    6.700000    1.634453    1.557551    1.557408
    6.800000    1.803466    1.671617    1.622493
    6.900000    1.714959    1.647955    1.700111
    7.000000    1.672981    1.675314    1.885168
    7.100000    1.751095    1.776909    1.847703
    7.200000    1.860628    1.838128    1.841785
    7.300000    1.872265    1.845210    1.958502
    7.400000    1.893452    1.873183    2.043800
    7.500000    2.054602    1.891329    2.045694
    7.600000    2.177569    1.937032    2.135794
    7.700000    2.355093    2.188802    2.362101
    7.800000    2.573225    2.380208    2.668260
    7.900000    2.785281    2.448031    2.877876
    8.000000    2.982807    2.602664    3.037197
    8.100000    3.056138    2.809153    3.184662
    8.200000    3.113933    3.043018    3.244596
    8.300000    3.234159    3.078895    3.272727
    8.400000    3.299609    3.137804    3.262994
    8.500000    3.347254    3.278341    3.283080
    8.600000    3.315993    3.392091    3.221093
    8.700000    3.388447    3.442114    3.259642
    8.800000    3.650636    3.580828    3.430698
    8.900000    3.752861    3.795497    3.612496
    9.000000    3.747302    3.796277    3.727359
    9.100000    3.752108    3.766900    3.693184
    9.200000    3.855597    3.905749    3.749454
    9.300000    3.963068    4.140536    3.940554
    9.400000    4.070919    4.252530    4.174856
    9.500000    4.224396    4.353760    4.276163
    9.600000    4.293926    4.321746    4.262587
    9.700000    4.356541    4.314199    4.348009
    9.800000    4.282673    4.360104    4.253807
    9.900000    4.253775    4.306743    4.218975
   10.000000    4.264038    4.147996    4.310102
   10.100000    4.302345    4.210050    4.294993
   10.200000    4.225323    4.303783    4.240153
   10.300000    4.138643    4.229712    4.227072
   10.400000    4.100882    4.092952    4.145920
   10.500000    4.130191    4.089813    4.153553
   10.600000    4.175156    4.156449    4.175134
   10.700000    4.158261    4.124548    4.149908
   10.800000    4.164777    4.064078    4.205061
   10.900000    4.243189    4.041901    4.211547
   11.000000    4.340294    4.108964    4.166803
   11.100000    4.403873    4.075631    4.158835
   11.200000    4.345853    4.060934    4.128805
   11.300000    4.273060    4.186623    4.076989
   11.400000    4.278040    4.342325    4.117855
   11.500000    4.206524    4.316403    4.074287
   11.600000    4.050718    4.152919    4.025822
   11.700000    4.002256    4.057742    3.954126
   11.800000    3.980828    3.972311    3.881059
   11.900000    3.915415    3.906088    3.873502
   12.000000    3.801203    3.806853    3.748853
   12.100000    3.687528    3.764012    3.606178
   12.200000    3.598120    3.702629    3.575287
   12.300000    3.461190    3.493335    3.461808
   12.500000    3.242311    3.324962    3.292603
   13.000000    2.752384    2.826107    2.776950
   13.500000    2.209366    2.174746    2.153873
   14.000000    1.883374    1.764695    1.748231
   14.500000    1.458516    1.480319    1.486757
   15.000000    1.247928    1.256538    1.229529
   15.500000    1.111539    1.116940    1.070912
   16.000000    1.006308    1.032857    1.054986
   16.500000    0.931790    0.926853    0.947721
   17.000000    0.905921    0.914097    0.918333
   17.500000    0.832363    0.853789    0.884424
   18.000000    0.778175    0.795471    0.803832
   18.500000    0.742002    0.741980    0.748863
   19.000000    0.698574    0.708059    0.699313
   19.500000    0.646743    0.662199    0.656598
   20.000000    0.588452    0.622754    0.606349
   20.500000    0.505965    0.523218    0.508348
   21.000000    0.431543    0.453360    0.458247
   21.500000    0.402509    0.397677    0.398615
   22.000000    0.361360    0.357713    0.354813
   22.500000    0.328851    0.326700    0.324587
   23.000000    0.297392    0.299669    0.302229
```

Every transition under 30 eV was moved up by the 1.317 eV that brings the gap to HSE06's, with its dipole kept, and ε₁ was found again. That takes the mean static permittivity from 3.12 to 2.85, with principal values from 2.84 to 2.87.

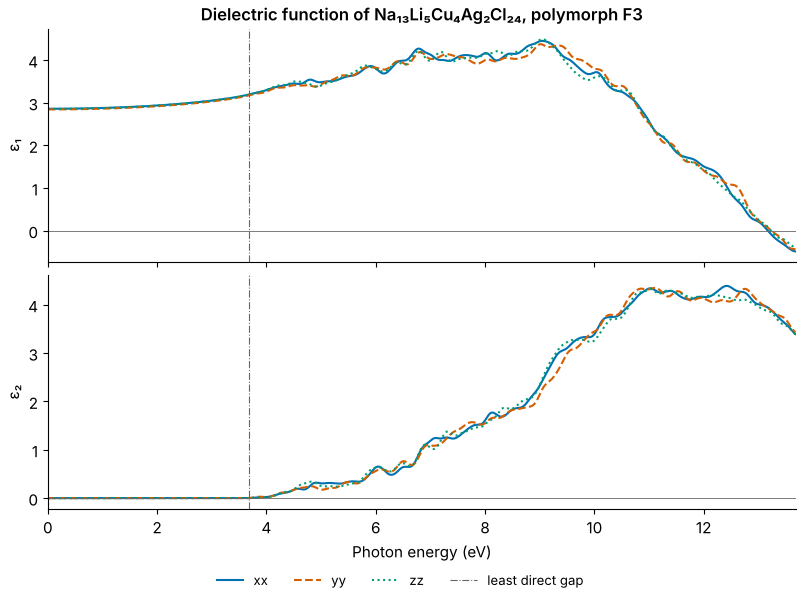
The real (top) and imaginary (bottom) diagonal parts of the dielectric tensor from independent transitions in r²SCAN+rVV10, moved up by 1.32 eV to HSE06's gap, smoothed by 0.05 eV.

The table gives the tensor that results, in the axes above, each value as a mean over 0.02 eV. The complex index is n + ik = √ε, the absorption coefficient is α = 4πk/λ, and the reflectance face on is |(√ε − 1)/(√ε + 1)|². In the table n, k and α are those of the mean of the tensor's diagonal, and R is the mean over its three principal polarisations.

| Energy (eV) | ε₁ xx | ε₁ yy | ε₁ zz | ε₁ xy | ε₁ xz | ε₁ yz | ε₂ xx | ε₂ yy | ε₂ zz | ε₂ xy | ε₂ xz | ε₂ yz | n | k | α (1/µm) | R (%) |
| --- | --- | --- | --- | --- | --- | --- | --- | --- | --- | --- | --- | --- | --- | --- | --- | --- |
| 0.0 | 2.86 | 2.84 | 2.86 | -0.01 | 0.00 | 0.00 | 0.00 | 0.00 | 0.00 | 0.00 | 0.00 | 0.00 | 1.689 | 0.000 | 0.00 | 6.6 |
| 0.5 | 2.86 | 2.85 | 2.86 | -0.01 | 0.00 | 0.00 | 0.00 | 0.00 | 0.00 | 0.00 | 0.00 | 0.00 | 1.691 | 0.000 | 0.00 | 6.6 |
| 1.0 | 2.88 | 2.86 | 2.88 | -0.01 | 0.00 | 0.00 | 0.00 | 0.00 | 0.00 | 0.00 | 0.00 | 0.00 | 1.695 | 0.000 | 0.00 | 6.6 |
| 1.5 | 2.90 | 2.88 | 2.90 | -0.01 | 0.00 | 0.00 | 0.00 | 0.00 | 0.00 | 0.00 | 0.00 | 0.00 | 1.702 | 0.000 | 0.00 | 6.7 |
| 2.0 | 2.94 | 2.92 | 2.93 | -0.01 | 0.00 | 0.00 | 0.00 | 0.00 | 0.00 | 0.00 | 0.00 | 0.00 | 1.712 | 0.000 | 0.00 | 6.9 |
| 2.5 | 2.98 | 2.97 | 2.98 | -0.01 | 0.00 | 0.00 | 0.00 | 0.00 | 0.00 | 0.00 | 0.00 | 0.00 | 1.726 | 0.000 | 0.00 | 7.1 |
| 2.7 | 3.01 | 2.99 | 3.01 | -0.01 | 0.00 | 0.00 | 0.00 | 0.00 | 0.00 | 0.00 | 0.00 | 0.00 | 1.733 | 0.000 | 0.00 | 7.2 |
| 2.8 | 3.02 | 3.00 | 3.02 | -0.01 | 0.00 | 0.00 | 0.00 | 0.00 | 0.00 | 0.00 | 0.00 | 0.00 | 1.736 | 0.000 | 0.00 | 7.2 |
| 2.9 | 3.04 | 3.02 | 3.03 | -0.01 | 0.01 | 0.00 | 0.00 | 0.00 | 0.00 | 0.00 | 0.00 | 0.00 | 1.740 | 0.000 | 0.00 | 7.3 |
| 3.0 | 3.05 | 3.03 | 3.05 | -0.02 | 0.01 | 0.00 | 0.00 | 0.00 | 0.00 | 0.00 | 0.00 | 0.00 | 1.745 | 0.000 | 0.00 | 7.4 |
| 3.1 | 3.07 | 3.05 | 3.07 | -0.02 | 0.01 | 0.00 | 0.00 | 0.00 | 0.00 | 0.00 | 0.00 | 0.00 | 1.749 | 0.000 | 0.00 | 7.4 |
| 3.2 | 3.08 | 3.06 | 3.08 | -0.02 | 0.01 | 0.00 | 0.00 | 0.00 | 0.00 | 0.00 | 0.00 | 0.00 | 1.754 | 0.000 | 0.00 | 7.5 |
| 3.3 | 3.10 | 3.08 | 3.10 | -0.02 | 0.01 | 0.00 | 0.00 | 0.00 | 0.00 | 0.00 | 0.00 | 0.00 | 1.760 | 0.000 | 0.00 | 7.6 |
| 3.4 | 3.12 | 3.10 | 3.12 | -0.02 | 0.01 | 0.00 | 0.00 | 0.00 | 0.00 | 0.00 | 0.00 | 0.00 | 1.765 | 0.000 | 0.00 | 7.7 |
| 3.5 | 3.15 | 3.12 | 3.15 | -0.02 | 0.01 | 0.00 | 0.00 | 0.00 | 0.00 | 0.00 | 0.00 | 0.00 | 1.772 | 0.000 | 0.00 | 7.7 |
| 3.6 | 3.17 | 3.15 | 3.17 | -0.02 | 0.01 | 0.00 | 0.00 | 0.00 | 0.00 | 0.00 | 0.00 | 0.00 | 1.779 | 0.000 | 0.00 | 7.9 |
| 3.7 | 3.20 | 3.18 | 3.20 | -0.02 | 0.02 | 0.01 | 0.00 | 0.00 | 0.00 | 0.00 | 0.00 | 0.00 | 1.787 | 0.000 | 0.01 | 8.0 |
| 3.8 | 3.23 | 3.22 | 3.23 | -0.02 | 0.02 | 0.01 | 0.01 | 0.02 | 0.01 | 0.01 | 0.01 | 0.01 | 1.797 | 0.004 | 0.14 | 8.1 |
| 3.9 | 3.26 | 3.22 | 3.26 | -0.03 | 0.02 | 0.00 | 0.02 | 0.03 | 0.02 | 0.01 | 0.01 | 0.01 | 1.802 | 0.006 | 0.25 | 8.2 |
| 4.0 | 3.30 | 3.26 | 3.30 | -0.04 | 0.02 | -0.01 | 0.02 | 0.02 | 0.01 | 0.00 | 0.01 | 0.01 | 1.812 | 0.004 | 0.18 | 8.3 |
| 4.1 | 3.35 | 3.32 | 3.35 | -0.04 | 0.03 | -0.01 | 0.04 | 0.03 | 0.03 | -0.01 | 0.02 | 0.01 | 1.828 | 0.009 | 0.39 | 8.6 |
| 4.2 | 3.38 | 3.36 | 3.40 | -0.03 | 0.04 | -0.02 | 0.08 | 0.09 | 0.07 | -0.02 | 0.03 | 0.00 | 1.839 | 0.022 | 0.93 | 8.7 |
| 4.3 | 3.40 | 3.35 | 3.42 | -0.01 | 0.02 | 0.00 | 0.11 | 0.12 | 0.13 | -0.02 | 0.05 | -0.02 | 1.841 | 0.032 | 1.39 | 8.8 |
| 4.4 | 3.43 | 3.38 | 3.43 | -0.01 | 0.01 | -0.02 | 0.12 | 0.12 | 0.13 | -0.02 | 0.04 | 0.02 | 1.848 | 0.033 | 1.48 | 8.9 |
| 4.5 | 3.46 | 3.42 | 3.51 | 0.00 | 0.04 | -0.07 | 0.18 | 0.17 | 0.17 | 0.00 | 0.05 | -0.03 | 1.861 | 0.047 | 2.12 | 9.1 |
| 4.6 | 3.43 | 3.40 | 3.50 | -0.03 | 0.00 | -0.01 | 0.20 | 0.21 | 0.27 | 0.00 | 0.10 | -0.09 | 1.857 | 0.062 | 2.89 | 9.1 |
| 4.7 | 3.48 | 3.41 | 3.47 | -0.01 | -0.04 | 0.04 | 0.16 | 0.21 | 0.30 | -0.03 | 0.07 | -0.06 | 1.859 | 0.061 | 2.89 | 9.1 |
| 4.8 | 3.56 | 3.41 | 3.44 | 0.03 | -0.02 | 0.04 | 0.26 | 0.25 | 0.35 | 0.01 | 0.08 | -0.04 | 1.865 | 0.077 | 3.75 | 9.2 |
| 4.9 | 3.49 | 3.37 | 3.36 | -0.01 | -0.07 | 0.06 | 0.34 | 0.23 | 0.32 | 0.05 | 0.09 | -0.04 | 1.848 | 0.079 | 3.94 | 8.9 |
| 5.0 | 3.48 | 3.43 | 3.40 | -0.04 | -0.08 | 0.06 | 0.30 | 0.16 | 0.24 | 0.05 | 0.06 | 0.00 | 1.855 | 0.063 | 3.19 | 9.0 |
| 5.1 | 3.50 | 3.50 | 3.46 | -0.06 | -0.10 | 0.03 | 0.31 | 0.20 | 0.24 | 0.05 | 0.07 | 0.00 | 1.870 | 0.067 | 3.48 | 9.2 |
| 5.2 | 3.50 | 3.53 | 3.49 | -0.09 | -0.14 | 0.05 | 0.31 | 0.21 | 0.25 | 0.02 | 0.03 | -0.02 | 1.873 | 0.068 | 3.60 | 9.3 |
| 5.3 | 3.53 | 3.60 | 3.54 | -0.08 | -0.13 | 0.08 | 0.30 | 0.22 | 0.23 | -0.01 | -0.02 | 0.01 | 1.888 | 0.066 | 3.54 | 9.5 |
| 5.4 | 3.59 | 3.65 | 3.61 | -0.07 | -0.12 | 0.08 | 0.30 | 0.30 | 0.26 | 0.00 | -0.04 | 0.06 | 1.903 | 0.075 | 4.12 | 9.7 |
| 5.5 | 3.63 | 3.63 | 3.66 | -0.09 | -0.11 | 0.03 | 0.34 | 0.35 | 0.29 | 0.01 | -0.05 | 0.08 | 1.909 | 0.085 | 4.75 | 9.8 |
| 5.6 | 3.64 | 3.63 | 3.70 | -0.11 | -0.11 | -0.01 | 0.35 | 0.31 | 0.31 | -0.01 | -0.05 | 0.06 | 1.915 | 0.084 | 4.76 | 9.9 |
| 5.7 | 3.70 | 3.75 | 3.81 | -0.15 | -0.12 | -0.01 | 0.33 | 0.30 | 0.33 | -0.04 | -0.08 | 0.03 | 1.938 | 0.082 | 4.76 | 10.3 |
| 5.8 | 3.81 | 3.84 | 3.89 | -0.14 | -0.10 | 0.00 | 0.38 | 0.41 | 0.47 | -0.12 | -0.12 | 0.04 | 1.964 | 0.107 | 6.29 | 10.7 |
| 5.9 | 3.88 | 3.83 | 3.85 | -0.09 | -0.09 | 0.00 | 0.51 | 0.50 | 0.59 | -0.16 | -0.13 | 0.03 | 1.967 | 0.135 | 8.09 | 10.8 |
| 6.0 | 3.82 | 3.83 | 3.80 | -0.04 | -0.08 | 0.01 | 0.66 | 0.56 | 0.64 | -0.19 | -0.19 | 0.05 | 1.960 | 0.158 | 9.61 | 10.8 |
| 6.1 | 3.69 | 3.79 | 3.73 | 0.05 | 0.03 | -0.03 | 0.65 | 0.61 | 0.64 | -0.16 | -0.24 | 0.06 | 1.939 | 0.162 | 10.04 | 10.5 |
| 6.2 | 3.69 | 3.77 | 3.75 | 0.05 | 0.11 | -0.05 | 0.51 | 0.56 | 0.55 | -0.10 | -0.16 | 0.02 | 1.938 | 0.140 | 8.80 | 10.4 |
| 6.3 | 3.84 | 3.89 | 3.87 | 0.03 | 0.07 | -0.04 | 0.47 | 0.53 | 0.55 | -0.08 | -0.10 | 0.00 | 1.971 | 0.131 | 8.38 | 10.9 |
| 6.4 | 3.97 | 4.00 | 3.97 | 0.01 | 0.06 | -0.03 | 0.55 | 0.66 | 0.67 | -0.09 | -0.14 | 0.01 | 2.001 | 0.156 | 10.12 | 11.4 |
| 6.5 | 3.98 | 3.93 | 3.88 | 0.05 | 0.16 | -0.05 | 0.66 | 0.79 | 0.75 | -0.14 | -0.16 | 0.02 | 1.991 | 0.185 | 12.16 | 11.4 |
| 6.6 | 4.02 | 3.88 | 3.93 | 0.13 | 0.23 | -0.06 | 0.63 | 0.71 | 0.65 | -0.07 | -0.05 | -0.03 | 1.992 | 0.166 | 11.12 | 11.3 |
| 6.7 | 4.20 | 4.06 | 4.14 | 0.08 | 0.21 | -0.03 | 0.68 | 0.67 | 0.68 | 0.00 | 0.07 | -0.04 | 2.040 | 0.166 | 11.30 | 12.0 |
| 6.8 | 4.30 | 4.22 | 4.25 | 0.04 | 0.09 | -0.04 | 0.96 | 0.88 | 0.97 | -0.01 | 0.15 | -0.05 | 2.076 | 0.225 | 15.50 | 12.7 |
| 6.9 | 4.17 | 4.12 | 4.05 | 0.03 | -0.04 | -0.01 | 1.11 | 1.11 | 1.15 | -0.02 | 0.07 | -0.11 | 2.047 | 0.274 | 19.15 | 12.5 |
| 7.0 | 4.15 | 4.01 | 3.96 | 0.02 | 0.00 | 0.09 | 1.19 | 1.08 | 1.02 | -0.04 | -0.01 | -0.07 | 2.028 | 0.271 | 19.22 | 12.2 |
| 7.1 | 4.02 | 4.04 | 4.12 | 0.06 | 0.03 | 0.06 | 1.26 | 1.09 | 1.01 | -0.05 | -0.01 | 0.00 | 2.034 | 0.275 | 19.82 | 12.3 |
| 7.2 | 4.01 | 4.10 | 4.23 | 0.07 | 0.03 | 0.06 | 1.22 | 1.12 | 1.21 | -0.03 | 0.02 | 0.02 | 2.048 | 0.288 | 21.03 | 12.6 |
| 7.3 | 3.99 | 4.15 | 4.05 | 0.11 | 0.00 | 0.01 | 1.27 | 1.24 | 1.42 | 0.00 | 0.01 | 0.03 | 2.041 | 0.322 | 23.80 | 12.7 |
| 7.4 | 3.99 | 4.12 | 3.93 | 0.07 | -0.02 | 0.00 | 1.22 | 1.36 | 1.30 | 0.06 | -0.01 | 0.00 | 2.029 | 0.319 | 23.91 | 12.5 |
| 7.5 | 4.08 | 4.07 | 4.03 | 0.05 | -0.02 | 0.01 | 1.26 | 1.41 | 1.29 | 0.06 | -0.07 | -0.02 | 2.041 | 0.324 | 24.60 | 12.7 |
| 7.6 | 4.12 | 4.07 | 4.04 | 0.03 | 0.04 | 0.04 | 1.35 | 1.48 | 1.37 | 0.10 | -0.11 | 0.00 | 2.048 | 0.342 | 26.34 | 12.9 |
| 7.7 | 4.12 | 4.01 | 4.06 | -0.06 | 0.11 | 0.02 | 1.44 | 1.57 | 1.40 | 0.10 | -0.06 | 0.02 | 2.047 | 0.359 | 28.01 | 13.0 |
| 7.8 | 4.09 | 3.92 | 4.06 | -0.08 | 0.10 | 0.02 | 1.52 | 1.58 | 1.47 | 0.03 | -0.04 | 0.01 | 2.040 | 0.373 | 29.47 | 13.0 |
| 7.9 | 4.07 | 3.91 | 4.06 | -0.10 | 0.15 | -0.01 | 1.51 | 1.52 | 1.45 | 0.00 | -0.02 | 0.02 | 2.037 | 0.366 | 29.34 | 12.9 |
| 8.0 | 4.19 | 4.01 | 4.16 | -0.09 | 0.15 | -0.02 | 1.59 | 1.53 | 1.52 | -0.07 | 0.07 | -0.03 | 2.065 | 0.375 | 30.43 | 13.4 |
| 8.1 | 4.10 | 4.01 | 4.15 | -0.03 | 0.08 | 0.02 | 1.80 | 1.66 | 1.62 | -0.13 | 0.09 | -0.05 | 2.063 | 0.410 | 33.69 | 13.6 |
| 8.2 | 3.97 | 3.95 | 4.22 | 0.07 | 0.04 | 0.07 | 1.74 | 1.66 | 1.68 | -0.08 | 0.10 | -0.05 | 2.053 | 0.411 | 34.20 | 13.5 |
| 8.3 | 4.03 | 4.03 | 4.19 | 0.06 | -0.01 | 0.12 | 1.67 | 1.66 | 1.87 | -0.01 | 0.05 | 0.01 | 2.065 | 0.419 | 35.29 | 13.7 |
| 8.4 | 4.15 | 4.06 | 4.07 | 0.03 | 0.04 | 0.08 | 1.73 | 1.77 | 1.87 | 0.02 | 0.00 | 0.07 | 2.069 | 0.432 | 36.81 | 13.8 |
| 8.5 | 4.15 | 4.03 | 4.14 | 0.01 | 0.06 | 0.05 | 1.85 | 1.83 | 1.83 | 0.02 | 0.02 | 0.07 | 2.075 | 0.443 | 38.16 | 14.0 |
| 8.6 | 4.15 | 4.03 | 4.21 | -0.01 | 0.09 | 0.02 | 1.86 | 1.84 | 1.94 | 0.02 | 0.03 | 0.09 | 2.082 | 0.451 | 39.34 | 14.2 |
| 8.7 | 4.25 | 4.07 | 4.21 | -0.04 | 0.08 | 0.00 | 1.88 | 1.87 | 2.03 | 0.01 | 0.07 | 0.06 | 2.095 | 0.460 | 40.58 | 14.4 |
| 8.8 | 4.35 | 4.11 | 4.22 | -0.03 | 0.07 | 0.02 | 2.03 | 1.89 | 2.05 | -0.01 | 0.07 | 0.06 | 2.110 | 0.471 | 42.05 | 14.7 |
| 8.9 | 4.37 | 4.25 | 4.37 | -0.06 | 0.09 | 0.00 | 2.16 | 1.92 | 2.11 | 0.01 | 0.11 | 0.10 | 2.136 | 0.483 | 43.58 | 15.1 |
| 9.0 | 4.46 | 4.40 | 4.49 | -0.09 | 0.06 | -0.05 | 2.32 | 2.14 | 2.33 | -0.07 | 0.15 | 0.11 | 2.173 | 0.521 | 47.49 | 15.9 |
| 9.1 | 4.45 | 4.32 | 4.49 | -0.01 | 0.00 | -0.11 | 2.54 | 2.37 | 2.62 | -0.12 | 0.19 | 0.08 | 2.180 | 0.575 | 53.07 | 16.5 |
| 9.2 | 4.40 | 4.31 | 4.37 | 0.03 | -0.09 | -0.16 | 2.74 | 2.43 | 2.84 | -0.06 | 0.18 | -0.01 | 2.176 | 0.613 | 57.18 | 16.8 |
| 9.3 | 4.29 | 4.34 | 4.26 | 0.00 | -0.11 | -0.09 | 2.96 | 2.58 | 3.01 | -0.04 | 0.08 | -0.13 | 2.173 | 0.655 | 61.70 | 17.2 |
| 9.4 | 4.10 | 4.35 | 4.08 | -0.02 | -0.07 | 0.01 | 3.06 | 2.77 | 3.17 | -0.07 | 0.07 | -0.12 | 2.159 | 0.695 | 66.17 | 17.5 |
| 9.5 | 4.04 | 4.24 | 3.92 | 0.03 | -0.07 | 0.06 | 3.09 | 3.01 | 3.23 | -0.09 | 0.07 | -0.07 | 2.143 | 0.725 | 69.83 | 17.6 |
| 9.6 | 3.96 | 4.05 | 3.77 | 0.03 | -0.09 | 0.06 | 3.22 | 3.08 | 3.28 | -0.05 | 0.10 | -0.03 | 2.120 | 0.754 | 73.34 | 17.7 |
| 9.7 | 3.83 | 4.03 | 3.66 | 0.02 | -0.17 | 0.07 | 3.30 | 3.12 | 3.27 | -0.07 | 0.06 | -0.07 | 2.104 | 0.767 | 75.39 | 17.7 |
| 9.8 | 3.72 | 3.98 | 3.57 | 0.04 | -0.15 | 0.17 | 3.34 | 3.26 | 3.28 | -0.08 | 0.00 | 0.01 | 2.092 | 0.787 | 78.17 | 17.8 |
| 9.9 | 3.65 | 3.89 | 3.52 | 0.06 | -0.17 | 0.09 | 3.32 | 3.38 | 3.23 | -0.09 | -0.03 | 0.11 | 2.079 | 0.796 | 79.88 | 17.8 |
| 10.0 | 3.72 | 3.78 | 3.60 | 0.10 | -0.14 | 0.02 | 3.36 | 3.44 | 3.24 | -0.08 | -0.12 | 0.07 | 2.085 | 0.803 | 81.41 | 17.9 |
| 10.1 | 3.70 | 3.80 | 3.63 | 0.13 | -0.06 | 0.05 | 3.61 | 3.54 | 3.41 | -0.04 | -0.14 | 0.03 | 2.101 | 0.838 | 85.78 | 18.6 |
| 10.2 | 3.48 | 3.65 | 3.57 | 0.15 | -0.01 | 0.09 | 3.75 | 3.77 | 3.57 | 0.03 | -0.10 | 0.10 | 2.087 | 0.886 | 91.58 | 19.1 |
| 10.3 | 3.34 | 3.45 | 3.41 | 0.08 | -0.02 | 0.04 | 3.74 | 3.80 | 3.72 | 0.10 | -0.07 | 0.15 | 2.057 | 0.913 | 95.31 | 19.2 |
| 10.4 | 3.27 | 3.37 | 3.27 | 0.00 | -0.04 | -0.03 | 3.75 | 3.77 | 3.70 | 0.12 | -0.08 | 0.15 | 2.037 | 0.918 | 96.78 | 19.1 |
| 10.5 | 3.27 | 3.42 | 3.29 | -0.12 | -0.05 | -0.10 | 3.82 | 3.87 | 3.73 | 0.06 | -0.10 | 0.12 | 2.047 | 0.930 | 98.95 | 19.3 |
| 10.6 | 3.17 | 3.32 | 3.31 | -0.11 | -0.05 | -0.10 | 3.96 | 4.11 | 3.90 | -0.11 | -0.17 | 0.02 | 2.052 | 0.971 | 104.36 | 20.0 |
| 10.7 | 3.09 | 3.09 | 3.18 | 0.03 | 0.08 | -0.04 | 4.05 | 4.24 | 4.15 | -0.16 | -0.26 | 0.00 | 2.039 | 1.017 | 110.29 | 20.6 |
| 10.8 | 2.95 | 2.89 | 2.89 | 0.13 | 0.24 | 0.01 | 4.20 | 4.33 | 4.27 | -0.09 | -0.15 | -0.01 | 2.010 | 1.062 | 116.22 | 21.1 |
| 10.9 | 2.77 | 2.65 | 2.72 | 0.14 | 0.23 | 0.05 | 4.27 | 4.33 | 4.25 | 0.00 | 0.00 | 0.09 | 1.972 | 1.085 | 119.92 | 21.2 |
| 11.0 | 2.57 | 2.53 | 2.56 | 0.06 | 0.15 | -0.03 | 4.36 | 4.31 | 4.34 | 0.07 | 0.07 | 0.14 | 1.948 | 1.114 | 124.15 | 21.5 |
| 11.1 | 2.33 | 2.36 | 2.31 | 0.01 | 0.10 | -0.05 | 4.31 | 4.36 | 4.28 | 0.01 | 0.05 | 0.15 | 1.903 | 1.135 | 127.65 | 21.6 |
| 11.2 | 2.25 | 2.14 | 2.26 | 0.02 | 0.08 | -0.15 | 4.24 | 4.32 | 4.21 | -0.03 | 0.05 | 0.17 | 1.873 | 1.136 | 128.98 | 21.5 |
| 11.3 | 2.15 | 2.03 | 2.18 | 0.07 | 0.07 | -0.24 | 4.27 | 4.17 | 4.30 | -0.01 | 0.04 | 0.07 | 1.853 | 1.146 | 131.25 | 21.6 |
| 11.4 | 2.00 | 2.07 | 1.97 | 0.03 | 0.08 | -0.23 | 4.30 | 4.18 | 4.30 | 0.04 | 0.03 | -0.03 | 1.834 | 1.161 | 134.18 | 21.8 |
| 11.5 | 1.82 | 1.92 | 1.87 | 0.00 | 0.10 | -0.21 | 4.24 | 4.30 | 4.24 | -0.02 | 0.05 | -0.09 | 1.806 | 1.179 | 137.44 | 22.0 |
| 11.6 | 1.75 | 1.70 | 1.75 | 0.04 | 0.09 | -0.14 | 4.15 | 4.26 | 4.24 | -0.02 | 0.09 | -0.16 | 1.774 | 1.188 | 139.65 | 22.1 |
| 11.7 | 1.71 | 1.60 | 1.63 | 0.03 | 0.07 | -0.07 | 4.11 | 4.11 | 4.17 | -0.02 | 0.09 | -0.14 | 1.745 | 1.183 | 140.32 | 21.9 |
| 11.8 | 1.69 | 1.62 | 1.61 | 0.03 | 0.06 | -0.07 | 4.12 | 4.07 | 4.14 | -0.04 | 0.13 | -0.13 | 1.741 | 1.180 | 141.14 | 21.8 |
| 11.9 | 1.61 | 1.55 | 1.51 | 0.07 | 0.00 | -0.01 | 4.17 | 4.15 | 4.18 | -0.07 | 0.13 | -0.21 | 1.732 | 1.203 | 145.05 | 22.2 |
| 12.0 | 1.50 | 1.40 | 1.43 | 0.11 | -0.02 | 0.10 | 4.16 | 4.14 | 4.15 | -0.04 | 0.10 | -0.16 | 1.709 | 1.214 | 147.66 | 22.4 |
| 12.1 | 1.46 | 1.31 | 1.35 | 0.15 | -0.01 | 0.15 | 4.16 | 4.08 | 4.20 | -0.01 | 0.07 | -0.07 | 1.694 | 1.224 | 150.08 | 22.6 |
| 12.2 | 1.40 | 1.29 | 1.21 | 0.13 | 0.00 | 0.11 | 4.23 | 4.04 | 4.22 | 0.06 | 0.09 | 0.03 | 1.682 | 1.237 | 152.97 | 22.9 |
| 12.3 | 1.29 | 1.23 | 1.07 | 0.09 | -0.02 | 0.04 | 4.33 | 4.10 | 4.18 | 0.07 | 0.09 | 0.04 | 1.668 | 1.260 | 157.04 | 23.4 |
| 12.4 | 1.09 | 1.10 | 0.97 | 0.10 | -0.01 | 0.01 | 4.40 | 4.09 | 4.16 | 0.07 | 0.07 | 0.03 | 1.643 | 1.283 | 161.28 | 23.9 |
| 12.5 | 0.85 | 1.08 | 0.85 | 0.06 | 0.00 | 0.00 | 4.37 | 4.05 | 4.14 | 0.11 | 0.09 | 0.00 | 1.614 | 1.296 | 164.23 | 24.2 |
| 12.6 | 0.72 | 1.06 | 0.76 | 0.02 | -0.01 | 0.02 | 4.28 | 4.16 | 4.08 | 0.08 | 0.13 | 0.00 | 1.598 | 1.306 | 166.81 | 24.4 |
| 12.7 | 0.60 | 0.88 | 0.69 | 0.04 | -0.09 | 0.03 | 4.27 | 4.32 | 4.11 | 0.09 | 0.15 | 0.02 | 1.584 | 1.337 | 172.04 | 25.1 |
| 12.8 | 0.39 | 0.57 | 0.50 | 0.00 | -0.14 | 0.02 | 4.23 | 4.34 | 4.10 | 0.08 | 0.08 | 0.06 | 1.539 | 1.372 | 177.94 | 26.1 |
| 12.9 | 0.26 | 0.35 | 0.39 | 0.01 | -0.12 | -0.03 | 4.07 | 4.18 | 4.03 | 0.05 | 0.03 | 0.08 | 1.490 | 1.374 | 179.59 | 26.3 |
| 13.0 | 0.23 | 0.24 | 0.25 | 0.02 | -0.11 | -0.10 | 4.00 | 4.07 | 3.97 | 0.06 | 0.03 | 0.05 | 1.459 | 1.375 | 181.23 | 26.5 |
| 13.1 | 0.11 | 0.14 | 0.17 | 0.01 | -0.13 | -0.13 | 3.99 | 3.98 | 3.88 | 0.06 | 0.00 | -0.02 | 1.431 | 1.381 | 183.30 | 26.8 |
| 13.2 | -0.04 | 0.04 | 0.06 | 0.02 | -0.12 | -0.08 | 3.93 | 3.92 | 3.88 | 0.06 | -0.04 | -0.10 | 1.402 | 1.394 | 186.54 | 27.3 |
| 13.3 | -0.18 | -0.07 | -0.12 | 0.01 | -0.07 | -0.02 | 3.82 | 3.83 | 3.78 | 0.07 | -0.07 | -0.10 | 1.358 | 1.403 | 189.08 | 27.9 |
| 13.4 | -0.27 | -0.14 | -0.18 | 0.02 | -0.03 | 0.01 | 3.70 | 3.76 | 3.61 | 0.08 | -0.03 | -0.09 | 1.323 | 1.396 | 189.54 | 27.9 |
| 13.5 | -0.35 | -0.31 | -0.22 | -0.01 | -0.06 | 0.04 | 3.61 | 3.73 | 3.58 | 0.11 | -0.01 | -0.08 | 1.296 | 1.404 | 192.13 | 28.4 |
| 13.6 | -0.46 | -0.44 | -0.36 | -0.06 | -0.06 | 0.04 | 3.49 | 3.52 | 3.49 | 0.08 | -0.04 | -0.05 | 1.246 | 1.404 | 193.55 | 29.0 |
| 14.0 | -0.61 | -0.63 | -0.63 | -0.01 | 0.00 | 0.05 | 3.17 | 3.21 | 3.28 | -0.02 | 0.00 | -0.03 | 1.152 | 1.397 | 198.22 | 30.0 |
| 14.5 | -0.87 | -0.95 | -0.93 | -0.07 | -0.02 | 0.02 | 2.49 | 2.58 | 2.51 | 0.01 | -0.01 | 0.03 | 0.941 | 1.342 | 197.24 | 32.4 |
| 15.0 | -0.81 | -0.83 | -0.86 | 0.00 | -0.03 | -0.01 | 2.03 | 1.96 | 2.03 | 0.01 | 0.00 | 0.07 | 0.819 | 1.225 | 186.30 | 31.9 |
| 15.5 | -0.81 | -0.72 | -0.68 | 0.01 | 0.02 | -0.05 | 1.66 | 1.65 | 1.67 | -0.01 | -0.01 | 0.01 | 0.735 | 1.129 | 177.35 | 31.4 |
| 16.0 | -0.62 | -0.57 | -0.60 | 0.00 | 0.01 | -0.02 | 1.34 | 1.38 | 1.38 | 0.04 | 0.00 | -0.03 | 0.669 | 1.022 | 165.79 | 30.1 |
| 16.5 | -0.45 | -0.42 | -0.42 | -0.03 | -0.02 | 0.01 | 1.17 | 1.17 | 1.16 | -0.01 | -0.01 | -0.02 | 0.638 | 0.915 | 153.06 | 27.5 |
| 17.0 | -0.32 | -0.30 | -0.22 | -0.02 | 0.00 | 0.01 | 1.07 | 1.10 | 1.06 | 0.00 | 0.00 | -0.03 | 0.644 | 0.835 | 143.80 | 24.2 |
| 17.5 | -0.22 | -0.21 | -0.20 | -0.03 | -0.02 | 0.00 | 0.97 | 1.00 | 1.00 | 0.01 | 0.00 | -0.01 | 0.634 | 0.782 | 138.70 | 22.7 |
| 18.0 | -0.10 | -0.08 | -0.10 | -0.02 | -0.02 | 0.00 | 0.92 | 0.94 | 0.94 | -0.02 | -0.02 | 0.02 | 0.649 | 0.719 | 131.10 | 19.8 |
| 18.5 | -0.09 | -0.07 | -0.06 | -0.01 | 0.01 | 0.01 | 0.87 | 0.89 | 0.91 | -0.02 | -0.03 | 0.01 | 0.640 | 0.695 | 130.25 | 19.3 |
| 19.0 | -0.06 | -0.06 | -0.07 | 0.02 | 0.00 | -0.01 | 0.82 | 0.83 | 0.85 | -0.01 | -0.01 | 0.00 | 0.621 | 0.669 | 128.86 | 19.2 |
| 19.5 | -0.02 | -0.01 | -0.03 | 0.00 | 0.00 | -0.01 | 0.76 | 0.76 | 0.77 | 0.00 | -0.02 | -0.01 | 0.610 | 0.626 | 123.68 | 18.2 |
| 20.0 | 0.01 | 0.01 | 0.00 | 0.02 | 0.00 | -0.01 | 0.75 | 0.71 | 0.72 | -0.01 | -0.01 | -0.01 | 0.607 | 0.599 | 121.50 | 17.5 |
| 20.5 | 0.02 | 0.04 | 0.02 | 0.01 | 0.00 | 0.01 | 0.69 | 0.70 | 0.69 | 0.01 | -0.01 | 0.00 | 0.600 | 0.577 | 119.95 | 17.1 |
| 21.0 | 0.02 | 0.04 | 0.03 | 0.01 | 0.00 | 0.00 | 0.61 | 0.63 | 0.64 | 0.00 | 0.00 | 0.00 | 0.573 | 0.547 | 116.53 | 17.4 |
| 21.5 | 0.03 | 0.01 | 0.01 | 0.01 | 0.01 | 0.01 | 0.56 | 0.58 | 0.56 | 0.01 | 0.00 | -0.02 | 0.541 | 0.525 | 114.42 | 18.4 |
| 22.0 | 0.06 | 0.05 | 0.06 | 0.01 | 0.00 | 0.01 | 0.48 | 0.50 | 0.49 | 0.00 | 0.00 | 0.00 | 0.525 | 0.469 | 104.54 | 17.5 |
| 22.5 | 0.10 | 0.07 | 0.09 | 0.01 | 0.00 | 0.01 | 0.42 | 0.43 | 0.43 | 0.00 | 0.01 | 0.00 | 0.514 | 0.416 | 94.94 | 16.6 |
| 23.0 | 0.13 | 0.13 | 0.13 | 0.00 | 0.00 | 0.01 | 0.38 | 0.37 | 0.38 | 0.01 | 0.00 | 0.00 | 0.516 | 0.367 | 85.47 | 15.1 |
| 23.5 | 0.17 | 0.17 | 0.17 | -0.01 | 0.00 | 0.00 | 0.35 | 0.34 | 0.34 | 0.00 | 0.00 | 0.01 | 0.526 | 0.329 | 78.43 | 13.7 |
| 24.0 | 0.20 | 0.21 | 0.20 | 0.00 | -0.01 | -0.01 | 0.31 | 0.32 | 0.31 | 0.00 | 0.00 | 0.00 | 0.536 | 0.292 | 71.12 | 12.3 |
| 24.5 | 0.23 | 0.22 | 0.22 | 0.00 | 0.00 | 0.00 | 0.29 | 0.29 | 0.29 | 0.00 | 0.00 | 0.00 | 0.543 | 0.265 | 65.68 | 11.4 |

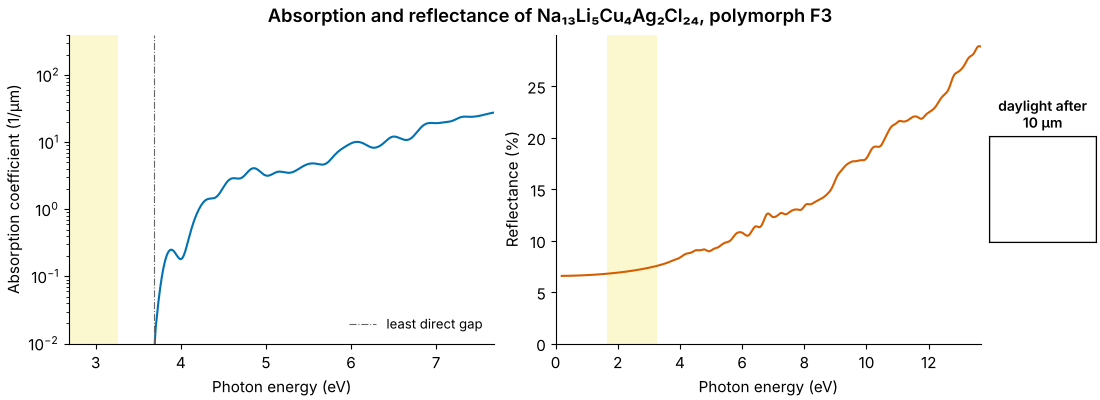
The absorption coefficient of the mean permittivity (left), and the reflectance face on as a mean over polarisations, smoothed by 0.05 eV (middle), moved up by 1.32 eV to HSE06's gap. Yellow marks the visible range. The square is the colour of daylight after 10 µm of the crystal, with no loss to reflection.

Daylight that has passed 10 µm of the crystal has the CIELAB coordinates L* 100, a* 0, b* 0, which is colourless. With no shift it has L* 97, a* -14, b* 81, which is yellow. Daylight and the eye are the CIE's standards, D65 and the observer of 1931. Excitons, which are left out, absorb below the gap, and so could colour it.

These are the most prominent peaks of the mean ε₂ between bands below 14 eV, after smoothing by 0.1 eV. The shares are those of the transitions within 0.25 eV of each, by the shells on which they start and end.

| Energy (eV) | ε₂ | Largest shares |
| --- | --- | --- |
| 11.02 | 4.31 | Cl p → Cl p 18%, Cl p → Na s 15% and Cl p → Cl s 10% |

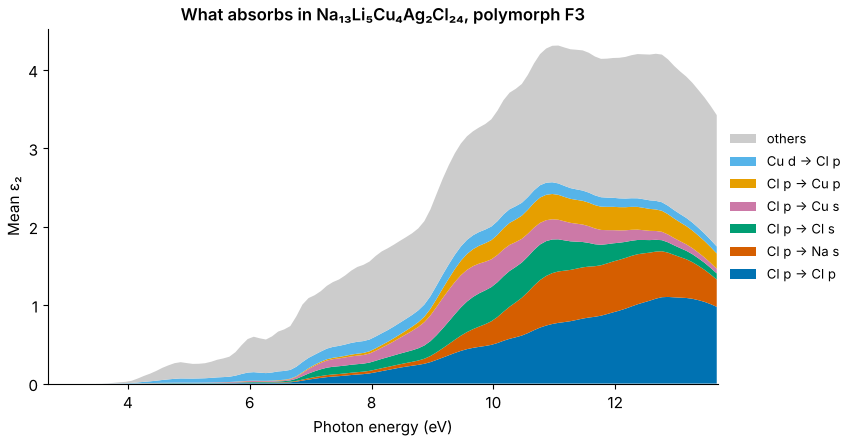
The mean ε₂, moved up by 1.32 eV to HSE06's gap, smoothed by 0.1 eV and split by the shells on which its transitions start and end. The shares are those at the coarser mesh's points, by the states' weights in the atoms' spheres.

#### Energy loss and films

A fast electron loses energy in proportion to −Im(1/ε), which peaks at a plasmon, where ε₁ passes through zero. A peak at which ε₁ stays far from zero comes from transitions between bands, and the main plasmon can lie above the range shown. Local fields, which are left out, move such peaks, and transitions above 30 eV count here only by their static part. The curve is highest near the end of its range, and isn't reliable there, since local fields can damp such a rise strongly and the calculated bands are running out.

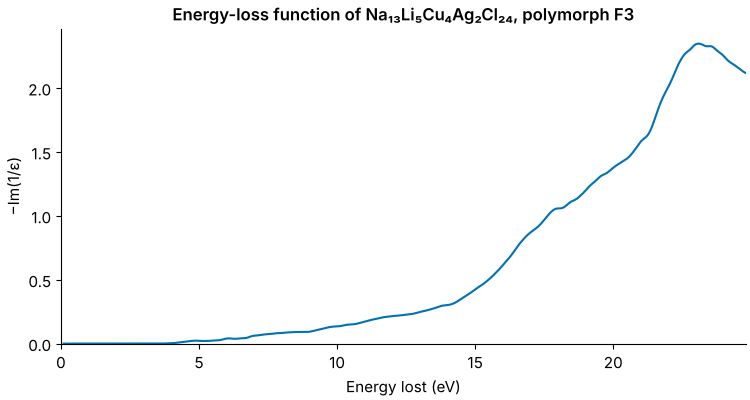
The loss function of the mean permittivity, as fast electrons would see it at small angles, moved up by 1.32 eV to HSE06's gap, smoothed by 0.1 eV.

A free-standing film of thickness d passes the share |(1 − r²) e^(iδ) / (1 − r² e^(2iδ))|² of the light, with r = (√ε − 1)/(√ε + 1) and δ = 2π √ε d/λ. The table gives it in %, for the mean permittivity.

| Wavelength (nm) | 50 nm | 200 nm | 1000 nm |
| --- | --- | --- | --- |
| 193 | 52.0 | 9.2 | 0.0 |
| 248 | 71.2 | 48.3 | 3.4 |
| 355 | 73.3 | 100.0 | 99.8 |
| 405 | 75.2 | 83.4 | 77.5 |
| 486 | 79.0 | 76.3 | 96.4 |
| 589 | 83.3 | 92.8 | 91.7 |
| 656 | 85.6 | 99.5 | 89.3 |
| 1064 | 93.4 | 79.8 | 91.2 |
| 1550 | 96.7 | 77.4 | 91.7 |
| 2500 | 98.7 | 85.4 | 80.5 |

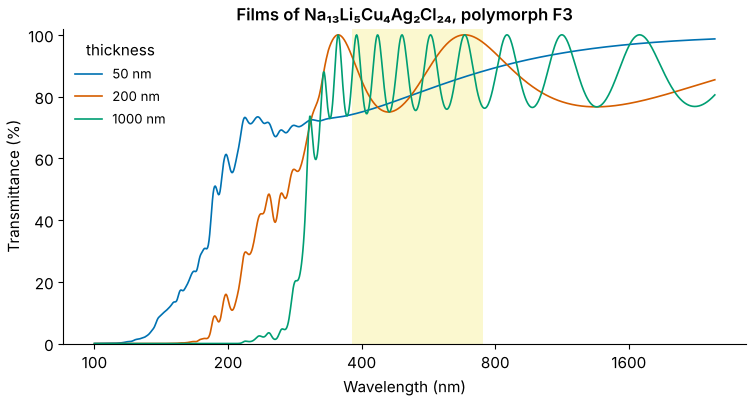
The transmittance of free-standing films of fine grains, with their interference fringes, moved up by 1.32 eV to HSE06's gap. Yellow marks the visible range.

#### Refractive index

Under the gap the principal indices are the roots of the tensor's eigenvalues, and the birefringence is the greatest less the least. The lattice's part, which lowers the index in the infrared, is left out.

| Wavelength (nm) | Least | Middle | Greatest | Mean | Birefringence |
| --- | --- | --- | --- | --- | --- |
| 355 | 1.764 | 1.772 | 1.777 | 1.771 | 0.013 |
| 405 | 1.741 | 1.749 | 1.752 | 1.748 | 0.011 |
| 486 | 1.722 | 1.729 | 1.732 | 1.727 | 0.010 |
| 589 | 1.709 | 1.716 | 1.718 | 1.714 | 0.009 |
| 656 | 1.704 | 1.711 | 1.713 | 1.709 | 0.009 |
| 1064 | 1.691 | 1.698 | 1.700 | 1.697 | 0.009 |
| 1550 | 1.688 | 1.694 | 1.696 | 1.693 | 0.009 |
| 2500 | 1.686 | 1.692 | 1.694 | 1.691 | 0.008 |
| 5000 | 1.685 | 1.691 | 1.693 | 1.690 | 0.008 |

The Abbe number is (n₅₈₉ − 1)/(n₄₈₆ − n₆₅₆) = 0.7143/0.01825 = 39. Infrared phonons and excitons, which are missing, would both lower it.

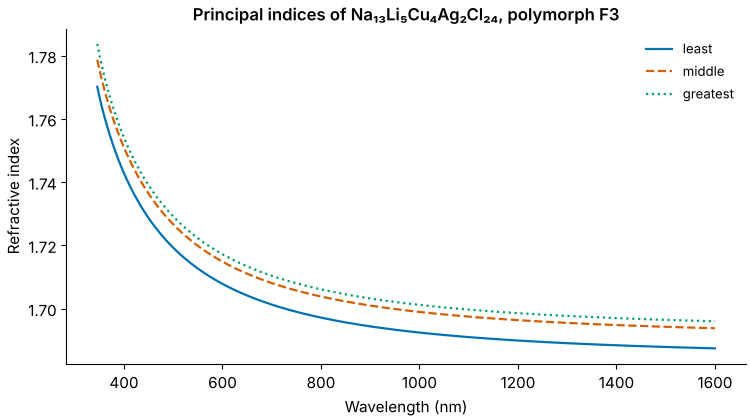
The three principal refractive indices where the crystal doesn't absorb by direct transitions, moved up by 1.32 eV to HSE06's gap. The lattice's part is left out.

Up to 2.76 eV the mean permittivity fits Sellmeier's form n² = 1.8395 + 1.0140 λ²/(λ² − 0.02693), with λ in µm, and misses by 4.9e-05 as a root mean square. From it come the group index, n − λ dn/dλ, and the dispersion of the group velocity, λ³/(2πc²) d²n/dλ². The lattice's part, which turns the dispersion negative in the infrared, is left out.

| Wavelength (nm) | Index | Group index | Dispersion (fs²/mm) |
| --- | --- | --- | --- |
| 486 | 1.727 | 1.813 | 254 |
| 589 | 1.714 | 1.768 | 186 |
| 656 | 1.709 | 1.751 | 159 |
| 1064 | 1.697 | 1.711 | 87 |
| 1550 | 1.693 | 1.699 | 57 |
| 2500 | 1.691 | 1.693 | 35 |

#### Excitons

The gap is indirect, so this is the exciton between the two band edges, and not the one that light makes directly. The band structure's run gave the edges' curvatures along x, y and z, as inverse masses in units of the free electron's: 0.194, 0.121, 0.168 for holes and 2.152, 1.911, 1.942 for electrons. Their means are 0.161 and 2.002, so the reduced mass is μ = 1/(0.161 + 2.002) = 0.462. With the electronic permittivity ε = 2.85, the hydrogen model binds an exciton by 13.606 eV × μ/ε² = 773 meV, at a radius of 0.529 Å × ε/μ = 3.3 Å. That radius is under 8 Å, the least at which the model is trusted here, so the number only says that the exciton is tightly bound.

#### As a solar absorber

A film of thickness d with a mirror behind it absorbs the share 1 − exp(−2αd) of each energy in the standard spectrum AM1.5G (ASTM G173, 1000 W/m²), which gives its short-circuit current J. Its dark current is taken as the emission of a perfect absorber with its gap of 3.6532 eV, without spin–orbit coupling, at 300 K: J₀ = 2πq (kT)³ (x² + 2x + 2) exp(−x)/(h³c²) = 2.36e-55 mA/cm², with q the electron's charge and x the gap over kT. So a weak edge lowers the current, and isn't allowed to raise the open-circuit voltage, V = kT ln(J/J₀ + 1)/q. The efficiency is the greatest power on the diode's curve, J × V × the fill factor, over the sunlight's. All the sunlight above the gap would give 0.2 mA/cm² and 0.7%, which is Shockley and Queisser's limit. Defects, reflection and transport are left out.

| Thickness (nm) | J (mA/cm²) | Share of the light above the gap (%) | V (V) | Fill factor | Efficiency (%) |
| --- | --- | --- | --- | --- | --- |
| 50 | 0.00 | 1 | 3.095 | 0.952 | 0.0 |
| 100 | 0.00 | 2 | 3.113 | 0.952 | 0.0 |
| 200 | 0.01 | 4 | 3.130 | 0.952 | 0.0 |
| 500 | 0.02 | 9 | 3.153 | 0.953 | 0.1 |
| 1000 | 0.04 | 17 | 3.168 | 0.953 | 0.1 |
| 2000 | 0.07 | 29 | 3.182 | 0.953 | 0.2 |
| 5000 | 0.11 | 50 | 3.196 | 0.953 | 0.3 |

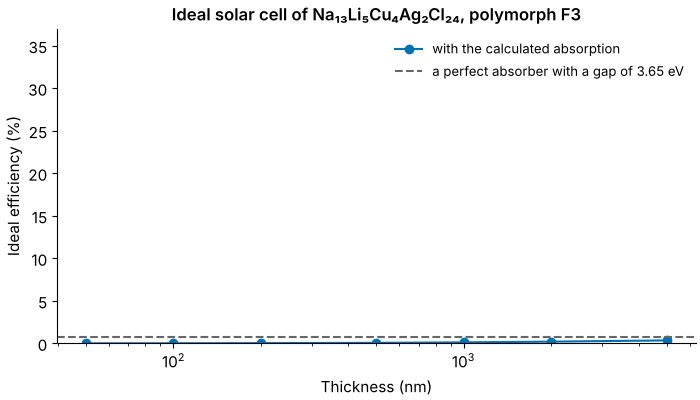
An ideal solar cell's efficiency against the film's thickness, with two passes of the light and a perfect absorber's dark current.

#### Error bars

Each value was found again from the coarser mesh's spectrum, and with the gap raised by its own error bar. Its error bar is the root of the sum of the two changes' squares. That covers the sampling of the Brillouin zone alone. The last column has each value with r²SCAN+rVV10's own gap, and so shows how much it hangs on the functional. Neither covers excitons, local fields or the lattice's motion.

|  | Finer mesh | Coarser mesh | Gap raised by its error bar | ± | With no shift |
| --- | --- | --- | --- | --- | --- |
| Mean electronic permittivity after the shift | 2.853 | 2.853 | 2.850 | 0.003 | 3.116 |
| Least principal permittivity | 2.837 | 2.836 | 2.834 | 0.003 | 3.095 |
| Greatest principal permittivity | 2.865 | 2.865 | 2.862 | 0.003 | 3.131 |
| Mean index at 589 nm | 1.7143 | 1.7141 | 1.7131 | 0.0012 | 1.8101 |
| Birefringence at 589 nm without local fields | 0.0094 | 0.0096 | 0.0094 | 0.0001 | 0.0132 |
| Abbe number | 39.1 | 39.2 | 39.4 | 0.2 | – |
| Energy at which absorption first reaches 1 per µm (eV) | 4.213 | 4.340 | 4.231 | 0.128 | 3.064 |
| Absorption 0.5 eV above the least direct gap (1/µm) | 0.84 | 0.57 | 0.85 | 0.28 | 0.57 |
| Absorption 1 eV above the least direct gap (1/µm) | 2.88 | 3.48 | 2.89 | 0.61 | 2.03 |
| Ideal solar efficiency of a 500 nm film (%) | 0.06 | 0.02 | 0.06 | 0.04 | 4.75 |
| Ideal solar efficiency of a 2 µm film (%) | 0.21 | 0.06 | 0.18 | 0.14 | 8.62 |
| Solar limit of a perfect absorber with the same gap (%) | 0.71 | 0.71 | 0.64 | 0.06 | 15.74 |
| Reflectance at 589 nm (%) | 6.93 | 6.92 | 6.91 | 0.02 | 8.31 |

The error bar of HSE06's gaps is the 0.0194 eV between its two meshes, and covers the mesh alone.

#### Limits

The shift rests on HSE06. Another hybrid can give another gap, which the error bars don't cover.

The exciton's radius is too small for the hydrogen model, so its binding is only a rough size.

Local fields differ between the axes, so they can change the birefringence by far more than its error bar here. A self-consistent response to a field includes them, and this spectrum doesn't.

Gaussians at a few k-points give the absorption just above the edge as separate bumps, and what they spill under the least direct gap is cut from ε₂ but kept in ε₁. So the onset and any thin film's efficiency are rough.



Further known sources of error: the limited number of empty bands.

## The gap against temperature of Na13Li5Cu4Ag2Cl24 in polymorph F3

Structure: F3-3 (P1), 48 atoms, which stands for 95% of the polymorph's weight at 300 K; these results are for that ordering alone

Atoms move even at 0 K, and that moves the band edges. The shift is found here by freezing the motion. In a supercell every phonon is given its root mean square amplitude at a temperature, with a random sign, and DFT gives the levels of that one arrangement. Each pattern of signs is calculated forward and reversed, which cancels every term that is odd in the displacements, and several patterns show how much is left of the cross terms between modes. The same signs serve at every temperature. Freezing the atoms is sound between levels that lie far more than a phonon's energy apart, and is rough for closer ones.

The levels are from VASP with r²SCAN+rVV10 at a cutoff of 500 eV. The density is summed at the one wave vector (¼, ¼, ¼) of the supercell, which can split degenerate levels a little, and the wave vectors of the band edges are added with no weight. The weighted point alone sets the Fermi level, so the occupations that VASP prints at the others mean nothing, and the edges are found by counting bands. Only differences from the same supercell at rest are used. A single edge's shift is measured from the cell's mean electrostatic potential, and only the gap's is free of that reference.

### The supercells and their phonons

A displaced supercell samples only the phonons whose waves fit it, so it should be wide in every direction. Among the multiples of the cell of its size, the roundest was taken, and a smaller one to show how much the size matters.

| Supercell | Atoms | Rows, in the cell's vectors | Lengths (Å) | Volume (Å³) |
| --- | --- | --- | --- | --- |
| Main | 96 | 0 −1 −1; 1 1 0; 1 −1 0 | 13.30, 13.86, 13.86 | 1929 |
| Small | 48 | 1 0 0; 0 1 0; 0 0 1 | 9.43, 10.16, 10.18 | 965 |

The phonons come from PET-MAD, a potential learned from r²SCAN, which is the one meant here unless another is named, by displacements of 0.02 Å at DFT's lattice. Its atoms were first relaxed, and moved by at most 0.046 Å. The modes are then laid on DFT's own positions. All of that took 104 s of wall time on 16 virtual x86-64 CPUs (AMD EPYC), loading included. The main supercell has 285 modes besides the translations, all real. Their frequencies in THz are:

```
0.83 0.85 1.04 1.06 1.15 1.20 1.25 1.31 1.33 1.35 1.38 1.38 1.40 1.40 1.45 1.48
1.48 1.50 1.54 1.59 1.60 1.63 1.70 1.72 1.75 1.80 1.86 1.89 1.91 1.95 2.00 2.02
2.06 2.08 2.08 2.08 2.12 2.18 2.18 2.25 2.29 2.30 2.31 2.35 2.40 2.41 2.44 2.45
2.50 2.56 2.57 2.58 2.62 2.63 2.66 2.71 2.73 2.79 2.79 2.79 2.80 2.84 2.85 2.88
2.91 2.92 2.92 2.96 3.02 3.05 3.07 3.07 3.09 3.15 3.18 3.20 3.20 3.23 3.29 3.31
3.34 3.35 3.38 3.38 3.43 3.44 3.46 3.46 3.54 3.56 3.58 3.63 3.65 3.68 3.71 3.72
3.75 3.77 3.80 3.80 3.82 3.83 3.85 3.86 3.87 3.91 3.92 3.96 3.96 3.98 4.01 4.02
4.05 4.06 4.08 4.09 4.10 4.14 4.18 4.20 4.22 4.27 4.28 4.29 4.33 4.33 4.35 4.38
4.39 4.41 4.43 4.45 4.49 4.52 4.53 4.54 4.56 4.59 4.60 4.64 4.64 4.66 4.68 4.70
4.71 4.74 4.74 4.77 4.82 4.83 4.84 4.86 4.88 4.91 4.95 4.97 4.98 5.00 5.01 5.04
5.08 5.11 5.11 5.13 5.17 5.19 5.20 5.22 5.25 5.26 5.30 5.32 5.33 5.40 5.40 5.42
5.44 5.45 5.47 5.53 5.55 5.58 5.59 5.63 5.64 5.65 5.68 5.70 5.70 5.74 5.77 5.78
5.82 5.83 5.87 5.88 5.90 5.91 5.91 5.94 5.94 5.97 6.02 6.05 6.07 6.08 6.11 6.11
6.14 6.17 6.21 6.22 6.26 6.26 6.29 6.30 6.32 6.39 6.42 6.43 6.43 6.45 6.46 6.48
6.51 6.54 6.58 6.59 6.62 6.65 6.67 6.70 6.72 6.73 6.74 6.76 6.78 6.80 6.82 6.85
6.87 6.90 6.95 6.96 6.98 7.00 7.06 7.06 7.08 7.09 7.10 7.15 7.19 7.23 7.28 7.34
7.37 7.38 7.46 7.49 7.57 7.58 7.88 7.94 8.16 8.22 8.26 8.38 8.39 8.51 8.53 8.64
8.78 8.81 8.95 9.00 9.11 9.19 9.24 9.46 9.49 9.64 9.72 9.79 9.91
```

A mode of angular frequency ω has the mean square amplitude σ² = (ħ/2ω) coth(ħω/2kT), in coordinates weighted by the square root of the mass. Summed over the modes, that gives each element's root mean square displacement along one axis, in pm:

| T (K) | Li | Na | Cl | Cu | Ag |
| --- | --- | --- | --- | --- | --- |
| 0 | 10.8 | 7.0 | 6.0 | 6.6 | 5.3 |
| 75 | 11.5 | 7.9 | 7.1 | 10.2 | 8.0 |
| 150 | 13.5 | 9.7 | 9.0 | 14.0 | 10.9 |
| 300 | 17.7 | 13.2 | 12.3 | 19.6 | 15.4 |
| 600 | 24.4 | 18.4 | 17.2 | 27.7 | 21.7 |

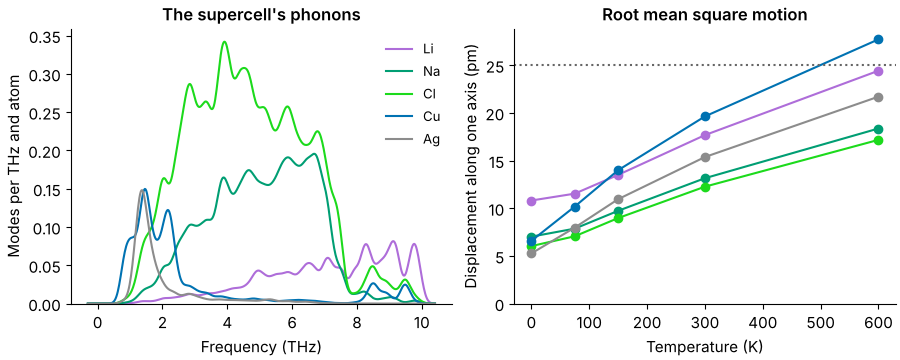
The phonons from which the supercell of 96 atoms is displaced, divided among the elements by their shares of each mode's kinetic energy (left), and each element's harmonic motion (right). Temperatures at which any element passes the dotted line aren't used.

Harmonic motion is taken as a guide only up to 25 pm, and the supercells are displaced as at 0, 150 and 300 K.

### The main supercell, of 96 atoms

At rest its 712 electrons fill 356 bands. VASP's settings, its cycles and its levels round the gap were:

```
ENCUT = 500
EDIFF = 2.88e-05
NBANDS = 443
ISMEAR = 0
SIGMA = 0.02
METAGGA = R2SCAN
LUSE_VDW = True
BPARAM = 11.95
CPARAM = 0.0093
ISYM = -1
```

```
       N       E                     dE             d eps       ncg     rms          rms(c)
DAV:   1    -0.726846474448E+03   -0.72685E+03   -0.19045E+01  3255   0.122E+01    0.875E+00
DAV:   2    -0.726480552037E+03    0.36592E+00   -0.57492E+00  3465   0.127E+01    0.536E+00
DAV:   3    -0.726468387915E+03    0.12164E-01   -0.10791E+00  4080   0.391E+00    0.307E+00
DAV:   4    -0.726468168452E+03    0.21946E-03   -0.16725E-01  4305   0.167E+00    0.111E+00
DAV:   5    -0.726464455079E+03    0.37134E-02   -0.82645E-02  4230   0.124E+00    0.443E-01
DAV:   6    -0.726463206920E+03    0.12482E-02   -0.13844E-02  4275   0.459E-01    0.231E-01
DAV:   7    -0.726462633265E+03    0.57366E-03   -0.33611E-03  4275   0.144E-01    0.144E-01
DAV:   8    -0.726462230790E+03    0.40248E-03   -0.82926E-04  4020   0.112E-01    0.670E-02
DAV:   9    -0.726462106517E+03    0.12427E-03   -0.23617E-04  2610   0.782E-02    0.444E-02
DAV:  10    -0.726462044089E+03    0.62427E-04   -0.11972E-04  2910   0.363E-02    0.280E-02
DAV:  11    -0.726462006298E+03    0.37791E-04   -0.95684E-05  2685   0.371E-02    0.125E-02
DAV:  12    -0.726461980438E+03    0.25860E-04   -0.34148E-05  1995   0.237E-02
   1 F= -.72646198E+03 E0= -.72646198E+03  d E =-.265558E-22
```

```
 k-point     2 :      -0.3333    0.3333   -0.3333
  band No.  band energies     occupation
    351       2.4375      2.00000
    352       2.4819      2.00000
    353       2.6050      2.00000
    354       2.6093      2.00000
    355       2.7284      2.00000
    356       2.7719      2.00000
    357       5.3688      0.00000
    358       5.9380      0.00000
    359       6.1318      0.00000
    360       6.1651      0.00000
    361       6.5679      0.00000
    362       6.5949      0.00000
 k-point     3 :       0.0000    0.0000    0.0000
  band No.  band energies     occupation
    351       2.4402      2.00000
    352       2.4772      2.00000
    353       2.5983      2.00000
    354       2.6485      2.00000
    355       2.7332      2.00000
    356       2.7398      2.00000
    357       5.1002      0.00000
    358       5.9862      0.00000
    359       6.2717      0.00000
    360       6.3948      0.00000
    361       6.4154      0.00000
    362       6.6670      0.00000
```

In the supercell's zone the valence edge lies at (−0.333, 0.333, −0.333), and the conduction edge at Γ. The gap at rest is 5.1002 − 2.7719 = 2.3283 eV, the energy is −726.4620 eV, and the root mean square force 0.009 eV/Å.

Vibrations mix levels that are closer than a phonon's energy, which here reaches 41 meV. So each edge is followed as the mean of a group of levels, cut off at the widest spacing that starts within 41 meV of the edge and ends beyond 35 meV. That is one level for the valence edge, at 2.7719 eV, and one level for the conduction edge, at 5.1002 eV. Their separation at rest is 2.3283 eV, and its change is taken as the gap's shift.

#### Main supercell at 0 K

Pattern 1, forward: 12 cycles, energy −725.0123 eV, root mean square force 0.219 eV/Å.

```
 k-point     2 :      -0.3333    0.3333   -0.3333
  band No.  band energies     occupation
    351       2.3384      2.00000
    352       2.3846      2.00000
    353       2.6091      2.00000
    354       2.6780      2.00000
    355       2.7040      2.00000
    356       2.7729      2.00000
    357       5.3572      0.00000
    358       5.9009      0.00000
    359       6.0754      0.00000
    360       6.1009      0.00000
    361       6.5175      0.00000
    362       6.5729      0.00000
 k-point     3 :       0.0000    0.0000    0.0000
  band No.  band energies     occupation
    351       2.3564      2.00000
    352       2.3754      2.00000
    353       2.6259      2.00000
    354       2.6810      2.00000
    355       2.7178      2.00000
    356       2.7409      2.00000
    357       5.0922      0.00000
    358       5.9520      0.00000
    359       6.2032      0.00000
    360       6.3054      0.00000
    361       6.3825      0.00000
    362       6.6402      0.00000
```

Pattern 1, reversed: 12 cycles, energy −725.0753 eV, root mean square force 0.197 eV/Å.

```
 k-point     2 :      -0.3333    0.3333   -0.3333
  band No.  band energies     occupation
    351       2.4639      2.00000
    352       2.5146      2.00000
    353       2.5553      2.00000
    354       2.5892      2.00000
    355       2.7886      2.00000
    356       2.8983      2.00000
    357       5.3517      0.00000
    358       5.9425      0.00000
    359       6.1272      0.00000
    360       6.1849      0.00000
    361       6.5679      0.00000
    362       6.5922      0.00000
 k-point     3 :       0.0000    0.0000    0.0000
  band No.  band energies     occupation
    351       2.4668      2.00000
    352       2.5131      2.00000
    353       2.5543      2.00000
    354       2.6082      2.00000
    355       2.7800      2.00000
    356       2.8952      2.00000
    357       5.0774      0.00000
    358       5.9927      0.00000
    359       6.2793      0.00000
    360       6.4053      0.00000
    361       6.4498      0.00000
    362       6.6547      0.00000
```

Pattern 2, forward: 12 cycles, energy −725.0034 eV, root mean square force 0.200 eV/Å.

```
 k-point     2 :      -0.3333    0.3333   -0.3333
  band No.  band energies     occupation
    351       2.4207      2.00000
    352       2.4782      2.00000
    353       2.5073      2.00000
    354       2.6129      2.00000
    355       2.6922      2.00000
    356       2.7945      2.00000
    357       5.3080      0.00000
    358       5.8704      0.00000
    359       6.0759      0.00000
    360       6.1602      0.00000
    361       6.4622      0.00000
    362       6.5221      0.00000
 k-point     3 :       0.0000    0.0000    0.0000
  band No.  band energies     occupation
    351       2.4200      2.00000
    352       2.4805      2.00000
    353       2.5073      2.00000
    354       2.6350      2.00000
    355       2.6863      2.00000
    356       2.7814      2.00000
    357       5.0492      0.00000
    358       5.8997      0.00000
    359       6.2209      0.00000
    360       6.2986      0.00000
    361       6.4299      0.00000
    362       6.5661      0.00000
```

Pattern 2, reversed: 12 cycles, energy −724.9899 eV, root mean square force 0.201 eV/Å.

```
 k-point     2 :      -0.3333    0.3333   -0.3333
  band No.  band energies     occupation
    351       2.4405      2.00000
    352       2.4776      2.00000
    353       2.6099      2.00000
    354       2.6792      2.00000
    355       2.7326      2.00000
    356       2.8072      2.00000
    357       5.3629      0.00000
    358       5.9341      0.00000
    359       6.1099      0.00000
    360       6.1659      0.00000
    361       6.5366      0.00000
    362       6.6548      0.00000
 k-point     3 :       0.0000    0.0000    0.0000
  band No.  band energies     occupation
    351       2.4431      2.00000
    352       2.4759      2.00000
    353       2.6276      2.00000
    354       2.6699      2.00000
    355       2.7528      2.00000
    356       2.7791      2.00000
    357       5.0957      0.00000
    358       5.9995      0.00000
    359       6.2499      0.00000
    360       6.3722      0.00000
    361       6.4178      0.00000
    362       6.7192      0.00000
```

Pattern 3, forward: 12 cycles, energy −725.0452 eV, root mean square force 0.205 eV/Å.

```
 k-point     2 :      -0.3333    0.3333   -0.3333
  band No.  band energies     occupation
    351       2.3987      2.00000
    352       2.4923      2.00000
    353       2.5490      2.00000
    354       2.5945      2.00000
    355       2.6815      2.00000
    356       2.7780      2.00000
    357       5.3169      0.00000
    358       5.8388      0.00000
    359       6.0618      0.00000
    360       6.1262      0.00000
    361       6.5096      0.00000
    362       6.5536      0.00000
 k-point     3 :       0.0000    0.0000    0.0000
  band No.  band energies     occupation
    351       2.4043      2.00000
    352       2.4899      2.00000
    353       2.5518      2.00000
    354       2.6282      2.00000
    355       2.6651      2.00000
    356       2.7601      2.00000
    357       5.0567      0.00000
    358       5.8859      0.00000
    359       6.1926      0.00000
    360       6.3096      0.00000
    361       6.3945      0.00000
    362       6.5926      0.00000
```

Pattern 3, reversed: 12 cycles, energy −725.0544 eV, root mean square force 0.201 eV/Å.

```
 k-point     2 :      -0.3333    0.3333   -0.3333
  band No.  band energies     occupation
    351       2.3823      2.00000
    352       2.5142      2.00000
    353       2.5923      2.00000
    354       2.6085      2.00000
    355       2.6788      2.00000
    356       2.7932      2.00000
    357       5.3723      0.00000
    358       5.9925      0.00000
    359       6.1107      0.00000
    360       6.1891      0.00000
    361       6.5299      0.00000
    362       6.5962      0.00000
 k-point     3 :       0.0000    0.0000    0.0000
  band No.  band energies     occupation
    351       2.3785      2.00000
    352       2.5100      2.00000
    353       2.5912      2.00000
    354       2.6434      2.00000
    355       2.6627      2.00000
    356       2.7829      2.00000
    357       5.0986      0.00000
    358       6.0428      0.00000
    359       6.3001      0.00000
    360       6.3565      0.00000
    361       6.4405      0.00000
    362       6.6546      0.00000
```

| Pattern | Separation, forward (eV) | Reversed (eV) | Their mean (eV) | Less that at rest (meV) | Valence edge's shift (meV) | Conduction edge's shift (meV) |
| --- | --- | --- | --- | --- | --- | --- |
| 1 | 2.3193 | 2.1791 | 2.2492 | −79.1 | +63.7 | −15.4 |
| 2 | 2.2547 | 2.2885 | 2.2716 | −56.7 | +29.0 | −27.8 |
| 3 | 2.2787 | 2.3054 | 2.2921 | −36.2 | +13.7 | −22.5 |

The mean shift of the gap is −57.4 meV, with a standard error of 12.4 meV over the 3 patterns.

#### Main supercell at 150 K

Pattern 1, forward: 12 cycles, energy −724.1129 eV, root mean square force 0.270 eV/Å.

```
 k-point     2 :      -0.3333    0.3333   -0.3333
  band No.  band energies     occupation
    351       2.3125      2.00000
    352       2.3778      2.00000
    353       2.5835      2.00000
    354       2.6724      2.00000
    355       2.7286      2.00000
    356       2.7982      2.00000
    357       5.3462      0.00000
    358       5.8883      0.00000
    359       6.0371      0.00000
    360       6.0860      0.00000
    361       6.4754      0.00000
    362       6.5343      0.00000
 k-point     3 :       0.0000    0.0000    0.0000
  band No.  band energies     occupation
    351       2.3204      2.00000
    352       2.3764      2.00000
    353       2.5972      2.00000
    354       2.6786      2.00000
    355       2.7338      2.00000
    356       2.7766      2.00000
    357       5.0838      0.00000
    358       5.9323      0.00000
    359       6.1807      0.00000
    360       6.2673      0.00000
    361       6.3511      0.00000
    362       6.5996      0.00000
```

Pattern 1, reversed: 13 cycles, energy −724.1768 eV, root mean square force 0.246 eV/Å.

```
 k-point     2 :      -0.3333    0.3333   -0.3333
  band No.  band energies     occupation
    351       2.4166      2.00000
    352       2.5039      2.00000
    353       2.5476      2.00000
    354       2.6147      2.00000
    355       2.7873      2.00000
    356       2.9352      2.00000
    357       5.3351      0.00000
    358       5.9220      0.00000
    359       6.1121      0.00000
    360       6.1577      0.00000
    361       6.5524      0.00000
    362       6.5961      0.00000
 k-point     3 :       0.0000    0.0000    0.0000
  band No.  band energies     occupation
    351       2.4189      2.00000
    352       2.5102      2.00000
    353       2.5501      2.00000
    354       2.6253      2.00000
    355       2.7778      2.00000
    356       2.9355      2.00000
    357       5.0544      0.00000
    358       5.9834      0.00000
    359       6.2657      0.00000
    360       6.3856      0.00000
    361       6.4350      0.00000
    362       6.6400      0.00000
```

Pattern 2, forward: 12 cycles, energy −724.0763 eV, root mean square force 0.247 eV/Å.

```
 k-point     2 :      -0.3333    0.3333   -0.3333
  band No.  band energies     occupation
    351       2.4275      2.00000
    352       2.4835      2.00000
    353       2.5093      2.00000
    354       2.6101      2.00000
    355       2.6873      2.00000
    356       2.7885      2.00000
    357       5.2831      0.00000
    358       5.8482      0.00000
    359       6.0565      0.00000
    360       6.1608      0.00000
    361       6.4096      0.00000
    362       6.5130      0.00000
 k-point     3 :       0.0000    0.0000    0.0000
  band No.  band energies     occupation
    351       2.4284      2.00000
    352       2.4809      2.00000
    353       2.5129      2.00000
    354       2.6292      2.00000
    355       2.6837      2.00000
    356       2.7760      2.00000
    357       5.0258      0.00000
    358       5.8675      0.00000
    359       6.1936      0.00000
    360       6.2670      0.00000
    361       6.4236      0.00000
    362       6.5612      0.00000
```

Pattern 2, reversed: 13 cycles, energy −723.8193 eV, root mean square force 0.278 eV/Å.

```
 k-point     2 :      -0.3333    0.3333   -0.3333
  band No.  band energies     occupation
    351       2.4147      2.00000
    352       2.4710      2.00000
    353       2.6145      2.00000
    354       2.6683      2.00000
    355       2.7060      2.00000
    356       2.7863      2.00000
    357       5.3186      0.00000
    358       5.8678      0.00000
    359       6.0730      0.00000
    360       6.1263      0.00000
    361       6.4766      0.00000
    362       6.6432      0.00000
 k-point     3 :       0.0000    0.0000    0.0000
  band No.  band energies     occupation
    351       2.4137      2.00000
    352       2.4719      2.00000
    353       2.6426      2.00000
    354       2.6522      2.00000
    355       2.7120      2.00000
    356       2.7693      2.00000
    357       5.0575      0.00000
    358       5.9427      0.00000
    359       6.1926      0.00000
    360       6.3484      0.00000
    361       6.3652      0.00000
    362       6.6804      0.00000
```

Pattern 3, forward: 12 cycles, energy −724.1209 eV, root mean square force 0.251 eV/Å.

```
 k-point     2 :      -0.3333    0.3333   -0.3333
  band No.  band energies     occupation
    351       2.3694      2.00000
    352       2.4278      2.00000
    353       2.4770      2.00000
    354       2.5985      2.00000
    355       2.6562      2.00000
    356       2.7369      2.00000
    357       5.2942      0.00000
    358       5.8011      0.00000
    359       6.0399      0.00000
    360       6.1140      0.00000
    361       6.4502      0.00000
    362       6.5602      0.00000
 k-point     3 :       0.0000    0.0000    0.0000
  band No.  band energies     occupation
    351       2.3723      2.00000
    352       2.4388      2.00000
    353       2.4777      2.00000
    354       2.6231      2.00000
    355       2.6449      2.00000
    356       2.7170      2.00000
    357       5.0359      0.00000
    358       5.8472      0.00000
    359       6.1754      0.00000
    360       6.2939      0.00000
    361       6.3606      0.00000
    362       6.5488      0.00000
```

Pattern 3, reversed: 12 cycles, energy −724.2034 eV, root mean square force 0.239 eV/Å.

```
 k-point     2 :      -0.3333    0.3333   -0.3333
  band No.  band energies     occupation
    351       2.3771      2.00000
    352       2.5028      2.00000
    353       2.5618      2.00000
    354       2.5848      2.00000
    355       2.6509      2.00000
    356       2.7881      2.00000
    357       5.3650      0.00000
    358       5.9901      0.00000
    359       6.1044      0.00000
    360       6.1874      0.00000
    361       6.4825      0.00000
    362       6.5664      0.00000
 k-point     3 :       0.0000    0.0000    0.0000
  band No.  band energies     occupation
    351       2.3736      2.00000
    352       2.4973      2.00000
    353       2.5561      2.00000
    354       2.6201      2.00000
    355       2.6397      2.00000
    356       2.7796      2.00000
    357       5.0909      0.00000
    358       6.0511      0.00000
    359       6.2773      0.00000
    360       6.3438      0.00000
    361       6.4248      0.00000
    362       6.6068      0.00000
```

| Pattern | Separation, forward (eV) | Reversed (eV) | Their mean (eV) | Less that at rest (meV) | Valence edge's shift (meV) | Conduction edge's shift (meV) |
| --- | --- | --- | --- | --- | --- | --- |
| 1 | 2.2856 | 2.1192 | 2.2024 | −125.9 | +94.8 | −31.1 |
| 2 | 2.2373 | 2.2712 | 2.2542 | −74.1 | +15.5 | −58.5 |
| 3 | 2.2990 | 2.3028 | 2.3009 | −27.4 | −9.4 | −36.8 |

The mean shift of the gap is −75.8 meV, with a standard error of 28.4 meV over the 3 patterns.

#### Main supercell at 300 K

Pattern 1, forward: 13 cycles, energy −722.2496 eV, root mean square force 0.385 eV/Å.

```
 k-point     2 :      -0.3333    0.3333   -0.3333
  band No.  band energies     occupation
    351       2.2741      2.00000
    352       2.3817      2.00000
    353       2.5661      2.00000
    354       2.6665      2.00000
    355       2.7353      2.00000
    356       2.8107      2.00000
    357       5.3183      0.00000
    358       5.8562      0.00000
    359       5.9626      0.00000
    360       6.0523      0.00000
    361       6.4225      0.00000
    362       6.4857      0.00000
 k-point     3 :       0.0000    0.0000    0.0000
  band No.  band energies     occupation
    351       2.2761      2.00000
    352       2.3837      2.00000
    353       2.5782      2.00000
    354       2.6728      2.00000
    355       2.7361      2.00000
    356       2.7952      2.00000
    357       5.0571      0.00000
    358       5.8960      0.00000
    359       6.1088      0.00000
    360       6.2208      0.00000
    361       6.3117      0.00000
    362       6.5484      0.00000
```

Pattern 1, reversed: 12 cycles, energy −722.3042 eV, root mean square force 0.364 eV/Å.

```
 k-point     2 :      -0.3333    0.3333   -0.3333
  band No.  band energies     occupation
    351       2.4403      2.00000
    352       2.4898      2.00000
    353       2.5455      2.00000
    354       2.5983      2.00000
    355       2.7797      2.00000
    356       2.9718      2.00000
    357       5.3105      0.00000
    358       5.8932      0.00000
    359       6.0721      0.00000
    360       6.1444      0.00000
    361       6.5122      0.00000
    362       6.5814      0.00000
 k-point     3 :       0.0000    0.0000    0.0000
  band No.  band energies     occupation
    351       2.4460      2.00000
    352       2.5032      2.00000
    353       2.5464      2.00000
    354       2.6024      2.00000
    355       2.7721      2.00000
    356       2.9751      2.00000
    357       5.0248      0.00000
    358       5.9636      0.00000
    359       6.2443      0.00000
    360       6.3453      0.00000
    361       6.4248      0.00000
    362       6.5977      0.00000
```

Pattern 2, forward: 13 cycles, energy −722.0336 eV, root mean square force 0.388 eV/Å.

```
 k-point     2 :      -0.3333    0.3333   -0.3333
  band No.  band energies     occupation
    351       2.4301      2.00000
    352       2.4652      2.00000
    353       2.5022      2.00000
    354       2.6306      2.00000
    355       2.6993      2.00000
    356       2.7841      2.00000
    357       5.2184      0.00000
    358       5.7859      0.00000
    359       6.0121      0.00000
    360       6.1407      0.00000
    361       6.3411      0.00000
    362       6.4748      0.00000
 k-point     3 :       0.0000    0.0000    0.0000
  band No.  band energies     occupation
    351       2.4341      2.00000
    352       2.4572      2.00000
    353       2.5102      2.00000
    354       2.6424      2.00000
    355       2.6999      2.00000
    356       2.7730      2.00000
    357       4.9731      0.00000
    358       5.7872      0.00000
    359       6.1326      0.00000
    360       6.2090      0.00000
    361       6.4164      0.00000
    362       6.5239      0.00000
```

Pattern 2, reversed: 12 cycles, energy −721.1286 eV, root mean square force 0.515 eV/Å.

```
 k-point     2 :      -0.3333    0.3333   -0.3333
  band No.  band energies     occupation
    351       2.3856      2.00000
    352       2.4840      2.00000
    353       2.5994      2.00000
    354       2.6635      2.00000
    355       2.6901      2.00000
    356       2.7650      2.00000
    357       5.2731      0.00000
    358       5.8062      0.00000
    359       6.0315      0.00000
    360       6.0854      0.00000
    361       6.4119      0.00000
    362       6.6119      0.00000
 k-point     3 :       0.0000    0.0000    0.0000
  band No.  band energies     occupation
    351       2.3827      2.00000
    352       2.4863      2.00000
    353       2.6206      2.00000
    354       2.6518      2.00000
    355       2.6945      2.00000
    356       2.7517      2.00000
    357       5.0159      0.00000
    358       5.8965      0.00000
    359       6.1321      0.00000
    360       6.2847      0.00000
    361       6.3361      0.00000
    362       6.6339      0.00000
```

Pattern 3, forward: 13 cycles, energy −722.1202 eV, root mean square force 0.381 eV/Å.

```
 k-point     2 :      -0.3333    0.3333   -0.3333
  band No.  band energies     occupation
    351       2.3558      2.00000
    352       2.3810      2.00000
    353       2.4106      2.00000
    354       2.5791      2.00000
    355       2.6201      2.00000
    356       2.6874      2.00000
    357       5.2647      0.00000
    358       5.7567      0.00000
    359       6.0015      0.00000
    360       6.0873      0.00000
    361       6.3776      0.00000
    362       6.5397      0.00000
 k-point     3 :       0.0000    0.0000    0.0000
  band No.  band energies     occupation
    351       2.3630      2.00000
    352       2.3906      2.00000
    353       2.4138      2.00000
    354       2.5913      2.00000
    355       2.6329      2.00000
    356       2.6551      2.00000
    357       5.0084      0.00000
    358       5.8052      0.00000
    359       6.1341      0.00000
    360       6.2588      0.00000
    361       6.3062      0.00000
    362       6.4997      0.00000
```

Pattern 3, reversed: 13 cycles, energy −722.4731 eV, root mean square force 0.322 eV/Å.

```
 k-point     2 :      -0.3333    0.3333   -0.3333
  band No.  band energies     occupation
    351       2.3842      2.00000
    352       2.4936      2.00000
    353       2.5253      2.00000
    354       2.5478      2.00000
    355       2.6095      2.00000
    356       2.7607      2.00000
    357       5.3414      0.00000
    358       5.9738      0.00000
    359       6.0737      0.00000
    360       6.1780      0.00000
    361       6.4175      0.00000
    362       6.5310      0.00000
 k-point     3 :       0.0000    0.0000    0.0000
  band No.  band energies     occupation
    351       2.3786      2.00000
    352       2.4875      2.00000
    353       2.5129      2.00000
    354       2.5810      2.00000
    355       2.6059      2.00000
    356       2.7549      2.00000
    357       5.0682      0.00000
    358       6.0386      0.00000
    359       6.2454      0.00000
    360       6.3050      0.00000
    361       6.3987      0.00000
    362       6.5661      0.00000
```

| Pattern | Separation, forward (eV) | Reversed (eV) | Their mean (eV) | Less that at rest (meV) | Valence edge's shift (meV) | Conduction edge's shift (meV) |
| --- | --- | --- | --- | --- | --- | --- |
| 1 | 2.2464 | 2.0530 | 2.1497 | −178.6 | +119.4 | −59.2 |
| 2 | 2.1890 | 2.2509 | 2.2199 | −108.4 | +2.7 | −105.7 |
| 3 | 2.3210 | 2.3075 | 2.3143 | −14.0 | −47.8 | −61.9 |

The mean shift of the gap is −100.3 meV, with a standard error of 47.7 meV over the 3 patterns.

### The small supercell, of 48 atoms

At rest its 356 electrons fill 178 bands. VASP's settings, its cycles and its levels round the gap were:

```
ENCUT = 500
EDIFF = 1.44e-05
NBANDS = 222
ISMEAR = 0
SIGMA = 0.02
METAGGA = R2SCAN
LUSE_VDW = True
BPARAM = 11.95
CPARAM = 0.0093
ISYM = -1
```

```
       N       E                     dE             d eps       ncg     rms          rms(c)
DAV:   1    -0.363421858066E+03   -0.36342E+03   -0.10185E+01  1710   0.127E+01    0.673E+00
DAV:   2    -0.363249425327E+03    0.17243E+00   -0.32727E+00  1905   0.123E+01    0.420E+00
DAV:   3    -0.363221735603E+03    0.27690E-01   -0.56743E-01  2175   0.413E+00    0.219E+00
DAV:   4    -0.363211372452E+03    0.10363E-01   -0.61347E-02  2100   0.123E+00    0.739E-01
DAV:   5    -0.363211529054E+03   -0.15660E-03   -0.46342E-02  1920   0.981E-01    0.370E-01
DAV:   6    -0.363210213995E+03    0.13151E-02   -0.43041E-03  1815   0.425E-01    0.265E-01
DAV:   7    -0.363209315598E+03    0.89840E-03   -0.25574E-03  1935   0.163E-01    0.115E-01
DAV:   8    -0.363208815784E+03    0.49981E-03   -0.90154E-04  1935   0.179E-01    0.603E-02
DAV:   9    -0.363208722417E+03    0.93367E-04   -0.14507E-04  1560   0.881E-02    0.488E-02
DAV:  10    -0.363208639702E+03    0.82715E-04   -0.85477E-05  1605   0.551E-02    0.295E-02
DAV:  11    -0.363208622549E+03    0.17153E-04   -0.15094E-04  2025   0.555E-02    0.122E-02
DAV:  12    -0.363208636085E+03   -0.13536E-04   -0.49609E-05  1230   0.230E-02
   1 F= -.36320864E+03 E0= -.36320864E+03  d E =-.129772E-14
```

```
 k-point     2 :       0.0000    0.3333    0.0000
  band No.  band energies     occupation
    173       2.1223      2.00000
    174       2.2781      2.00000
    175       2.3282      2.00000
    176       2.4363      2.00000
    177       2.6049      2.00000
    178       2.7714      2.00000
    179       5.3688      0.00000
    180       6.1653      0.00000
    181       6.5951      0.00000
    182       6.8772      0.00000
    183       7.1622      0.00000
    184       7.3261      0.00000
 k-point     3 :       0.0000    0.0000    0.0000
  band No.  band energies     occupation
    173       2.1203      2.00000
    174       2.2991      2.00000
    175       2.3271      2.00000
    176       2.4391      2.00000
    177       2.6492      2.00000
    178       2.7387      2.00000
    179       5.1002      0.00000
    180       6.3950      0.00000
    181       6.6671      0.00000
    182       6.9608      0.00000
    183       7.0887      0.00000
    184       7.3394      0.00000
```

In the supercell's zone the valence edge lies at (0, 0.333, 0), and the conduction edge at Γ. The gap at rest is 5.1002 − 2.7714 = 2.3288 eV, the energy is −363.2086 eV, and the root mean square force 0.010 eV/Å.

Vibrations mix levels that are closer than a phonon's energy, which here reaches 41 meV. So each edge is followed as the mean of a group of levels, cut off at the widest spacing that starts within 41 meV of the edge and ends beyond 35 meV. That is one level for the valence edge, at 2.7714 eV, and one level for the conduction edge, at 5.1002 eV. Their separation at rest is 2.3288 eV, and its change is taken as the gap's shift.

#### Small supercell at 300 K

Pattern 1, forward: 12 cycles, energy −360.8622 eV, root mean square force 0.422 eV/Å.

```
 k-point     2 :       0.0000    0.3333    0.0000
  band No.  band energies     occupation
    173       2.1323      2.00000
    174       2.1866      2.00000
    175       2.2645      2.00000
    176       2.4943      2.00000
    177       2.5674      2.00000
    178       2.7693      2.00000
    179       5.3088      0.00000
    180       6.2498      0.00000
    181       6.3784      0.00000
    182       6.8628      0.00000
    183       7.1472      0.00000
    184       7.4668      0.00000
 k-point     3 :       0.0000    0.0000    0.0000
  band No.  band energies     occupation
    173       2.1136      2.00000
    174       2.1912      2.00000
    175       2.2664      2.00000
    176       2.4870      2.00000
    177       2.5993      2.00000
    178       2.7466      2.00000
    179       5.0739      0.00000
    180       6.3702      0.00000
    181       6.4528      0.00000
    182       6.9948      0.00000
    183       7.0788      0.00000
    184       7.5156      0.00000
```

Pattern 1, reversed: 12 cycles, energy −361.2628 eV, root mean square force 0.332 eV/Å.

```
 k-point     2 :       0.0000    0.3333    0.0000
  band No.  band energies     occupation
    173       2.1001      2.00000
    174       2.1401      2.00000
    175       2.2930      2.00000
    176       2.3716      2.00000
    177       2.4743      2.00000
    178       2.6564      2.00000
    179       5.3386      0.00000
    180       6.1073      0.00000
    181       6.5381      0.00000
    182       6.8050      0.00000
    183       6.9954      0.00000
    184       7.2323      0.00000
 k-point     3 :       0.0000    0.0000    0.0000
  band No.  band energies     occupation
    173       2.0953      2.00000
    174       2.1279      2.00000
    175       2.3262      2.00000
    176       2.3603      2.00000
    177       2.5250      2.00000
    178       2.6265      2.00000
    179       5.0670      0.00000
    180       6.3195      0.00000
    181       6.6447      0.00000
    182       6.7394      0.00000
    183       7.0685      0.00000
    184       7.1538      0.00000
```

Pattern 2, forward: 12 cycles, energy −361.0531 eV, root mean square force 0.367 eV/Å.

```
 k-point     2 :       0.0000    0.3333    0.0000
  band No.  band energies     occupation
    173       2.2161      2.00000
    174       2.2384      2.00000
    175       2.3381      2.00000
    176       2.4648      2.00000
    177       2.5380      2.00000
    178       2.8114      2.00000
    179       4.9617      0.00000
    180       5.8214      0.00000
    181       6.2402      0.00000
    182       6.7544      0.00000
    183       7.0960      0.00000
    184       7.2488      0.00000
 k-point     3 :       0.0000    0.0000    0.0000
  band No.  band energies     occupation
    173       2.2234      2.00000
    174       2.2441      2.00000
    175       2.3431      2.00000
    176       2.4386      2.00000
    177       2.5725      2.00000
    178       2.8087      2.00000
    179       4.7617      0.00000
    180       5.9373      0.00000
    181       6.3398      0.00000
    182       6.6833      0.00000
    183       7.0843      0.00000
    184       7.2651      0.00000
```

Pattern 2, reversed: 12 cycles, energy −360.9880 eV, root mean square force 0.384 eV/Å.

```
 k-point     2 :       0.0000    0.3333    0.0000
  band No.  band energies     occupation
    173       2.1991      2.00000
    174       2.2887      2.00000
    175       2.3231      2.00000
    176       2.4062      2.00000
    177       2.5399      2.00000
    178       2.7118      2.00000
    179       5.3565      0.00000
    180       6.1624      0.00000
    181       6.5009      0.00000
    182       6.8100      0.00000
    183       6.9666      0.00000
    184       7.2239      0.00000
 k-point     3 :       0.0000    0.0000    0.0000
  band No.  band energies     occupation
    173       2.2053      2.00000
    174       2.2746      2.00000
    175       2.3450      2.00000
    176       2.4111      2.00000
    177       2.5753      2.00000
    178       2.6839      2.00000
    179       5.0576      0.00000
    180       6.3726      0.00000
    181       6.6648      0.00000
    182       6.8156      0.00000
    183       6.9656      0.00000
    184       7.1210      0.00000
```

| Pattern | Separation, forward (eV) | Reversed (eV) | Their mean (eV) | Less that at rest (meV) | Valence edge's shift (meV) | Conduction edge's shift (meV) |
| --- | --- | --- | --- | --- | --- | --- |
| 1 | 2.3046 | 2.4106 | 2.3576 | +28.8 | −58.5 | −29.7 |
| 2 | 1.9503 | 2.3458 | 2.1481 | −180.8 | −9.8 | −190.6 |

The mean shift of the gap is −76.0 meV, with a standard error of 104.8 meV over the 2 patterns.

### Wider groups of levels

Displacements also make the edge's levels repel those a little further out. That narrows the gap in the real crystal too, but a supercell holds only a few of those levels, and one that happens to lie close can push far too hard. In a flat band the outermost level is also just that of the site which the displacements favour most. The mean of a wider group, cut off at the widest spacing between 0.15 and 0.35 eV from the edge, has none of these effects among its own levels, real or not, though it keeps those with deeper ones, and may take in other bands that move differently. Its difference from the edge's own shift is counted as an error. In the main supercell the wide groups have 4 and 1 of the valence and conduction levels, whose means lie 2.4215 eV apart at rest. In the small supercell the wide groups have 2 and 1 of the valence and conduction levels, whose means lie 2.4120 eV apart at rest.

| Supercell | T (K) | Pattern | Separation, forward (eV) | Reversed (eV) | Their mean less that at rest (meV) |
| --- | --- | --- | --- | --- | --- |
| Main | 0 | 1 | 2.4012 | 2.3696 | −36.2 |
| Main | 0 | 2 | 2.3975 | 2.3885 | −28.6 |
| Main | 0 | 3 | 2.4060 | 2.4304 | −3.4 |
| Main | 150 | 1 | 2.3881 | 2.3332 | −60.9 |
| Main | 150 | 2 | 2.3770 | 2.3637 | −51.2 |
| Main | 150 | 3 | 2.4187 | 2.4445 | +10.1 |
| Main | 300 | 1 | 2.3624 | 2.3010 | −89.8 |
| Main | 300 | 2 | 2.3190 | 2.3364 | −93.8 |
| Main | 300 | 3 | 2.4341 | 2.4574 | +24.2 |
| Small | 300 | 1 | 2.4055 | 2.5017 | +41.5 |
| Small | 300 | 2 | 2.0870 | 2.4318 | −152.7 |

### The amplitudes against DFT's forces

The displaced supercells also test the amplitudes. DFT's forces F do the work W = −F·u against the displacements u, which for harmonic motion is twice the energy E above rest. So 2E − W/2 is the quadratic part of DFT's energy, which should equal the potential's harmonic energy, and W/2 − E is the quartic part.

| T (K) | Pattern | Potential's harmonic energy (eV) | E, mean of the pair (eV) | W, mean of the pair (eV) | Quadratic part (eV) | Quartic part (eV) |
| --- | --- | --- | --- | --- | --- | --- |
| 0 | 1 | 1.399 | 1.418 | 2.914 | 1.380 | 0.039 |
| 0 | 2 | 1.399 | 1.465 | 3.070 | 1.396 | 0.070 |
| 0 | 3 | 1.399 | 1.412 | 2.885 | 1.382 | 0.030 |
| 150 | 1 | 2.238 | 2.317 | 4.850 | 2.209 | 0.108 |
| 150 | 2 | 2.238 | 2.514 | 5.631 | 2.213 | 0.301 |
| 150 | 3 | 2.238 | 2.300 | 4.791 | 2.204 | 0.096 |
| 300 | 1 | 3.892 | 4.185 | 9.077 | 3.832 | 0.353 |
| 300 | 2 | 3.892 | 4.881 | 12.093 | 3.715 | 1.166 |
| 300 | 3 | 3.892 | 4.165 | 9.053 | 3.804 | 0.361 |

The mean work over twice the potential's mean harmonic energy is r = 1.057 at 0 K, r = 1.138 at 150 K and r = 1.294 at 300 K. A ratio above 1, from either part, means that DFT's own amplitudes would be smaller. Their squares, and with them the shift, go as 1/√r at 0 K and nearer to 1/r when warm.

### Along molecular dynamics at 300 K

Harmonic displacements can strain bonds that real motion would keep, both because they run in straight lines and because the potential's modes are laid on DFT's positions, which aren't quite its own. As a check, the main supercell was also run by classical Langevin dynamics in PET-MAD at the static lattice, in steps of 3 fs. Its 11.4 ps took 704 s of wall time on 16 virtual x86-64 CPUs (Intel(R) Xeon(R) Processor), loading included. Every atom was given a mass of 30 u, which leaves classical averages over positions unchanged. This has the potential's full anharmonicity, and no zero-point motion. The shifts are measured from the potential's own structure at rest, which cancels part of its error in the structure. In DFT that structure lies +0.018 eV from the one used above, with a root mean square force of 0.022 eV/Å, and its levels were:

```
 k-point     2 :      -0.3333    0.3333   -0.3333
  band No.  band energies     occupation
    351       2.4159      2.00000
    352       2.4583      2.00000
    353       2.5937      2.00000
    354       2.6043      2.00000
    355       2.7275      2.00000
    356       2.7738      2.00000
    357       5.3430      0.00000
    358       5.8884      0.00000
    359       6.1004      0.00000
    360       6.1420      0.00000
    361       6.5409      0.00000
    362       6.5673      0.00000
 k-point     3 :       0.0000    0.0000    0.0000
  band No.  band energies     occupation
    351       2.4169      2.00000
    352       2.4531      2.00000
    353       2.5891      2.00000
    354       2.6450      2.00000
    355       2.7335      2.00000
    356       2.7380      2.00000
    357       5.0819      0.00000
    358       5.9388      0.00000
    359       6.2247      0.00000
    360       6.3522      0.00000
    361       6.3960      0.00000
    362       6.6213      0.00000
```

Its gap is 2.3081 eV, −20.2 meV from that of DFT's structure. As above, the valence edge is the mean of 1 and the conduction edge of 1 of its levels, and their separation is 5.0819 − 2.7738 = 2.3081 eV.

Snapshot 1, at 3 ps:

```
 k-point     2 :      -0.3333    0.3333   -0.3333
  band No.  band energies     occupation
    351       2.3640      2.00000
    352       2.4942      2.00000
    353       2.5650      2.00000
    354       2.6469      2.00000
    355       2.7372      2.00000
    356       2.8969      2.00000
    357       5.3295      0.00000
    358       5.8571      0.00000
    359       6.1428      0.00000
    360       6.1964      0.00000
    361       6.4289      0.00000
    362       6.5461      0.00000
 k-point     3 :       0.0000    0.0000    0.0000
  band No.  band energies     occupation
    351       2.3612      2.00000
    352       2.5162      2.00000
    353       2.5531      2.00000
    354       2.6413      2.00000
    355       2.7577      2.00000
    356       2.8823      2.00000
    357       5.0744      0.00000
    358       5.9092      0.00000
    359       6.2273      0.00000
    360       6.3944      0.00000
    361       6.4425      0.00000
    362       6.5395      0.00000
```

Snapshot 2, at 4.2 ps:

```
 k-point     2 :      -0.3333    0.3333   -0.3333
  band No.  band energies     occupation
    351       2.2907      2.00000
    352       2.3202      2.00000
    353       2.4823      2.00000
    354       2.5351      2.00000
    355       2.6168      2.00000
    356       2.6751      2.00000
    357       5.2820      0.00000
    358       5.8667      0.00000
    359       5.9468      0.00000
    360       6.1144      0.00000
    361       6.3628      0.00000
    362       6.4239      0.00000
 k-point     3 :       0.0000    0.0000    0.0000
  band No.  band energies     occupation
    351       2.2890      2.00000
    352       2.3223      2.00000
    353       2.4742      2.00000
    354       2.5732      2.00000
    355       2.6171      2.00000
    356       2.6508      2.00000
    357       5.0144      0.00000
    358       5.9383      0.00000
    359       6.0698      0.00000
    360       6.1793      0.00000
    361       6.3898      0.00000
    362       6.5230      0.00000
```

Snapshot 3, at 5.4 ps:

```
 k-point     2 :      -0.3333    0.3333   -0.3333
  band No.  band energies     occupation
    351       2.3067      2.00000
    352       2.4923      2.00000
    353       2.5344      2.00000
    354       2.6145      2.00000
    355       2.6815      2.00000
    356       2.7558      2.00000
    357       5.1971      0.00000
    358       5.7243      0.00000
    359       5.8599      0.00000
    360       5.9089      0.00000
    361       6.3084      0.00000
    362       6.3652      0.00000
 k-point     3 :       0.0000    0.0000    0.0000
  band No.  band energies     occupation
    351       2.3065      2.00000
    352       2.4996      2.00000
    353       2.5260      2.00000
    354       2.6445      2.00000
    355       2.6842      2.00000
    356       2.7322      2.00000
    357       4.9358      0.00000
    358       5.8136      0.00000
    359       5.9291      0.00000
    360       6.0459      0.00000
    361       6.2362      0.00000
    362       6.4070      0.00000
```

Snapshot 4, at 6.6 ps:

```
 k-point     2 :      -0.3333    0.3333   -0.3333
  band No.  band energies     occupation
    351       2.3757      2.00000
    352       2.3974      2.00000
    353       2.5540      2.00000
    354       2.5786      2.00000
    355       2.6797      2.00000
    356       2.8075      2.00000
    357       5.3321      0.00000
    358       5.8929      0.00000
    359       6.1162      0.00000
    360       6.2673      0.00000
    361       6.6444      0.00000
    362       6.7161      0.00000
 k-point     3 :       0.0000    0.0000    0.0000
  band No.  band energies     occupation
    351       2.3770      2.00000
    352       2.4072      2.00000
    353       2.5481      2.00000
    354       2.6021      2.00000
    355       2.6725      2.00000
    356       2.7992      2.00000
    357       5.0798      0.00000
    358       5.9331      0.00000
    359       6.2640      0.00000
    360       6.4426      0.00000
    361       6.4915      0.00000
    362       6.7622      0.00000
```

Snapshot 5, at 7.8 ps:

```
 k-point     2 :      -0.3333    0.3333   -0.3333
  band No.  band energies     occupation
    351       2.3965      2.00000
    352       2.4389      2.00000
    353       2.5417      2.00000
    354       2.7215      2.00000
    355       2.7626      2.00000
    356       2.8145      2.00000
    357       5.2656      0.00000
    358       5.7781      0.00000
    359       6.1057      0.00000
    360       6.2270      0.00000
    361       6.4383      0.00000
    362       6.6460      0.00000
 k-point     3 :       0.0000    0.0000    0.0000
  band No.  band energies     occupation
    351       2.4003      2.00000
    352       2.4360      2.00000
    353       2.5361      2.00000
    354       2.7373      2.00000
    355       2.7716      2.00000
    356       2.7977      2.00000
    357       5.0256      0.00000
    358       5.8312      0.00000
    359       6.2416      0.00000
    360       6.3445      0.00000
    361       6.4168      0.00000
    362       6.6350      0.00000
```

Snapshot 6, at 9 ps:

```
 k-point     2 :      -0.3333    0.3333   -0.3333
  band No.  band energies     occupation
    351       2.3416      2.00000
    352       2.3925      2.00000
    353       2.5098      2.00000
    354       2.6295      2.00000
    355       2.6725      2.00000
    356       2.7198      2.00000
    357       5.1946      0.00000
    358       5.6354      0.00000
    359       5.9882      0.00000
    360       6.1817      0.00000
    361       6.2394      0.00000
    362       6.5356      0.00000
 k-point     3 :       0.0000    0.0000    0.0000
  band No.  band energies     occupation
    351       2.3460      2.00000
    352       2.3934      2.00000
    353       2.5163      2.00000
    354       2.6221      2.00000
    355       2.6737      2.00000
    356       2.7186      2.00000
    357       4.9631      0.00000
    358       5.6622      0.00000
    359       6.1471      0.00000
    360       6.2264      0.00000
    361       6.3285      0.00000
    362       6.4249      0.00000
```

Snapshot 7, at 10.2 ps:

```
 k-point     2 :      -0.3333    0.3333   -0.3333
  band No.  band energies     occupation
    351       2.4069      2.00000
    352       2.4465      2.00000
    353       2.5051      2.00000
    354       2.6736      2.00000
    355       2.7182      2.00000
    356       2.7782      2.00000
    357       5.2877      0.00000
    358       5.8542      0.00000
    359       5.9756      0.00000
    360       6.1614      0.00000
    361       6.3704      0.00000
    362       6.5922      0.00000
 k-point     3 :       0.0000    0.0000    0.0000
  band No.  band energies     occupation
    351       2.4088      2.00000
    352       2.4576      2.00000
    353       2.5029      2.00000
    354       2.6881      2.00000
    355       2.7136      2.00000
    356       2.7670      2.00000
    357       5.0157      0.00000
    358       5.9717      0.00000
    359       6.0589      0.00000
    360       6.3159      0.00000
    361       6.4789      0.00000
    362       6.5424      0.00000
```

Snapshot 8, at 11.4 ps:

```
 k-point     2 :      -0.3333    0.3333   -0.3333
  band No.  band energies     occupation
    351       2.3039      2.00000
    352       2.3946      2.00000
    353       2.4836      2.00000
    354       2.5853      2.00000
    355       2.6757      2.00000
    356       2.7684      2.00000
    357       5.3079      0.00000
    358       5.8787      0.00000
    359       6.0550      0.00000
    360       6.1968      0.00000
    361       6.4854      0.00000
    362       6.6240      0.00000
 k-point     3 :       0.0000    0.0000    0.0000
  band No.  band energies     occupation
    351       2.3157      2.00000
    352       2.3974      2.00000
    353       2.4787      2.00000
    354       2.6151      2.00000
    355       2.6776      2.00000
    356       2.7397      2.00000
    357       5.0606      0.00000
    358       5.9159      0.00000
    359       6.2204      0.00000
    360       6.2925      0.00000
    361       6.4349      0.00000
    362       6.6438      0.00000
```

| Snapshot | Potential's energy above rest (eV) | DFT's (eV) | Valence edge (eV) | Conduction edge (eV) | Shift of their separation (meV) | The same by the wide groups (meV) |
| --- | --- | --- | --- | --- | --- | --- |
| 1 | 3.292 | 3.337 | 2.8969 | 5.0744 | −130.6 | −44.2 |
| 2 | 3.824 | 3.806 | 2.6751 | 5.0144 | +31.2 | +30.0 |
| 3 | 3.710 | 3.707 | 2.7558 | 4.9358 | −128.1 | −117.8 |
| 4 | 3.400 | 3.426 | 2.8075 | 5.0798 | −35.8 | +17.8 |
| 5 | 3.519 | 3.537 | 2.8145 | 5.0256 | −97.0 | −91.6 |
| 6 | 3.825 | 3.810 | 2.7198 | 4.9631 | −64.8 | −76.9 |
| 7 | 4.153 | 4.090 | 2.7782 | 5.0157 | −70.6 | −60.2 |
| 8 | 3.709 | 3.717 | 2.7684 | 5.0606 | −15.9 | +25.3 |

The mean shift is −64.0 meV, with a standard error of 19.8 meV over the 8 snapshots. The wide groups, of 4 and 1 levels, give −39.7 meV, and that difference, the standard error and the difference between the two gaps at rest make an error bar of 37.2 meV in quadrature. DFT's mean energy above rest is 1.00 times the potential's. In the snapshots the root mean square displacements along one axis are 18.3 pm for Li, 13.5 pm for Na, 13.5 pm for Cl, 26.3 pm for Cu and 15.3 pm for Ag, and the farthest that any atom lies from its site is 1.17 Å.

### Polar waves longer than the supercell

A periodic supercell holds no wave longer than itself, and so misses the long-range field of those longitudinal optical phonons, which binds a free electron and a free hole. That part is added by Fröhlich's model, to lowest order, over a sphere of wave vectors with the volume of the supercell's zone. Its radius is q = (6π²/1929)^(1/3) = 0.3131 Å⁻¹. A phonon of energy ħω and strength s moves an edge of mass m into the gap by s (e²k/π) [(n + 1) arctan(q/k) + (n/2) ln|(q − k)/(q + k)|], where k = √(2mω/ħ), n is its Bose occupation and e² = 14.400 eV Å. The second term, for absorption, works against the first, so this part need not grow on warming. Its singularity at q = k is rounded off over a tenth of k.

The phonons and strengths are the poles of the inverse of the direction-averaged permittivity, from this structure's Born charges, modes at Γ and electronic permittivity, ε∞ = 2.916. Those three are taken from the calculation of the permittivity and Born charges, by perturbation theory and finite displacements. The strengths add up to 0.2435, which is 1/ε∞ less the inverse of the static permittivity. The bands' curvatures are second differences of VASP's r²SCAN levels in the relaxed structure, at each edge and 0.05 Å⁻¹ to either side of it:

| Inverse mass (1/mₑ) | Along x | Along y | Along z |
| --- | --- | --- | --- |
| Holes | 0.194 | 0.121 | 0.168 |
| Electrons | 2.152 | 1.911 | 1.942 |

The masses are the inverses of these. The formula is averaged over 400 directions d, along each of which the inverse mass is the sum of d²/m over x, y and z.

| Phonon (meV) | Strength s | Hole at 0 K (meV) | Electron at 0 K (meV) | Hole at 150 K (meV) | Electron at 150 K (meV) | Hole at 300 K (meV) | Electron at 300 K (meV) |
| --- | --- | --- | --- | --- | --- | --- | --- |
| 3.97 | 0.0043 | 2.1 | 0.7 | 6.7 | 2.4 | 12.2 | 4.5 |
| 4.55 | 0.0008 | 0.4 | 0.1 | 1.2 | 0.5 | 2.2 | 0.8 |
| 5.01 | 0.0027 | 1.4 | 0.5 | 3.8 | 1.4 | 6.6 | 2.5 |
| 5.54 | 0.0037 | 2.1 | 0.7 | 5.0 | 1.9 | 8.6 | 3.4 |
| 5.69 | 0.0034 | 1.9 | 0.6 | 4.5 | 1.7 | 7.7 | 3.0 |
| 5.87 | 0.0020 | 1.2 | 0.4 | 2.7 | 1.0 | 4.5 | 1.8 |
| 5.99 | 0.0007 | 0.4 | 0.1 | 0.9 | 0.4 | 1.6 | 0.6 |
| 6.33 | 0.0043 | 2.5 | 0.8 | 5.4 | 2.1 | 9.2 | 3.7 |
| 6.70 | 0.0007 | 0.4 | 0.1 | 0.8 | 0.3 | 1.4 | 0.6 |
| 6.92 | 0.0008 | 0.5 | 0.2 | 1.0 | 0.4 | 1.6 | 0.7 |
| 7.11 | 0.0052 | 3.2 | 1.1 | 6.3 | 2.4 | 10.3 | 4.2 |
| 7.65 | 0.0003 | 0.2 | 0.1 | 0.4 | 0.1 | 0.6 | 0.3 |
| 7.80 | 0.0005 | 0.3 | 0.1 | 0.6 | 0.2 | 1.0 | 0.4 |
| 7.98 | 0.0008 | 0.5 | 0.2 | 1.0 | 0.4 | 1.6 | 0.7 |
| 8.07 | 0.0008 | 0.5 | 0.2 | 0.9 | 0.3 | 1.4 | 0.6 |
| 8.21 | 0.0002 | 0.1 | 0.0 | 0.2 | 0.1 | 0.3 | 0.1 |
| 8.52 | 0.0020 | 1.3 | 0.5 | 2.3 | 0.9 | 3.6 | 1.5 |
| 9.19 | 0.0007 | 0.5 | 0.2 | 0.8 | 0.3 | 1.2 | 0.5 |
| 9.30 | 0.0010 | 0.7 | 0.2 | 1.1 | 0.4 | 1.7 | 0.7 |
| 9.56 | 0.0007 | 0.5 | 0.2 | 0.7 | 0.3 | 1.1 | 0.5 |
| 9.83 | 0.0014 | 1.0 | 0.3 | 1.6 | 0.6 | 2.4 | 1.0 |
| 10.04 | 0.0004 | 0.3 | 0.1 | 0.4 | 0.2 | 0.7 | 0.3 |
| 10.50 | 0.0002 | 0.1 | 0.0 | 0.2 | 0.1 | 0.3 | 0.1 |
| 10.70 | 0.0006 | 0.4 | 0.2 | 0.6 | 0.3 | 1.0 | 0.4 |
| 11.26 | 0.0005 | 0.4 | 0.1 | 0.5 | 0.2 | 0.7 | 0.3 |
| 11.53 | 0.0004 | 0.3 | 0.1 | 0.5 | 0.2 | 0.7 | 0.3 |
| 11.67 | 0.0003 | 0.2 | 0.1 | 0.3 | 0.1 | 0.5 | 0.2 |
| 11.92 | 0.0003 | 0.2 | 0.1 | 0.3 | 0.1 | 0.5 | 0.2 |
| 11.97 | 0.0011 | 0.8 | 0.3 | 1.1 | 0.5 | 1.6 | 0.7 |
| 12.17 | 0.0012 | 0.9 | 0.3 | 1.3 | 0.5 | 1.8 | 0.8 |
| 12.64 | 0.0003 | 0.3 | 0.1 | 0.4 | 0.1 | 0.5 | 0.2 |
| 13.04 | 0.0009 | 0.7 | 0.2 | 0.9 | 0.4 | 1.2 | 0.6 |
| 13.21 | 0.0008 | 0.6 | 0.2 | 0.7 | 0.3 | 1.0 | 0.5 |
| 13.28 | 0.0002 | 0.2 | 0.1 | 0.2 | 0.1 | 0.3 | 0.2 |
| 13.77 | 0.0011 | 0.9 | 0.3 | 1.1 | 0.5 | 1.6 | 0.7 |
| 13.94 | 0.0003 | 0.3 | 0.1 | 0.3 | 0.1 | 0.5 | 0.2 |
| 14.19 | 0.0001 | 0.1 | 0.0 | 0.1 | 0.0 | 0.2 | 0.1 |
| 14.27 | 0.0010 | 0.8 | 0.3 | 1.0 | 0.4 | 1.3 | 0.6 |
| 14.46 | 0.0004 | 0.3 | 0.1 | 0.4 | 0.2 | 0.5 | 0.2 |
| 14.62 | 0.0014 | 1.1 | 0.4 | 1.4 | 0.6 | 1.9 | 0.9 |
| 15.09 | 0.0005 | 0.4 | 0.1 | 0.5 | 0.2 | 0.6 | 0.3 |
| 15.26 | 0.0002 | 0.1 | 0.0 | 0.2 | 0.1 | 0.2 | 0.1 |
| 15.51 | 0.0001 | 0.1 | 0.0 | 0.1 | 0.1 | 0.2 | 0.1 |
| 15.62 | 0.0005 | 0.4 | 0.1 | 0.4 | 0.2 | 0.6 | 0.3 |
| 15.91 | 0.0009 | 0.7 | 0.3 | 0.8 | 0.4 | 1.1 | 0.5 |
| 16.05 | 0.0001 | 0.1 | 0.0 | 0.1 | 0.1 | 0.2 | 0.1 |
| 16.37 | 0.0006 | 0.5 | 0.2 | 0.6 | 0.3 | 0.8 | 0.4 |
| 16.61 | 0.0001 | 0.1 | 0.0 | 0.1 | 0.0 | 0.1 | 0.1 |
| 16.76 | 0.0012 | 1.0 | 0.4 | 1.1 | 0.5 | 1.4 | 0.7 |
| 17.04 | 0.0010 | 0.8 | 0.3 | 0.9 | 0.4 | 1.2 | 0.6 |
| 17.21 | 0.0003 | 0.3 | 0.1 | 0.3 | 0.1 | 0.4 | 0.2 |
| 17.55 | 0.0010 | 0.8 | 0.3 | 0.9 | 0.4 | 1.2 | 0.6 |
| 17.62 | 0.0001 | 0.1 | 0.0 | 0.1 | 0.1 | 0.2 | 0.1 |
| 17.79 | 0.0001 | 0.1 | 0.0 | 0.1 | 0.1 | 0.2 | 0.1 |
| 17.89 | 0.0003 | 0.2 | 0.1 | 0.3 | 0.1 | 0.3 | 0.2 |
| 18.08 | 0.0013 | 1.1 | 0.4 | 1.3 | 0.5 | 1.6 | 0.8 |
| 18.37 | 0.0001 | 0.1 | 0.0 | 0.1 | 0.1 | 0.2 | 0.1 |
| 18.73 | 0.0002 | 0.2 | 0.1 | 0.2 | 0.1 | 0.3 | 0.1 |
| 19.11 | 0.0003 | 0.3 | 0.1 | 0.3 | 0.1 | 0.3 | 0.2 |
| 19.65 | 0.0008 | 0.7 | 0.3 | 0.8 | 0.3 | 0.9 | 0.5 |
| 19.85 | 0.0004 | 0.4 | 0.1 | 0.4 | 0.2 | 0.5 | 0.3 |
| 20.02 | 0.0006 | 0.6 | 0.2 | 0.6 | 0.3 | 0.7 | 0.4 |
| 20.39 | 0.0001 | 0.1 | 0.0 | 0.1 | 0.1 | 0.2 | 0.1 |
| 20.47 | 0.0006 | 0.6 | 0.2 | 0.6 | 0.3 | 0.7 | 0.4 |
| 20.65 | 0.0004 | 0.3 | 0.1 | 0.4 | 0.2 | 0.4 | 0.2 |
| 20.88 | 0.0010 | 0.8 | 0.3 | 0.9 | 0.4 | 1.1 | 0.5 |
| 21.11 | 0.0001 | 0.1 | 0.0 | 0.1 | 0.0 | 0.1 | 0.1 |
| 21.30 | 0.0004 | 0.3 | 0.1 | 0.4 | 0.2 | 0.4 | 0.2 |
| 21.76 | 0.0011 | 1.0 | 0.4 | 1.1 | 0.5 | 1.3 | 0.7 |
| 22.24 | 0.0005 | 0.5 | 0.2 | 0.5 | 0.2 | 0.6 | 0.3 |
| 22.34 | 0.0004 | 0.4 | 0.1 | 0.4 | 0.2 | 0.4 | 0.2 |
| 22.46 | 0.0025 | 2.3 | 0.9 | 2.4 | 1.0 | 2.8 | 1.4 |
| 22.55 | 0.0001 | 0.1 | 0.0 | 0.1 | 0.1 | 0.2 | 0.1 |
| 23.03 | 0.0005 | 0.4 | 0.2 | 0.4 | 0.2 | 0.5 | 0.3 |
| 23.23 | 0.0003 | 0.3 | 0.1 | 0.3 | 0.1 | 0.3 | 0.2 |
| 23.35 | 0.0015 | 1.4 | 0.5 | 1.4 | 0.6 | 1.6 | 0.8 |
| 23.69 | 0.0002 | 0.2 | 0.1 | 0.2 | 0.1 | 0.2 | 0.1 |
| 23.81 | 0.0005 | 0.5 | 0.2 | 0.5 | 0.2 | 0.5 | 0.3 |
| 24.11 | 0.0007 | 0.6 | 0.2 | 0.7 | 0.3 | 0.7 | 0.4 |
| 24.25 | 0.0004 | 0.4 | 0.1 | 0.4 | 0.2 | 0.4 | 0.2 |
| 24.39 | 0.0001 | 0.1 | 0.0 | 0.1 | 0.0 | 0.1 | 0.1 |
| 24.59 | 0.0012 | 1.1 | 0.4 | 1.2 | 0.5 | 1.3 | 0.7 |
| 24.79 | 0.0009 | 0.8 | 0.3 | 0.9 | 0.4 | 1.0 | 0.5 |
| 24.98 | 0.0002 | 0.2 | 0.1 | 0.2 | 0.1 | 0.2 | 0.1 |
| 25.17 | 0.0008 | 0.7 | 0.3 | 0.7 | 0.3 | 0.8 | 0.4 |
| 25.42 | 0.0004 | 0.3 | 0.1 | 0.4 | 0.2 | 0.4 | 0.2 |
| 25.60 | 0.0008 | 0.7 | 0.3 | 0.8 | 0.3 | 0.8 | 0.4 |
| 25.98 | 0.0015 | 1.4 | 0.6 | 1.5 | 0.6 | 1.6 | 0.9 |
| 26.18 | 0.0003 | 0.3 | 0.1 | 0.3 | 0.1 | 0.4 | 0.2 |
| 26.33 | 0.0002 | 0.2 | 0.1 | 0.2 | 0.1 | 0.2 | 0.1 |
| 26.44 | 0.0002 | 0.2 | 0.1 | 0.2 | 0.1 | 0.2 | 0.1 |
| 26.65 | 0.0018 | 1.7 | 0.7 | 1.7 | 0.7 | 1.8 | 1.0 |
| 26.73 | 0.0012 | 1.1 | 0.4 | 1.1 | 0.5 | 1.2 | 0.7 |
| 27.00 | 0.0009 | 0.9 | 0.3 | 0.9 | 0.4 | 0.9 | 0.5 |
| 27.16 | 0.0002 | 0.2 | 0.1 | 0.2 | 0.1 | 0.2 | 0.1 |
| 27.49 | 0.0002 | 0.2 | 0.1 | 0.2 | 0.1 | 0.3 | 0.1 |
| 27.79 | 0.0014 | 1.3 | 0.5 | 1.3 | 0.6 | 1.4 | 0.8 |
| 28.19 | 0.0005 | 0.5 | 0.2 | 0.5 | 0.2 | 0.5 | 0.3 |
| 28.26 | 0.0022 | 2.1 | 0.9 | 2.2 | 0.9 | 2.3 | 1.2 |
| 28.41 | 0.0005 | 0.4 | 0.2 | 0.4 | 0.2 | 0.5 | 0.3 |
| 28.81 | 0.0003 | 0.3 | 0.1 | 0.3 | 0.1 | 0.3 | 0.2 |
| 29.17 | 0.0006 | 0.6 | 0.3 | 0.6 | 0.3 | 0.7 | 0.4 |
| 29.28 | 0.0002 | 0.2 | 0.1 | 0.2 | 0.1 | 0.2 | 0.1 |
| 29.78 | 0.0033 | 3.2 | 1.3 | 3.2 | 1.4 | 3.3 | 1.8 |
| 30.10 | 0.0002 | 0.2 | 0.1 | 0.2 | 0.1 | 0.2 | 0.1 |
| 30.43 | 0.0009 | 0.8 | 0.3 | 0.8 | 0.4 | 0.9 | 0.5 |
| 30.87 | 0.0018 | 1.7 | 0.7 | 1.7 | 0.8 | 1.7 | 1.0 |
| 32.10 | 0.0267 | 26.3 | 10.8 | 26.3 | 11.7 | 26.4 | 14.6 |
| 33.21 | 0.0042 | 4.2 | 1.8 | 4.2 | 1.9 | 4.2 | 2.3 |
| 33.93 | 0.0003 | 0.3 | 0.1 | 0.3 | 0.1 | 0.2 | 0.1 |
| 34.31 | 0.0027 | 2.7 | 1.1 | 2.7 | 1.2 | 2.7 | 1.5 |
| 34.77 | 0.0121 | 12.2 | 5.1 | 12.1 | 5.4 | 11.8 | 6.6 |
| 35.54 | 0.0002 | 0.2 | 0.1 | 0.2 | 0.1 | 0.2 | 0.1 |
| 35.99 | 0.0104 | 10.5 | 4.4 | 10.4 | 4.7 | 10.1 | 5.7 |
| 37.03 | 0.0180 | 18.3 | 7.8 | 18.2 | 8.2 | 17.4 | 9.8 |
| 38.25 | 0.0127 | 13.1 | 5.6 | 13.0 | 5.8 | 12.3 | 6.9 |
| 39.15 | 0.0062 | 6.4 | 2.8 | 6.4 | 2.9 | 6.0 | 3.4 |
| 39.84 | 0.0050 | 5.2 | 2.2 | 5.1 | 2.3 | 4.8 | 2.7 |
| 41.37 | 0.0512 | 53.5 | 23.1 | 52.8 | 24.0 | 49.1 | 27.9 |
| Sum | 0.2435 | 224.5 | 91.3 | 254.7 | 110.1 | 291.5 | 147.1 |

Both edges move into the gap, so its shift is minus their sum. A band isn't parabolic over the whole sphere, so the sum is repeated with every mass halved and doubled, and the larger change is its error bar.

| T (K) | Shift of the gap (meV) | With the masses halved | Doubled | Error bar |
| --- | --- | --- | --- | --- |
| 0 | −315.9 | −251.2 | −383.9 | 68.0 |
| 150 | −364.8 | −297.6 | −423.6 | 67.2 |
| 300 | −438.6 | −381.1 | −461.5 | 57.5 |

Fröhlich's coupling constant, the sum of s e²k/2ħω averaged over directions, is 15.23 for holes and 4.30 for electrons with these masses. The carriers' calculation uses its own bands' thermally averaged masses and one effective phonon, so its constants differ.

### Thermal expansion

The supercells keep the static lattice. In the calculation of compression and biaxial strain, VASP's relaxations under pressure changed this polymorph's gap by dE/d ln V = −2.19 eV. The calculation of thermal expansion and heat capacity works to first order in the phonons' Grüneisen tensors, in the structure search's learned potential, which isn't PET-MAD. It gave the volume's expansion coefficient, in 10⁻⁶/K, as 77.1 at 100 K, 97.6 at 200 K and 102.4 at 300 K. That is joined by straight lines from zero at 0 K and integrated. This leaves out the expansion by zero-point motion, and takes the cell to swell in the shape in which it shrinks under pressure.

| T (K) | ΔV/V | Shift of the gap (meV) |
| --- | --- | --- |
| 150 | 0.00797 | −2.19 eV × 0.00797 = −17.4 |
| 300 | 0.02259 | −2.19 eV × 0.02259 = −49.4 |

### Error bars and the sum

The sampling error is the standard error over the patterns. The error from the choice of levels is the difference from the wide groups' mean shifts, of −22.7 meV at 0 K, −34.0 meV at 150 K and −53.2 meV at 300 K. The error from the size is the difference between the two supercells' wide groups at 300 K, |−53.2 − (−55.6)| = 2.4 meV, or that difference's standard error of 104.5 meV if it is more. It includes the smaller supercell's sampling noise and its coarser sum over the electrons' wave vectors, and tests no direction in which the two are equally long. At another temperature it is multiplied by the ratio of the wide groups' shifts, capped at 2. The error from the amplitudes is the shift times |1/√r − 1| at 0 K, and times |1/r − 1| above.

| T (K) | Sampling (meV) | Choice of levels (meV) | Supercell's size, by the wider groups (meV) | Amplitudes (meV) | In quadrature (meV) | DFT's restoring work over the harmonic one |
| --- | --- | --- | --- | --- | --- | --- |
| 0 | 12.4 | 34.6 | 44.7 | 1.6 | 57.9 | 1.06 |
| 150 | 28.4 | 41.8 | 66.9 | 9.2 | 84.3 | 1.14 |
| 300 | 47.7 | 47.2 | 104.5 | 22.8 | 126.3 | 1.29 |

The parts add up as follows, and their bars in quadrature.

| T (K) | In the supercell (meV) | By longer polar waves (meV) | By expansion (meV) | In all (meV) |
| --- | --- | --- | --- | --- |
| 0 | −57 ± 58 | −316 ± 68 | 0 | −373 ± 89 |
| 150 | −76 ± 84 | −365 ± 67 | −17 | −458 ± 108 |
| 300 | −100 ± 126 | −439 ± 58 | −49 | −588 ± 139 |
| 300, by classical dynamics | −64 ± 37 | −439 ± 58 | −49 | −552 ± 69 |

Between 150 and 300 K the slope is (−588 − (−458))/150 = −0.867 meV/K. The patterns' own slopes in the supercell are −0.351, −0.229 and +0.089 meV/K, with a standard error of 0.131. The errors from the levels, the size and the amplitudes change between those temperatures by 0.036, 0.251 and 0.091 meV/K, and all four in quadrature give ±0.300 meV/K.

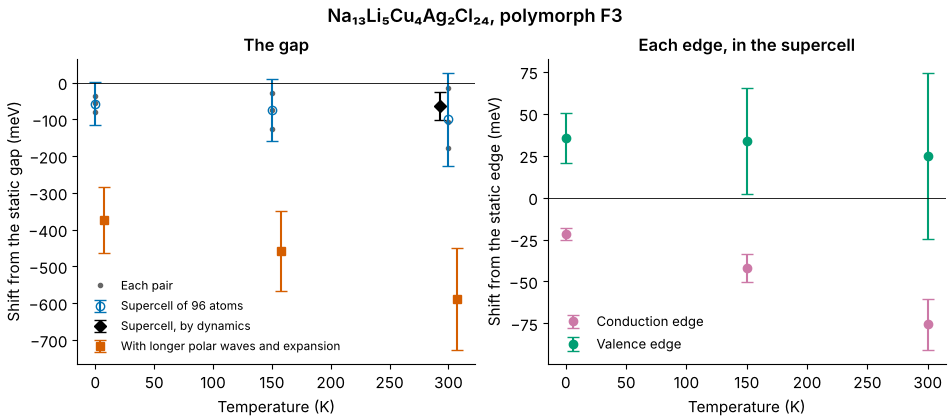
The gap's shift from its value with the atoms at rest, with its error bars (left), and each edge's shift in the main supercell, with its standard error (right). Points of one temperature are set a little apart. The diamond is measured from the potential's own structure at rest.

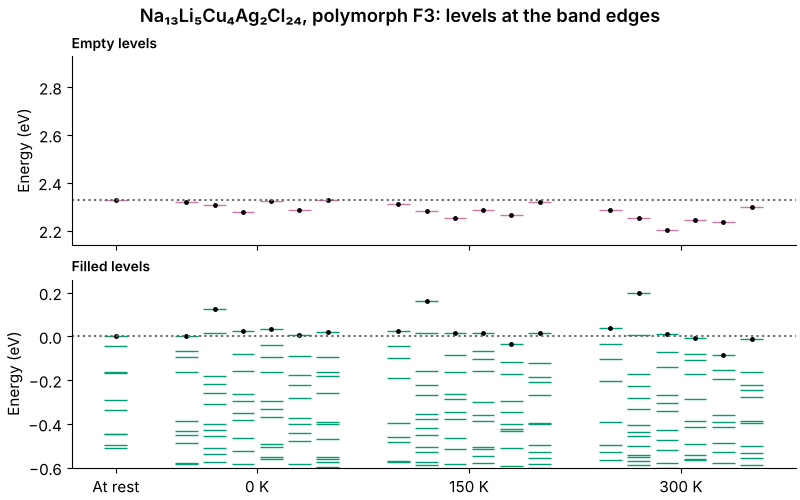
The levels at each band edge's wave vector in the main supercell, at rest and in each displaced arrangement that is used, measured from the highest filled level at rest. Black dots are the means that stand for the edges, and the dotted lines are those at rest.

### Limits

No bar covers the functional's error in the coupling, or the error of the expansion's part. Self-trapping and spin–orbit coupling are left out. Each edge is followed at one wave vector, and another may pass it.

At 300 K DFT's restoring work is over 1.25 times the harmonic one. The amplitudes' error is then one-sided, towards a smaller shift.

The row by dynamics has 8 snapshots of the potential's anharmonic motion, in which DFT's energy above rest is 1.00 times the potential's and atoms lie up to 1.17 Å from their sites. It is measured from the potential's own structure, whose gap is 2.308 eV and on which DFT's root mean square force is 0.02 eV/Å. Its bar covers that gap's difference from DFT's structure's, sampling and the choice of levels. It lacks the supercell's zero-point motion, so it can't be set against the row at 0 K.

Fröhlich's coupling constant is 15.2 for holes and 4.3 for electrons, from the masses at the very edges and summed over all polar phonons (thermally averaged masses and one effective phonon, as used for mobility, give other values). The longer polar waves are taken only to lowest order, which no bar covers.

The longer polar waves' part is for a free electron and a free hole, and would be smaller for a bound pair. Its bar is from halving and doubling the masses.

The expansion by zero-point motion is left out.

Harmonic motion would pass 25 pm at 600 K, so no harmonic displacements were made above 300 K.

Of the two rows at 300 K the harmonic one is the main result, as it has the zero-point motion, and the one by dynamics is a check on it.

### Wall time and hardware

Phonons by finite displacements in PET-MAD, supercells of 96 and 48 atoms: 104 s of wall time on 16 virtual x86-64 CPUs (AMD EPYC), loading included
VASP, r²SCAN+rVV10, self-consistent supercell of 96 atoms: a median of 13 min of wall time each (8 to 29 over 19 runs, to the nearest minute), on 60 virtual x86-64 CPUs of shared hosts
VASP, r²SCAN+rVV10, self-consistent supercell of 48 atoms: a median of 2 min of wall time each (2 to 3 over 5 runs, to the nearest minute), on 60 virtual x86-64 CPUs of shared hosts
VASP, r²SCAN+rVV10, snapshot of the dynamics in a supercell of 96 atoms: a median of 12 min of wall time each (10 to 17 over 9 runs, to the nearest minute), on 60 virtual x86-64 CPUs of shared hosts
Molecular dynamics in PET-MAD, 96 atoms, 3800 steps: 704 s of wall time on 16 virtual x86-64 CPUs (Intel(R) Xeon(R) Processor), loading included

## Molecular dynamics of Na13Li5Cu4Ag2Cl24, polymorph F3

Classical molecular dynamics in a learned interatomic potential, by velocity Verlet with stochastic rescaling of the velocities and of the cell, which sample the constant-temperature, constant-pressure ensemble. It asks whether the structure survives heat, where it melts, and how its atoms move. The nuclei are classical, which overstates the heat capacity and the expansion of light or stiffly bound atoms near room temperature, and understates their motion. The potential has no explicit electrons. The runs last tens of picoseconds in small boxes, so surviving them shows that nothing happens quickly, and says nothing of slow decomposition.

Polymorph F3 has several orderings. Only F3-3 was run, and it stands for orderings that have 95% of the weight at 300 K. No run is long enough for the orderings to come to equilibrium, so each keeps the one that it began with unless atoms are seen to move.

### The box

Relaxed again in the learned potential, the cell has 48 atoms, with a = 9.463, b = 10.215 and c = 10.239 Å, α = 98.4°, β = 90.2° and γ = 90.1°. Its volume is 20.399 Å³ per atom, 1.5% more than in r²SCAN+rVV10. This is the smallest cell with its shortest edges, and all directions below refer to it.

| Atom | Element | x | y | z |
| --- | --- | --- | --- | --- |
| 1 | Li | 0.8442 | 0.3229 | 0.0639 |
| 2 | Li | 0.1797 | 0.0960 | 0.0931 |
| 3 | Li | 0.1766 | 0.4602 | 0.2156 |
| 4 | Li | 0.8419 | 0.7890 | 0.5761 |
| 5 | Li | 0.5205 | 0.6110 | 0.3521 |
| 6 | Na | 0.1780 | 0.5867 | 0.5835 |
| 7 | Na | 0.1797 | 0.3349 | 0.8366 |
| 8 | Na | 0.8453 | 0.0517 | 0.2885 |
| 9 | Na | 0.1776 | 0.8383 | 0.3411 |
| 10 | Na | 0.5089 | 0.7633 | 0.7596 |
| 11 | Na | 0.5099 | 0.4970 | 0.9998 |
| 12 | Na | 0.5101 | 0.2504 | 0.2497 |
| 13 | Na | 0.5065 | 0.0093 | 0.5052 |
| 14 | Na | 0.5226 | 0.3943 | 0.6237 |
| 15 | Na | 0.8492 | 0.4238 | 0.4199 |
| 16 | Na | 0.8534 | 0.1639 | 0.6700 |
| 17 | Na | 0.1758 | 0.7143 | 0.9637 |
| 18 | Na | 0.8466 | 0.6808 | 0.1751 |
| 19 | Cl | 0.3645 | 0.9241 | 0.9776 |
| 20 | Cl | 0.3309 | 0.2967 | 0.0562 |
| 21 | Cl | 0.3417 | 0.6569 | 0.1812 |
| 22 | Cl | 0.3087 | 0.0764 | 0.3209 |
| 23 | Cl | 0.3527 | 0.4380 | 0.4101 |
| 24 | Cl | 0.3154 | 0.8275 | 0.5798 |
| 25 | Cl | 0.3713 | 0.1820 | 0.6872 |
| 26 | Cl | 0.3455 | 0.5505 | 0.7959 |
| 27 | Cl | 0.6623 | 0.6139 | 0.5514 |
| 28 | Cl | 0.6848 | 0.9560 | 0.7072 |
| 29 | Cl | 0.7173 | 0.3655 | 0.8294 |
| 30 | Cl | 0.6777 | 0.7141 | 0.9637 |
| 31 | Cl | 0.7009 | 0.1242 | 0.0666 |
| 32 | Cl | 0.6800 | 0.4666 | 0.2065 |
| 33 | Cl | 0.6418 | 0.8471 | 0.3083 |
| 34 | Cl | 0.6813 | 0.2160 | 0.4588 |
| 35 | Cl | 0.0122 | 0.2604 | 0.2268 |
| 36 | Cl | 0.0178 | 0.6211 | 0.3714 |
| 37 | Cl | 0.9797 | 0.9669 | 0.5043 |
| 38 | Cl | 0.0441 | 0.3439 | 0.5966 |
| 39 | Cl | 0.9783 | 0.7090 | 0.7519 |
| 40 | Cl | 0.0523 | 0.0955 | 0.8581 |
| 41 | Cl | 0.0150 | 0.4980 | 0.0141 |
| 42 | Cl | 0.0176 | 0.8893 | 0.1266 |
| 43 | Cu | 0.1882 | 0.2317 | 0.4495 |
| 44 | Cu | 0.1688 | 0.9885 | 0.6799 |
| 45 | Cu | 0.8457 | 0.5535 | 0.8314 |
| 46 | Cu | 0.5077 | 0.8474 | 0.1252 |
| 47 | Ag | 0.5069 | 0.1226 | 0.8860 |
| 48 | Ag | 0.8460 | 0.9250 | 0.9210 |

It was repeated 2×2×2 times, which gives 384 atoms and a box 18.9 Å wide at its narrowest. The time step was 2 fs, set by the lightest atom.

### Heating until it flows

Three independent runs began at 100 K and were heated at 20 K/ps at zero pressure, with the cell free to change size and shape. The first run's table has every element. Each row is a mean over 2 ps. An element's order is the projection of its 20 strongest Bragg amplitudes on those of the crystal at rest, Re Σ F(hkl) F₀(hkl)* / Σ |F₀(hkl)|². Vibration lowers it gently, and melting takes it to 0. Its move is the mean squared shift, in Å², of its atoms' mean positions since two rows before. The order counts as lost from where its mean over the atoms stays under 0.25, which sliding layers or turning groups can bring about too. The box flows from where every element's move stays over 1.5 Å².

| T (K) | Enthalpy (meV/atom) | V (Å³/atom) | Li order | Na order | Cl order | Cu order | Ag order | Mean order | Li move | Na move | Cl move | Cu move | Ag move |
| --- | --- | --- | --- | --- | --- | --- | --- | --- | --- | --- | --- | --- | --- |
| 120 | 0.0 | 20.611 | 0.98 | 0.97 | 0.97 | 0.97 | 0.99 | 0.97 | 0.00 | 0.00 | 0.00 | 0.00 | 0.00 |
| 160 | 10.7 | 20.738 | 0.97 | 0.96 | 0.95 | 0.96 | 0.98 | 0.96 | 0.00 | 0.00 | 0.00 | 0.01 | 0.00 |
| 200 | 20.4 | 20.866 | 0.96 | 0.95 | 0.94 | 0.96 | 0.98 | 0.95 | 0.00 | 0.00 | 0.00 | 0.01 | 0.00 |
| 240 | 31.3 | 20.947 | 0.94 | 0.93 | 0.93 | 0.95 | 0.97 | 0.93 | 0.00 | 0.00 | 0.00 | 0.01 | 0.00 |
| 280 | 42.2 | 20.957 | 0.94 | 0.92 | 0.92 | 0.94 | 0.97 | 0.93 | 0.00 | 0.00 | 0.00 | 0.01 | 0.00 |
| 320 | 52.0 | 20.999 | 0.93 | 0.92 | 0.91 | 0.91 | 0.97 | 0.92 | 0.01 | 0.00 | 0.00 | 0.03 | 0.00 |
| 360 | 65.4 | 21.237 | 0.92 | 0.90 | 0.90 | 0.87 | 0.96 | 0.90 | 0.01 | 0.00 | 0.00 | 0.02 | 0.01 |
| 400 | 72.5 | 21.251 | 0.92 | 0.89 | 0.90 | 0.88 | 0.96 | 0.90 | 0.01 | 0.00 | 0.00 | 0.03 | 0.01 |
| 440 | 86.8 | 21.451 | 0.90 | 0.87 | 0.87 | 0.86 | 0.95 | 0.88 | 0.01 | 0.00 | 0.01 | 0.04 | 0.01 |
| 480 | 99.3 | 21.598 | 0.89 | 0.85 | 0.88 | 0.84 | 0.95 | 0.87 | 0.02 | 0.00 | 0.01 | 0.08 | 0.01 |
| 520 | 111.4 | 21.690 | 0.87 | 0.84 | 0.86 | 0.81 | 0.93 | 0.85 | 0.02 | 0.01 | 0.02 | 0.13 | 0.02 |
| 560 | 132.3 | 22.094 | 0.84 | 0.81 | 0.83 | 0.76 | 0.91 | 0.82 | 0.03 | 0.01 | 0.05 | 0.15 | 0.04 |
| 600 | 136.5 | 22.264 | 0.82 | 0.80 | 0.81 | 0.71 | 0.90 | 0.81 | 0.08 | 0.02 | 0.12 | 0.45 | 0.04 |
| 640 | 149.1 | 22.342 | 0.82 | 0.79 | 0.80 | 0.72 | 0.88 | 0.80 | 0.08 | 0.02 | 0.11 | 0.36 | 0.06 |
| 680 | 157.0 | 22.187 | 0.80 | 0.78 | 0.81 | 0.75 | 0.89 | 0.80 | 0.07 | 0.02 | 0.11 | 0.42 | 0.05 |
| 720 | 173.5 | 22.697 | 0.78 | 0.75 | 0.79 | 0.62 | 0.85 | 0.77 | 0.08 | 0.02 | 0.14 | 0.60 | 0.19 |
| 760 | 187.2 | 22.873 | 0.74 | 0.73 | 0.76 | 0.62 | 0.79 | 0.74 | 0.13 | 0.03 | 0.18 | 0.89 | 0.60 |
| 800 | 194.3 | 22.689 | 0.75 | 0.72 | 0.78 | 0.56 | 0.80 | 0.74 | 0.15 | 0.04 | 0.15 | 1.41 | 0.44 |
| 840 | 213.9 | 23.052 | 0.71 | 0.66 | 0.73 | 0.46 | 0.68 | 0.69 | 0.31 | 0.21 | 0.16 | 2.12 | 1.22 |
| 880 | 231.0 | 23.572 | 0.64 | 0.62 | 0.69 | 0.41 | 0.62 | 0.64 | 0.63 | 0.38 | 0.11 | 2.23 | 2.43 |
| 920 | 246.2 | 23.982 | 0.57 | 0.59 | 0.68 | 0.34 | 0.64 | 0.61 | 0.89 | 0.66 | 0.18 | 3.60 | 2.00 |
| 960 | 267.4 | 24.331 | 0.54 | 0.49 | 0.58 | 0.25 | 0.44 | 0.52 | 1.99 | 1.11 | 0.24 | 6.72 | 3.67 |
| 1000 | 289.4 | 24.798 | 0.43 | 0.45 | 0.53 | 0.21 | 0.38 | 0.47 | 4.08 | 1.53 | 0.33 | 7.70 | 5.05 |
| 1040 | 309.2 | 25.600 | 0.25 | 0.31 | 0.38 | 0.18 | 0.32 | 0.33 | 9.83 | 3.88 | 0.85 | 10.42 | 7.91 |
| 1080 | 347.5 | 26.766 | 0.08 | 0.08 | 0.12 | 0.05 | 0.11 | 0.10 | 11.20 | 8.27 | 3.28 | 13.99 | 9.96 |
| 1120 | 371.4 | 28.125 | 0.01 | 0.00 | 0.01 | 0.05 | 0.03 | 0.01 | 16.31 | 16.31 | 9.23 | 20.11 | 20.78 |
| 1160 | 378.8 | 28.523 | 0.01 | 0.01 | 0.02 | 0.02 | 0.01 | 0.01 | 31.30 | 25.73 | 15.66 | 26.72 | 25.39 |
| 1200 | 389.5 | 29.290 | -0.01 | 0.01 | 0.00 | 0.01 | -0.02 | 0.00 | 30.96 | 24.57 | 17.35 | 24.51 | 19.52 |
| 1240 | 425.3 | 30.566 | 0.00 | 0.00 | 0.00 | 0.04 | 0.01 | 0.01 | 31.45 | 28.09 | 17.56 | 17.72 | 32.37 |

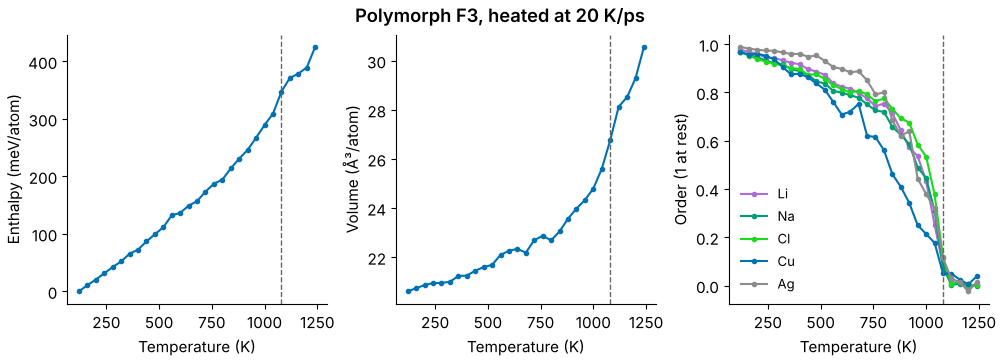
The enthalpy (from the first point), volume and each element's order as polymorph F3 is heated at 20 K/ps in the learned potential. The dashed line, at 1080 K, is where the order's mean over the atoms falls under 0.25 for good.

Heated at 20 K/ps, the crystal lost its order at about 1080 K and flowed from there. A perfect crystal with no surface superheats at this rate, so it would melt below where it flowed.

Another run, with the order's mean over the atoms, and the least move among the elements:

| T (K) | Enthalpy (meV/atom) | V (Å³/atom) | Mean order | Move |
| --- | --- | --- | --- | --- |
| 120 | 0.0 | 20.637 | 0.97 | 0.00 |
| 160 | 9.7 | 20.778 | 0.96 | 0.00 |
| 200 | 20.4 | 20.797 | 0.95 | 0.00 |
| 240 | 32.3 | 20.907 | 0.93 | 0.00 |
| 280 | 40.9 | 21.060 | 0.92 | 0.00 |
| 320 | 51.4 | 21.040 | 0.91 | 0.00 |
| 360 | 68.7 | 21.317 | 0.89 | 0.00 |
| 400 | 80.2 | 21.353 | 0.88 | 0.00 |
| 440 | 85.6 | 21.435 | 0.87 | 0.00 |
| 480 | 99.0 | 21.523 | 0.87 | 0.01 |
| 520 | 112.0 | 21.805 | 0.85 | 0.01 |
| 560 | 117.3 | 21.660 | 0.84 | 0.01 |
| 600 | 131.6 | 21.911 | 0.83 | 0.01 |
| 640 | 145.9 | 22.184 | 0.81 | 0.01 |
| 680 | 166.4 | 22.453 | 0.77 | 0.01 |
| 720 | 175.2 | 22.777 | 0.77 | 0.02 |
| 760 | 186.5 | 22.695 | 0.72 | 0.04 |
| 800 | 195.0 | 22.712 | 0.73 | 0.03 |
| 840 | 207.9 | 23.008 | 0.72 | 0.06 |
| 880 | 227.2 | 23.396 | 0.68 | 0.05 |
| 920 | 256.0 | 24.009 | 0.58 | 0.14 |
| 960 | 266.5 | 24.765 | 0.56 | 0.26 |
| 1000 | 280.9 | 24.956 | 0.48 | 0.34 |
| 1040 | 305.3 | 25.572 | 0.27 | 1.00 |
| 1080 | 347.7 | 26.244 | 0.09 | 3.42 |
| 1120 | 358.2 | 27.105 | 0.01 | 9.26 |
| 1160 | 369.6 | 28.014 | 0.01 | 12.18 |
| 1200 | 395.5 | 28.841 | 0.00 | 14.79 |
| 1240 | 402.7 | 29.057 | 0.01 | 16.57 |

Another run, with the order's mean over the atoms, and the least move among the elements:

| T (K) | Enthalpy (meV/atom) | V (Å³/atom) | Mean order | Move |
| --- | --- | --- | --- | --- |
| 120 | 0.0 | 20.668 | 0.97 | 0.00 |
| 160 | 10.1 | 20.728 | 0.96 | 0.00 |
| 200 | 20.9 | 20.761 | 0.95 | 0.00 |
| 240 | 31.3 | 20.903 | 0.94 | 0.00 |
| 280 | 42.5 | 21.010 | 0.92 | 0.00 |
| 320 | 52.9 | 21.125 | 0.91 | 0.00 |
| 360 | 63.6 | 21.105 | 0.91 | 0.00 |
| 400 | 76.4 | 21.377 | 0.89 | 0.00 |
| 440 | 84.4 | 21.436 | 0.88 | 0.00 |
| 480 | 95.8 | 21.511 | 0.87 | 0.01 |
| 520 | 110.2 | 21.655 | 0.85 | 0.01 |
| 560 | 124.8 | 21.897 | 0.84 | 0.01 |
| 600 | 135.6 | 21.962 | 0.81 | 0.01 |
| 640 | 143.6 | 22.004 | 0.82 | 0.02 |
| 680 | 159.0 | 22.243 | 0.80 | 0.02 |
| 720 | 171.0 | 22.698 | 0.78 | 0.02 |
| 760 | 186.1 | 22.654 | 0.75 | 0.03 |
| 800 | 203.7 | 23.326 | 0.69 | 0.14 |
| 840 | 212.8 | 23.267 | 0.70 | 0.16 |
| 880 | 224.7 | 23.535 | 0.67 | 0.12 |
| 920 | 241.7 | 23.701 | 0.63 | 0.18 |
| 960 | 262.2 | 24.088 | 0.56 | 0.20 |
| 1000 | 285.8 | 24.935 | 0.43 | 0.51 |
| 1040 | 320.4 | 25.714 | 0.24 | 1.35 |
| 1080 | 349.4 | 26.943 | 0.04 | 5.64 |
| 1120 | 362.9 | 27.900 | 0.00 | 11.09 |
| 1160 | 389.3 | 28.933 | 0.00 | 12.84 |
| 1200 | 392.9 | 28.560 | 0.01 | 13.46 |
| 1240 | 406.9 | 29.011 | 0.01 | 14.11 |

Read in the same way, the runs give:

| Run | Order lost (K) | Flows (K) |
| --- | --- | --- |
| 1 | 1080 | 1080 |
| 2 | 1080 | 1080 |
| 3 | 1040 | 1080 |

Over 3 independent heating runs the order was lost at 1067 ± 20 K. That error is the runs' scatter, and leaves out the potential's own. It is the standard error of the mean, or half the step between rows if that is larger.

### The crystal beside its own melt

A second copy of the box was melted, and cooled to 760 K. That melt and the crystal were each followed there for 8 ps at zero pressure. The enthalpy is from the crystal at rest. Errors are from five blocks, and are doubled, since blocks so short are correlated.

|  | Enthalpy (meV/atom) | V (Å³/atom) |
| --- | --- | --- |
| Crystal | 221.9 ± 5.5 | 23.034 ± 0.180 |
| Melt | 286.8 ± 3.0 | 26.309 ± 0.181 |

So the heat of melting at that temperature is 286.8 − 221.9 = 65 ± 6 meV per atom, and the volume changes by 26.309/23.034 − 1 = 14%. A melt that is thick at that temperature may not have had time to settle, which those errors leave out.

A surface takes away the barrier to melting, so such a melt was stacked on a slab of the crystal 39.5 Å thick, cut across the a axis where that leaves the least dipole. That gave 1152 atoms, 63.2 Å long, with two interfaces of 445 Å². Copies settled for 4 ps at each temperature and then ran for 40 ps at zero pressure. Melting takes up heat and freezing gives it out, so the enthalpy shows which side grows. The table has it in meV per atom, from the mean of each run's first three values.

| Time (ps) | 600 K | 680 K | 760 K | 830 K | 910 K | 980 K |
| --- | --- | --- | --- | --- | --- | --- |
| 1 | 1.4 | -1.4 | 0.4 | -2.9 | -7.2 | -5.0 |
| 3 | 0.2 | 0.1 | 1.8 | -1.5 | 1.4 | 1.5 |
| 5 | -1.6 | 1.3 | -2.2 | 4.5 | 5.8 | 3.4 |
| 7 | -1.1 | 0.9 | 8.1 | 6.3 | 13.0 | 8.9 |
| 9 | -4.5 | 1.3 | 4.1 | 7.7 | 20.9 | 12.2 |
| 11 | -2.9 | -0.9 | 1.6 | 9.8 | 20.8 | 22.7 |
| 13 | -9.3 | -2.4 | -0.9 | 6.3 | 21.5 | 18.8 |
| 15 | -8.2 | 0.4 | -0.1 | 6.5 | 15.8 | 18.8 |
| 17 | -7.3 | 3.7 | 4.2 | 12.7 | 18.0 | 20.4 |
| 19 | -4.0 | -0.3 | 5.2 | 21.0 | 24.8 | 20.0 |
| 21 | -5.8 | -1.4 | 5.1 | 22.9 | 26.4 | 19.3 |
| 23 | -7.8 | -3.5 | 1.3 | 25.5 | 30.2 | 23.6 |
| 25 | -8.8 | -1.3 | 5.8 | 23.6 | 29.3 | 20.6 |
| 27 | -7.7 | -4.9 | 4.7 | 26.9 | 19.9 | 17.2 |
| 29 | -8.8 | -6.5 | 7.5 | 28.0 | 20.6 | 18.8 |
| 31 | -4.6 | -5.5 | 11.5 | 29.6 | 26.3 | 17.8 |
| 33 | -7.1 | -5.5 | 10.9 | 23.4 | 25.7 | 19.1 |
| 35 | -8.9 | -7.0 | 13.9 | 27.0 | 26.7 | 14.5 |
| 37 | -8.6 | -9.3 | 14.1 | 29.0 | 23.6 | 13.3 |
| 39 | -13.1 | -9.5 | 15.4 | 31.8 | 24.0 | 16.2 |

The mean of the last three values, over the heat of melting of 65 meV per atom, is the run's rise, which is about the share of the box that melted between those times. It misses what melted sooner, so it can be small in a hot run whose slab has gone. Its error is from the scatter between successive values, taken 1.6 times since they are correlated. The table also gives the share of each element's atoms in the slab that ended within 1.5 Å of where they began, and the share of the melt's atoms within 0.7 Å of the crystal's lattice, carried on beyond its faces, at the start and at the end. A run melts if its rise is over 6% and over twice its error. If instead no element kept 30% of its places, its slab counts as gone, by melting while it settled, provided that a colder run melted. Otherwise it has only left its places, as sliding would do too. It grows if half the melt ends on the lattice, or if the enthalpy fell by 6% and the share on the lattice rose by 10 points, since a cold melt also gives out heat by relaxing.

| T (K) | Rise (%) | Li kept (%) | Na kept (%) | Cl kept (%) | Cu kept (%) | Ag kept (%) | Melt on the lattice (%) | Verdict |
| --- | --- | --- | --- | --- | --- | --- | --- | --- |
| 600 | -16 ± 4 | 94 | 94 | 97 | 81 | 91 | 10 to 25 | grows |
| 680 | -13 ± 3 | 72 | 86 | 93 | 58 | 69 | 4 to 22 | grows |
| 760 | 22 ± 5 | 31 | 50 | 63 | 16 | 22 | 5 to 3 | melts |
| 830 | 45 ± 5 | 0 | 1 | 2 | 0 | 0 | 4 to 1 | melts |
| 910 | 38 ± 6 | 0 | 0 | 2 | 0 | 0 | 1 to 2 | melts |
| 980 | 23 ± 5 | 0 | 0 | 0 | 0 | 0 | 2 to 3 | melts |

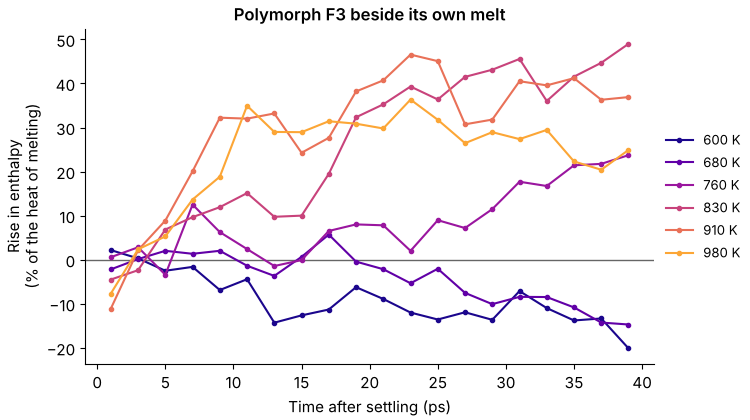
The enthalpy of a box of polymorph F3 and its melt against time, at 6 temperatures, from each run's start and as a share of the heat of melting. A rising line is melting, and a falling one is growth or a relaxing melt. A level line is a slab that neither melts nor grows, or one that has already gone.

Beside its own melt it grew at 680 K and melted from 760 K, so the potential's melting point lies between the two. A complex crystal grows far more slowly than it melts, and a slab this thin can melt a little below the bulk. This is melting to a liquid of the same composition, and a real sample may first split into other compounds, which takes longer than any of these runs.

### Runs at fixed temperatures

Independent runs began from the crystal at rest. Each settled for 10 ps and was measured for 20 ps at zero pressure, and then ran for 20 ps in its mean cell with a weak thermostat, so that the vibrations are undisturbed. The temperatures were chosen from the runs above. The enthalpy is measured from the crystal at rest, and errors are from five blocks.

| T set (K) | T found (K) | Enthalpy (meV/atom) | V (Å³/atom) | a (Å) | b (Å) | c (Å) | α (°) | β (°) | γ (°) |
| --- | --- | --- | --- | --- | --- | --- | --- | --- | --- |
| 300 | 296 | 78.7 ± 0.7 | 21.119 ± 0.024 | 9.572 ± 0.011 | 10.330 ± 0.013 | 10.370 ± 0.010 | 98.61 ± 0.09 | 90.13 ± 0.15 | 90.02 ± 0.06 |
| 400 | 396 | 107.0 ± 0.8 | 21.457 ± 0.046 | 9.633 ± 0.017 | 10.405 ± 0.012 | 10.389 ± 0.016 | 98.44 ± 0.17 | 90.55 ± 0.10 | 89.85 ± 0.16 |
| 500 | 501 | 138.2 ± 0.7 | 21.788 ± 0.037 | 9.696 ± 0.028 | 10.457 ± 0.011 | 10.423 ± 0.015 | 98.21 ± 0.19 | 90.66 ± 0.17 | 89.74 ± 0.11 |
| 600 | 598 | 170.0 ± 1.0 | 22.241 ± 0.061 | 9.726 ± 0.012 | 10.494 ± 0.026 | 10.569 ± 0.027 | 98.16 ± 0.09 | 90.30 ± 0.29 | 90.56 ± 0.07 |
| 700 | 707 | 205.8 ± 1.7 | 22.720 ± 0.070 | 9.824 ± 0.029 | 10.560 ± 0.015 | 10.634 ± 0.026 | 98.60 ± 0.11 | 89.79 ± 0.30 | 89.56 ± 0.19 |

A run that is still changing shows a drift. These are successive tenths of each measured stretch, as the enthalpy in meV per atom and V in Å³ per atom.

| Tenth | 300 K | 400 K | 500 K | 600 K | 700 K |
| --- | --- | --- | --- | --- | --- |
| 1 | 76.9, 21.074 | 109.3, 21.434 | 140.3, 21.724 | 167.2, 22.152 | 211.3, 22.737 |
| 2 | 76.6, 21.149 | 105.7, 21.275 | 139.8, 21.697 | 175.6, 22.262 | 209.9, 22.762 |
| 3 | 80.4, 21.161 | 103.6, 21.397 | 140.0, 21.813 | 171.1, 22.215 | 209.2, 22.904 |
| 4 | 79.5, 21.133 | 106.8, 21.379 | 139.3, 21.922 | 169.1, 22.375 | 209.5, 22.957 |
| 5 | 77.7, 21.060 | 107.3, 21.408 | 136.3, 21.885 | 169.3, 22.198 | 202.4, 22.629 |
| 6 | 78.6, 21.002 | 108.1, 21.414 | 138.2, 21.887 | 170.7, 22.118 | 201.7, 22.419 |
| 7 | 79.3, 21.146 | 105.2, 21.545 | 135.8, 21.709 | 162.8, 22.012 | 205.1, 22.615 |
| 8 | 77.4, 21.124 | 105.3, 21.650 | 136.7, 21.766 | 169.5, 22.182 | 201.6, 22.620 |
| 9 | 79.3, 21.058 | 108.9, 21.477 | 138.9, 21.748 | 170.1, 22.371 | 205.5, 22.732 |
| 10 | 81.4, 21.284 | 109.5, 21.591 | 136.7, 21.726 | 174.3, 22.523 | 201.6, 22.828 |

Straight lines were put through the runs at 300, 400 and 500 K. They take the two coldest runs, and further ones for as long as the framework stands, no element diffuses and the relaxed frame stays within 3 meV per atom of the coldest's (below). A line's slope is Σ (T − T̄) y / Σ (T − T̄)², where T is the temperature found and Σ (T − T̄)² = 21017 K². With y = ln V, the volume's expansion is 3.195/21017 = 152 ± 10 × 10⁻⁶/K. The same for a, b and c gives 63 ± 15, 59 ± 8 and 25 ± 9 × 10⁻⁶/K. With y the enthalpy in meV, the heat capacity is 6099/21017 = 0.2902 meV/K per atom, or 3.37 ± 0.06 k. The errors are from the blocks' errors, or from the points' scatter about the line where that is larger. These are means over that range with classical nuclei, and a classical harmonic crystal has exactly 3 k.

### Whether it survives

The last frame of each run was relaxed at 0 K, cell and all. A crystal that only vibrated returns to its starting energy, one that gathered defects ends above it, and an end below it is a lower structure or distortion that this box can hold. The framework counts as standing if the order's mean over the atoms is over 0.2 and some element's is over 0.3.

| T (K) | Li order | Na order | Cl order | Cu order | Ag order | Mean order | Relaxed energy (meV/atom) | Relaxed V (Å³/atom) | Atoms off their sites |
| --- | --- | --- | --- | --- | --- | --- | --- | --- | --- |
| 300 | 0.93 | 0.91 | 0.92 | 0.90 | 0.97 | 0.92 | 0.2 | 20.402 | 1 Cu |
| 400 | 0.90 | 0.88 | 0.88 | 0.85 | 0.95 | 0.88 | 0.5 | 20.416 | 3 Cu |
| 500 | 0.87 | 0.85 | 0.85 | 0.81 | 0.92 | 0.85 | 1.2 | 20.421 | 7 Cl |
| 600 | 0.82 | 0.80 | 0.84 | 0.66 | 0.82 | 0.81 | 4.9 | 20.497 | 12 Cl, 9 Cu, 2 Ag |
| 700 | 0.66 | 0.72 | 0.81 | 0.34 | 0.70 | 0.73 | 10.9 | 20.576 | 8 Li, 10 Na, 30 Cl, 24 Cu, 3 Ag |

The framework stood for 50 ps at 300, 400, 500, 600 and 700 K. That from 700 K ended 10.9 meV per atom above the starting structure, with 75 atoms more than 0.7 Å from any starting site of their element, and 500 and 600 K gave a higher state too. That from 400 K ended level with the starting structure, with 3 atoms more than 0.7 Å from any starting site of their element, and 300 K gave such a state too. Cu diffused through the standing framework at 700 K, with D = 7.0 × 10⁻⁶ cm²/s at 700 K. Most Cu atoms were at some time over 1 Å from their first site at 500 and 600 K, though no D was resolved. Wide swings, groups that turn or tilt, and a few hops can each do that. Most Ag atoms were at some time over 1 Å from their first site at 700 K, though no D was resolved. Wide swings, groups that turn or tilt, and a few hops can each do that.

### Thermal motion

The atoms' paths were followed over the last 40 ps of each run.

The mean squared displacement of Li, in Å²:

| Time (ps) | 300 K | 400 K | 500 K | 600 K | 700 K |
| --- | --- | --- | --- | --- | --- |
| 0.05 | 0.168 | 0.227 | 0.281 | 0.338 | 0.400 |
| 0.10 | 0.230 | 0.321 | 0.407 | 0.511 | 0.633 |
| 0.15 | 0.220 | 0.317 | 0.418 | 0.558 | 0.721 |
| 0.25 | 0.237 | 0.341 | 0.453 | 0.621 | 0.840 |
| 0.45 | 0.232 | 0.342 | 0.462 | 0.650 | 0.914 |
| 0.75 | 0.225 | 0.330 | 0.453 | 0.654 | 0.982 |
| 1.35 | 0.232 | 0.340 | 0.460 | 0.666 | 1.030 |
| 2.30 | 0.231 | 0.338 | 0.458 | 0.668 | 1.164 |
| 4.00 | 0.233 | 0.347 | 0.472 | 0.687 | 1.364 |
| 6.00 | 0.230 | 0.341 | 0.490 | 0.730 | 1.570 |
| 8.00 | 0.234 | 0.339 | 0.497 | 0.721 | 1.780 |
| 10.00 | 0.231 | 0.329 | 0.478 | 0.768 | 2.083 |
| 12.00 | 0.233 | 0.352 | 0.500 | 0.765 | 2.219 |
| 14.00 | 0.224 | 0.347 | 0.489 | 0.746 | 2.436 |
| 16.00 | 0.229 | 0.342 | 0.507 | 0.732 | 2.710 |

The mean squared displacement of Na, in Å²:

| Time (ps) | 300 K | 400 K | 500 K | 600 K | 700 K |
| --- | --- | --- | --- | --- | --- |
| 0.05 | 0.066 | 0.088 | 0.110 | 0.133 | 0.160 |
| 0.10 | 0.150 | 0.206 | 0.261 | 0.320 | 0.391 |
| 0.15 | 0.161 | 0.229 | 0.296 | 0.377 | 0.479 |
| 0.25 | 0.146 | 0.209 | 0.276 | 0.366 | 0.494 |
| 0.45 | 0.136 | 0.201 | 0.266 | 0.359 | 0.496 |
| 0.75 | 0.128 | 0.186 | 0.253 | 0.348 | 0.508 |
| 1.35 | 0.133 | 0.195 | 0.258 | 0.346 | 0.519 |
| 2.30 | 0.131 | 0.191 | 0.254 | 0.344 | 0.568 |
| 4.00 | 0.131 | 0.190 | 0.257 | 0.360 | 0.640 |
| 6.00 | 0.131 | 0.193 | 0.257 | 0.351 | 0.732 |
| 8.00 | 0.130 | 0.194 | 0.259 | 0.352 | 0.818 |
| 10.00 | 0.133 | 0.194 | 0.254 | 0.349 | 0.914 |
| 12.00 | 0.127 | 0.197 | 0.259 | 0.355 | 0.965 |
| 14.00 | 0.129 | 0.190 | 0.265 | 0.358 | 1.070 |
| 16.00 | 0.130 | 0.186 | 0.261 | 0.368 | 1.183 |

The mean squared displacement of Cl, in Å²:

| Time (ps) | 300 K | 400 K | 500 K | 600 K | 700 K |
| --- | --- | --- | --- | --- | --- |
| 0.05 | 0.044 | 0.059 | 0.073 | 0.089 | 0.106 |
| 0.10 | 0.110 | 0.149 | 0.188 | 0.234 | 0.282 |
| 0.15 | 0.139 | 0.192 | 0.248 | 0.320 | 0.397 |
| 0.25 | 0.143 | 0.203 | 0.270 | 0.368 | 0.473 |
| 0.45 | 0.130 | 0.192 | 0.263 | 0.377 | 0.487 |
| 0.75 | 0.118 | 0.172 | 0.246 | 0.364 | 0.487 |
| 1.35 | 0.125 | 0.185 | 0.263 | 0.380 | 0.495 |
| 2.30 | 0.124 | 0.183 | 0.276 | 0.400 | 0.523 |
| 4.00 | 0.125 | 0.184 | 0.296 | 0.443 | 0.546 |
| 6.00 | 0.127 | 0.184 | 0.308 | 0.458 | 0.561 |
| 8.00 | 0.125 | 0.187 | 0.316 | 0.496 | 0.578 |
| 10.00 | 0.125 | 0.181 | 0.316 | 0.492 | 0.574 |
| 12.00 | 0.124 | 0.185 | 0.332 | 0.503 | 0.587 |
| 14.00 | 0.126 | 0.189 | 0.343 | 0.519 | 0.582 |
| 16.00 | 0.122 | 0.182 | 0.349 | 0.529 | 0.587 |

The mean squared displacement of Cu, in Å²:

| Time (ps) | 300 K | 400 K | 500 K | 600 K | 700 K |
| --- | --- | --- | --- | --- | --- |
| 0.05 | 0.027 | 0.036 | 0.045 | 0.054 | 0.065 |
| 0.10 | 0.092 | 0.124 | 0.154 | 0.183 | 0.220 |
| 0.15 | 0.182 | 0.246 | 0.304 | 0.360 | 0.435 |
| 0.25 | 0.368 | 0.504 | 0.623 | 0.745 | 0.911 |
| 0.45 | 0.508 | 0.723 | 0.917 | 1.194 | 1.567 |
| 0.75 | 0.352 | 0.491 | 0.724 | 1.163 | 1.818 |
| 1.35 | 0.399 | 0.584 | 0.805 | 1.306 | 2.171 |
| 2.30 | 0.385 | 0.570 | 0.832 | 1.431 | 2.744 |
| 4.00 | 0.393 | 0.571 | 0.873 | 1.616 | 3.619 |
| 6.00 | 0.393 | 0.580 | 0.846 | 1.765 | 4.386 |
| 8.00 | 0.390 | 0.586 | 0.857 | 1.923 | 5.087 |
| 10.00 | 0.402 | 0.585 | 0.898 | 2.023 | 6.095 |
| 12.00 | 0.379 | 0.585 | 0.904 | 2.155 | 7.089 |
| 14.00 | 0.383 | 0.628 | 0.881 | 2.187 | 7.715 |
| 16.00 | 0.411 | 0.579 | 0.825 | 2.466 | 8.621 |

The mean squared displacement of Ag, in Å²:

| Time (ps) | 300 K | 400 K | 500 K | 600 K | 700 K |
| --- | --- | --- | --- | --- | --- |
| 0.05 | 0.017 | 0.022 | 0.028 | 0.034 | 0.041 |
| 0.10 | 0.061 | 0.079 | 0.099 | 0.122 | 0.145 |
| 0.15 | 0.119 | 0.157 | 0.197 | 0.244 | 0.290 |
| 0.25 | 0.242 | 0.324 | 0.411 | 0.515 | 0.621 |
| 0.45 | 0.307 | 0.449 | 0.595 | 0.810 | 1.032 |
| 0.75 | 0.144 | 0.235 | 0.366 | 0.618 | 0.921 |
| 1.35 | 0.211 | 0.315 | 0.407 | 0.625 | 1.022 |
| 2.30 | 0.198 | 0.291 | 0.398 | 0.653 | 1.129 |
| 4.00 | 0.195 | 0.296 | 0.397 | 0.739 | 1.399 |
| 6.00 | 0.200 | 0.273 | 0.413 | 0.767 | 1.783 |
| 8.00 | 0.189 | 0.293 | 0.424 | 0.849 | 2.219 |
| 10.00 | 0.202 | 0.295 | 0.398 | 0.944 | 2.657 |
| 12.00 | 0.197 | 0.263 | 0.405 | 0.970 | 3.157 |
| 14.00 | 0.195 | 0.307 | 0.395 | 1.107 | 3.610 |
| 16.00 | 0.190 | 0.267 | 0.418 | 1.185 | 4.221 |

U is the variance of an atom's position along one direction, for the atoms that kept to one site, with their mean position over each picosecond within 1 Å of it, and B = 8π²U is the thermal factor that diffraction would measure. Their errors are from the scatter among copies of one site, and from how far the run was off its temperature, and are doubled, since the copies don't move independently. The counts and the furthest move compare an atom's mean position in the last picosecond with that in the first, so they leave out vibration and fast turning. D is a sixth of the slope of the mean squared displacement, between a tenth and four tenths of the run. It is resolved if it's over three times its error, from resampling the atoms, and ten atoms went beyond 2 Å, or if it's over twice its error and five went beyond 6 Å. The element then diffuses if two went beyond 6 Å, and otherwise D is an upper limit. Short of that, it changes place if any atom went beyond 2 Å, and strays if over a quarter of its atoms didn't keep to one site. Otherwise it vibrates, off its site if half its atoms ended over 0.5 Å from any.

| T (K) | Element | Atoms | Kept one site | Median from a site (Å) | U (Å²) | B (Å²) | Over 2 Å | Over 6 Å | Furthest (Å) | D (cm²/s) | Verdict |
| --- | --- | --- | --- | --- | --- | --- | --- | --- | --- | --- | --- |
| 300 | Li | 40 | 40 | 0.08 | 0.0387 ± 0.0012 | 3.06 ± 0.10 | 0 | 0 | 0.3 | not resolved | vibrates |
| 300 | Na | 104 | 104 | 0.04 | 0.0220 ± 0.0006 | 1.73 ± 0.05 | 0 | 0 | 0.2 | not resolved | vibrates |
| 300 | Cl | 192 | 192 | 0.05 | 0.0207 ± 0.0006 | 1.64 ± 0.05 | 0 | 0 | 0.4 | not resolved | vibrates |
| 300 | Cu | 32 | 30 | 0.14 | 0.0625 ± 0.0037 | 4.94 ± 0.29 | 0 | 0 | 0.9 | not resolved | vibrates |
| 300 | Ag | 16 | 16 | 0.08 | 0.0324 ± 0.0017 | 2.56 ± 0.14 | 0 | 0 | 0.2 | not resolved | vibrates |
| 400 | Li | 40 | 40 | 0.10 | 0.0567 ± 0.0014 | 4.48 ± 0.11 | 0 | 0 | 0.4 | not resolved | vibrates |
| 400 | Na | 104 | 104 | 0.06 | 0.0319 ± 0.0007 | 2.52 ± 0.05 | 0 | 0 | 0.2 | not resolved | vibrates |
| 400 | Cl | 192 | 190 | 0.07 | 0.0306 ± 0.0007 | 2.42 ± 0.05 | 0 | 0 | 1.1 | not resolved | vibrates |
| 400 | Cu | 32 | 25 | 0.15 | 0.0820 ± 0.0046 | 6.48 ± 0.36 | 0 | 0 | 1.4 | not resolved | vibrates |
| 400 | Ag | 16 | 16 | 0.12 | 0.0475 ± 0.0033 | 3.75 ± 0.26 | 0 | 0 | 0.5 | not resolved | vibrates |
| 500 | Li | 40 | 40 | 0.16 | 0.0798 ± 0.0013 | 6.30 ± 0.10 | 0 | 0 | 0.6 | not resolved | vibrates |
| 500 | Na | 104 | 104 | 0.09 | 0.0429 ± 0.0004 | 3.39 ± 0.04 | 0 | 0 | 0.4 | not resolved | vibrates |
| 500 | Cl | 192 | 168 | 0.11 | 0.0472 ± 0.0014 | 3.73 ± 0.11 | 0 | 0 | 1.2 | not resolved | vibrates |
| 500 | Cu | 32 | 14 | 0.24 | 0.1230 ± 0.0051 | 9.71 ± 0.40 | 0 | 0 | 1.2 | not resolved | strays |
| 500 | Ag | 16 | 15 | 0.14 | 0.0659 ± 0.0044 | 5.21 ± 0.35 | 0 | 0 | 0.4 | not resolved | vibrates |
| 600 | Li | 40 | 39 | 0.33 | 0.1157 ± 0.0034 | 9.13 ± 0.27 | 0 | 0 | 1.2 | not resolved | vibrates |
| 600 | Na | 104 | 104 | 0.12 | 0.0586 ± 0.0007 | 4.62 ± 0.06 | 0 | 0 | 0.5 | not resolved | vibrates |
| 600 | Cl | 192 | 149 | 0.18 | 0.0687 ± 0.0021 | 5.42 ± 0.16 | 0 | 0 | 1.3 | not resolved | vibrates |
| 600 | Cu | 32 | 1 | 0.47 | none | none | 2 | 0 | 4.7 | not resolved | changes place |
| 600 | Ag | 16 | 10 | 0.14 | 0.0959 ± 0.0092 | 7.57 ± 0.73 | 2 | 0 | 4.0 | not resolved | changes place |
| 700 | Li | 40 | 25 | 0.43 | 0.1502 ± 0.0057 | 11.86 ± 0.45 | 9 | 0 | 4.3 | not resolved | changes place |
| 700 | Na | 104 | 90 | 0.20 | 0.0807 ± 0.0022 | 6.37 ± 0.17 | 11 | 0 | 4.1 | not resolved | changes place |
| 700 | Cl | 192 | 147 | 0.39 | 0.0876 ± 0.0032 | 6.92 ± 0.25 | 0 | 0 | 1.3 | not resolved | vibrates |
| 700 | Cu | 32 | 0 | 1.82 | none | none | 19 | 4 | 9.1 | 7.04e-6 ± 1.41e-6 | diffuses |
| 700 | Ag | 16 | 5 | 0.40 | 0.1367 ± 0.0095 | 10.79 ± 0.75 | 4 | 1 | 12.0 | not resolved | changes place |

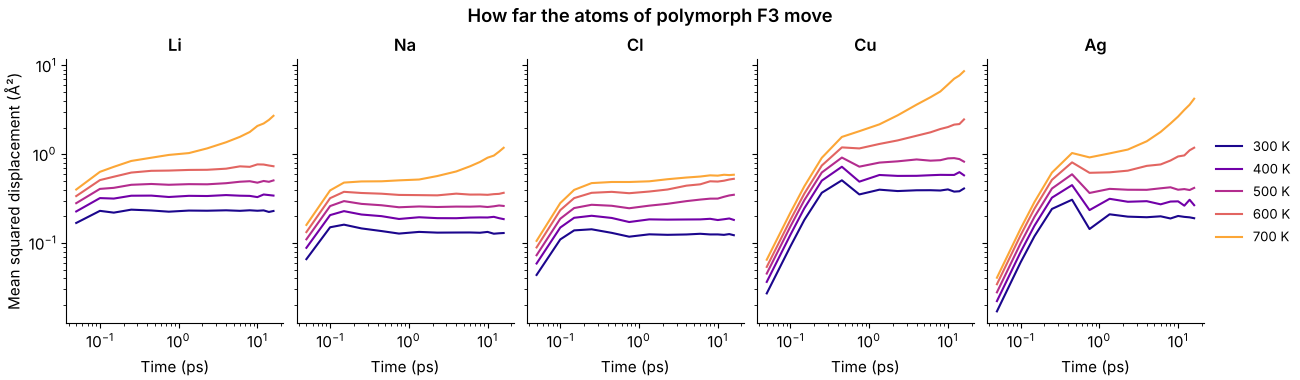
Each element's mean squared displacement against time in polymorph F3, with no defects put in. A level line is bounded motion, such as vibration or a group's turning, and one that keeps rising is hopping, diffusion or the sliding of layers or chains.

### Radial distributions

g(r) is the density of one element's atoms at a distance r from another's, over their mean density. It was gathered in the mean cell in steps of 0.05 Å, and is printed in steps of 0.1 Å from the first that isn't empty.

At 300 K:

| r (Å) | Li–Li | Li–Na | Li–Cl | Li–Cu | Li–Ag | Na–Na | Na–Cl | Na–Cu | Na–Ag | Cl–Cl | Cl–Cu | Cl–Ag | Cu–Cu | Cu–Ag | Ag–Ag |
| --- | --- | --- | --- | --- | --- | --- | --- | --- | --- | --- | --- | --- | --- | --- | --- |
| 2.05 | 0 | 0 | 0.01 | 0 | 0 | 0 | 0 | 0 | 0 | 0 | 0.13 | 0 | 0 | 0 | 0 |
| 2.15 | 0 | 0 | 0.19 | 0 | 0 | 0 | 0 | 0 | 0 | 0 | 2.97 | 0 | 0 | 0 | 0 |
| 2.25 | 0 | 0 | 1.39 | 0 | 0 | 0 | 0 | 0 | 0 | 0 | 6.25 | 0 | 0 | 0 | 0 |
| 2.35 | 0 | 0 | 3.77 | 0 | 0 | 0 | 0.01 | 0 | 0 | 0 | 3.96 | 0.10 | 0 | 0 | 0 |
| 2.45 | 0 | 0 | 5.24 | 0 | 0 | 0 | 0.20 | 0 | 0 | 0 | 2.39 | 1.21 | 0.12 | 0 | 0 |
| 2.55 | 0 | 0 | 5.03 | 0 | 0 | 0 | 1.82 | 0 | 0 | 0 | 1.76 | 3.85 | 0.08 | 0 | 0 |
| 2.65 | 0 | 0 | 4.00 | 0 | 0 | 0 | 5.18 | 0 | 0 | 0 | 1.44 | 5.37 | 0.21 | 0 | 0 |
| 2.75 | 0 | 0 | 2.66 | 0 | 0 | 0 | 6.77 | 0 | 0 | 0 | 1.13 | 5.34 | 0.23 | 0 | 0 |
| 2.85 | 0 | 0 | 1.85 | 0.03 | 0 | 0 | 5.75 | 0 | 0 | 0 | 0.93 | 3.64 | 0.59 | 0 | 0 |
| 2.95 | 0 | 0 | 1.29 | 0 | 0 | 0 | 3.36 | 0.05 | 0 | 0 | 0.81 | 2.54 | 0.35 | 0.06 | 0 |
| 3.05 | 0.02 | 0 | 0.71 | 0.03 | 0.02 | 0 | 1.61 | 0.10 | 0 | 0 | 0.64 | 1.46 | 0.38 | 0.03 | 0 |
| 3.15 | 0.08 | 0.01 | 0.53 | 0.21 | 0.12 | 0 | 0.63 | 0.23 | 0.03 | 0.01 | 0.72 | 0.67 | 0.58 | 0.05 | 0 |
| 3.25 | 0.18 | 0.10 | 0.37 | 0.57 | 0.30 | 0 | 0.23 | 0.54 | 0.08 | 0.06 | 0.68 | 0.53 | 0.36 | 0.26 | 0.19 |
| 3.35 | 0.50 | 0.41 | 0.26 | 0.98 | 0.37 | 0.05 | 0.08 | 0.93 | 0.23 | 0.32 | 0.83 | 0.38 | 0.78 | 0.56 | 0 |
| 3.45 | 1.26 | 0.97 | 0.28 | 1.74 | 0.84 | 0.22 | 0.03 | 1.64 | 0.68 | 0.87 | 0.76 | 0.25 | 0.68 | 0.97 | 1.01 |
| 3.55 | 2.29 | 2.07 | 0.23 | 2.35 | 1.44 | 0.74 | 0.01 | 2.82 | 1.20 | 1.86 | 0.78 | 0.17 | 0.44 | 1.90 | 2.17 |
| 3.65 | 2.27 | 3.22 | 0.25 | 2.55 | 2.32 | 1.89 | 0.01 | 3.55 | 2.67 | 2.92 | 0.67 | 0.12 | 0.78 | 2.34 | 3.63 |
| 3.75 | 3.04 | 4.01 | 0.18 | 2.62 | 2.95 | 3.32 | 0.01 | 4.23 | 3.62 | 3.78 | 0.52 | 0.10 | 0.74 | 3.31 | 5.02 |
| 3.85 | 2.81 | 4.69 | 0.11 | 2.37 | 3.62 | 4.41 | 0.02 | 4.09 | 4.17 | 4.07 | 0.44 | 0.06 | 0.46 | 3.72 | 4.70 |
| 3.95 | 2.59 | 4.35 | 0.10 | 2.28 | 3.61 | 4.69 | 0.06 | 4.02 | 3.99 | 3.87 | 0.36 | 0.07 | 0.45 | 4.25 | 4.86 |
| 4.05 | 2.57 | 3.58 | 0.10 | 1.89 | 3.46 | 3.76 | 0.14 | 3.47 | 3.10 | 3.08 | 0.29 | 0.11 | 0.32 | 4.34 | 3.27 |
| 4.15 | 1.82 | 2.67 | 0.19 | 1.31 | 2.89 | 2.19 | 0.26 | 2.85 | 2.11 | 2.07 | 0.39 | 0.25 | 0.22 | 3.31 | 1.46 |
| 4.25 | 1.07 | 1.68 | 0.37 | 1.04 | 1.83 | 1.12 | 0.43 | 2.07 | 1.24 | 1.34 | 0.50 | 0.41 | 0.24 | 2.43 | 0.67 |
| 4.35 | 0.61 | 1.08 | 0.58 | 0.66 | 1.18 | 0.41 | 0.68 | 1.37 | 0.67 | 0.95 | 0.71 | 0.61 | 0.13 | 1.79 | 0.32 |
| 4.45 | 0.28 | 0.64 | 0.87 | 0.43 | 0.64 | 0.12 | 0.94 | 0.80 | 0.37 | 0.67 | 0.86 | 0.89 | 0.01 | 1.10 | 0 |
| 4.55 | 0.21 | 0.31 | 1.15 | 0.26 | 0.27 | 0.02 | 1.13 | 0.46 | 0.14 | 0.42 | 1.06 | 1.15 | 0.11 | 0.62 | 0.05 |
| 4.65 | 0.13 | 0.13 | 1.32 | 0.20 | 0.12 | 0 | 1.36 | 0.26 | 0.07 | 0.28 | 1.21 | 1.26 | 0.05 | 0.26 | 0 |
| 4.75 | 0.25 | 0.06 | 1.36 | 0.24 | 0.05 | 0 | 1.40 | 0.16 | 0.04 | 0.21 | 1.40 | 1.41 | 0.19 | 0.16 | 0 |
| 4.85 | 0.34 | 0.08 | 1.33 | 0.32 | 0 | 0 | 1.31 | 0.17 | 0.01 | 0.18 | 1.27 | 1.42 | 0.39 | 0.11 | 0 |
| 4.95 | 0.50 | 0.16 | 1.20 | 0.51 | 0.06 | 0.01 | 1.22 | 0.13 | 0.06 | 0.18 | 1.20 | 1.39 | 0.47 | 0.15 | 0 |
| 5.05 | 0.45 | 0.30 | 1.02 | 0.66 | 0.14 | 0.05 | 1.04 | 0.15 | 0.17 | 0.18 | 1.00 | 1.07 | 0.58 | 0.23 | 0 |
| 5.15 | 0.37 | 0.54 | 0.83 | 0.81 | 0.35 | 0.22 | 0.77 | 0.12 | 0.45 | 0.23 | 0.77 | 0.81 | 0.87 | 0.29 | 0 |
| 5.25 | 0.37 | 0.74 | 0.68 | 1.03 | 0.64 | 0.62 | 0.55 | 0.15 | 0.74 | 0.35 | 0.65 | 0.54 | 0.77 | 0.41 | 0 |
| 5.35 | 0.39 | 0.86 | 0.54 | 0.98 | 0.76 | 1.20 | 0.43 | 0.13 | 1.33 | 0.61 | 0.51 | 0.34 | 1.06 | 0.45 | 0 |
| 5.45 | 0.39 | 0.88 | 0.54 | 1.03 | 0.85 | 1.68 | 0.40 | 0.15 | 1.41 | 0.82 | 0.61 | 0.30 | 1.03 | 0.59 | 0 |
| 5.55 | 0.38 | 0.77 | 0.69 | 1.09 | 0.88 | 1.70 | 0.47 | 0.10 | 1.41 | 0.92 | 0.78 | 0.37 | 1.32 | 0.91 | 0 |
| 5.65 | 0.34 | 0.57 | 0.97 | 1.16 | 0.63 | 1.41 | 0.62 | 0.09 | 1.17 | 0.82 | 1.10 | 0.56 | 1.49 | 0.76 | 0 |
| 5.75 | 0.27 | 0.42 | 1.36 | 1.38 | 0.48 | 0.85 | 0.88 | 0.11 | 0.77 | 0.60 | 1.42 | 1.04 | 1.56 | 0.82 | 0.03 |
| 5.85 | 0.25 | 0.28 | 1.84 | 1.29 | 0.34 | 0.41 | 1.33 | 0.12 | 0.39 | 0.42 | 1.70 | 1.55 | 1.55 | 0.75 | 0.03 |
| 5.95 | 0.23 | 0.18 | 2.22 | 1.31 | 0.20 | 0.18 | 1.98 | 0.21 | 0.19 | 0.40 | 1.94 | 2.23 | 1.35 | 0.54 | 0.03 |

At 400 K:

| r (Å) | Li–Li | Li–Na | Li–Cl | Li–Cu | Li–Ag | Na–Na | Na–Cl | Na–Cu | Na–Ag | Cl–Cl | Cl–Cu | Cl–Ag | Cu–Cu | Cu–Ag | Ag–Ag |
| --- | --- | --- | --- | --- | --- | --- | --- | --- | --- | --- | --- | --- | --- | --- | --- |
| 2.05 | 0 | 0 | 0.02 | 0 | 0 | 0 | 0 | 0 | 0 | 0 | 0.30 | 0 | 0 | 0 | 0 |
| 2.15 | 0 | 0 | 0.45 | 0 | 0 | 0 | 0 | 0 | 0 | 0 | 3.09 | 0 | 0 | 0 | 0 |
| 2.25 | 0 | 0 | 1.97 | 0 | 0 | 0 | 0 | 0 | 0 | 0 | 5.77 | 0.01 | 0 | 0 | 0 |
| 2.35 | 0 | 0 | 3.96 | 0 | 0 | 0 | 0.03 | 0 | 0 | 0 | 4.37 | 0.19 | 0 | 0 | 0 |
| 2.45 | 0 | 0 | 4.74 | 0 | 0 | 0 | 0.45 | 0 | 0 | 0 | 2.57 | 1.62 | 0 | 0 | 0 |
| 2.55 | 0 | 0 | 4.51 | 0 | 0 | 0 | 2.24 | 0 | 0 | 0 | 1.61 | 4.01 | 0.27 | 0 | 0 |
| 2.65 | 0 | 0 | 3.68 | 0 | 0 | 0 | 4.75 | 0 | 0 | 0 | 1.32 | 5.03 | 0.22 | 0.04 | 0 |
| 2.75 | 0.02 | 0 | 2.53 | 0.04 | 0 | 0 | 5.96 | 0.01 | 0 | 0 | 1.04 | 4.56 | 0.44 | 0 | 0 |
| 2.85 | 0 | 0 | 1.74 | 0.03 | 0 | 0 | 5.22 | 0.03 | 0 | 0 | 0.86 | 3.62 | 0.54 | 0.13 | 0 |
| 2.95 | 0.02 | 0 | 1.29 | 0.14 | 0.02 | 0 | 3.42 | 0.05 | 0.01 | 0 | 0.81 | 2.32 | 0.44 | 0.12 | 0 |
| 3.05 | 0.09 | 0.01 | 0.94 | 0.23 | 0.11 | 0 | 1.92 | 0.19 | 0 | 0 | 0.78 | 1.64 | 0.41 | 0.14 | 0.11 |
| 3.15 | 0.21 | 0.07 | 0.71 | 0.50 | 0.17 | 0 | 0.99 | 0.40 | 0.06 | 0.01 | 0.64 | 0.90 | 0.54 | 0.18 | 0.21 |
| 3.25 | 0.29 | 0.28 | 0.52 | 0.54 | 0.27 | 0.03 | 0.48 | 0.72 | 0.09 | 0.11 | 0.65 | 0.60 | 0.61 | 0.49 | 0.29 |
| 3.35 | 0.66 | 0.57 | 0.38 | 1.37 | 0.57 | 0.11 | 0.21 | 1.19 | 0.41 | 0.38 | 0.71 | 0.40 | 0.41 | 0.80 | 0.37 |
| 3.45 | 1.17 | 1.19 | 0.30 | 1.57 | 1.01 | 0.34 | 0.09 | 1.72 | 0.84 | 0.97 | 0.75 | 0.32 | 0.65 | 1.42 | 1.45 |
| 3.55 | 2.03 | 1.99 | 0.27 | 1.85 | 1.35 | 0.97 | 0.04 | 2.45 | 1.48 | 1.82 | 0.73 | 0.29 | 0.59 | 1.83 | 1.86 |
| 3.65 | 2.38 | 3.02 | 0.22 | 2.27 | 2.21 | 1.81 | 0.02 | 3.31 | 2.34 | 2.77 | 0.70 | 0.19 | 0.48 | 2.88 | 2.30 |
| 3.75 | 2.70 | 3.71 | 0.18 | 2.26 | 2.39 | 3.05 | 0.02 | 3.69 | 3.11 | 3.50 | 0.57 | 0.14 | 0.53 | 2.80 | 3.94 |
| 3.85 | 2.38 | 3.93 | 0.18 | 1.96 | 3.27 | 3.91 | 0.05 | 3.71 | 3.73 | 3.75 | 0.50 | 0.12 | 0.47 | 3.52 | 4.78 |
| 3.95 | 2.57 | 3.92 | 0.13 | 2.17 | 3.48 | 4.00 | 0.08 | 3.74 | 3.64 | 3.59 | 0.48 | 0.13 | 0.43 | 3.68 | 4.80 |
| 4.05 | 2.17 | 3.50 | 0.18 | 1.81 | 3.16 | 3.52 | 0.15 | 3.28 | 3.09 | 2.98 | 0.45 | 0.19 | 0.33 | 3.64 | 2.94 |
| 4.15 | 1.86 | 2.82 | 0.23 | 1.42 | 2.67 | 2.57 | 0.28 | 2.79 | 2.25 | 2.29 | 0.49 | 0.27 | 0.21 | 2.94 | 2.14 |
| 4.25 | 1.24 | 2.06 | 0.40 | 1.14 | 2.23 | 1.47 | 0.45 | 2.19 | 1.51 | 1.60 | 0.55 | 0.43 | 0.27 | 2.57 | 1.25 |
| 4.35 | 0.89 | 1.40 | 0.59 | 0.91 | 1.39 | 0.80 | 0.63 | 1.64 | 0.92 | 1.17 | 0.69 | 0.53 | 0.16 | 1.81 | 0.71 |
| 4.45 | 0.52 | 0.80 | 0.77 | 0.63 | 1.02 | 0.28 | 0.85 | 1.11 | 0.54 | 0.78 | 0.80 | 0.78 | 0.21 | 1.14 | 0.15 |
| 4.55 | 0.32 | 0.47 | 0.98 | 0.50 | 0.48 | 0.13 | 1.07 | 0.67 | 0.28 | 0.51 | 0.97 | 1.04 | 0.11 | 0.96 | 0.10 |
| 4.65 | 0.27 | 0.26 | 1.17 | 0.42 | 0.17 | 0.05 | 1.26 | 0.46 | 0.16 | 0.35 | 1.09 | 1.18 | 0.18 | 0.52 | 0 |
| 4.75 | 0.29 | 0.15 | 1.26 | 0.34 | 0.15 | 0.02 | 1.31 | 0.28 | 0.09 | 0.24 | 1.19 | 1.29 | 0.19 | 0.45 | 0 |
| 4.85 | 0.34 | 0.15 | 1.27 | 0.39 | 0.08 | 0.01 | 1.26 | 0.22 | 0.07 | 0.22 | 1.25 | 1.36 | 0.49 | 0.16 | 0.04 |
| 4.95 | 0.52 | 0.27 | 1.21 | 0.52 | 0.10 | 0.04 | 1.20 | 0.19 | 0.08 | 0.19 | 1.13 | 1.28 | 0.53 | 0.23 | 0 |
| 5.05 | 0.39 | 0.38 | 1.06 | 0.70 | 0.26 | 0.10 | 1.03 | 0.16 | 0.25 | 0.22 | 1.02 | 1.09 | 0.71 | 0.20 | 0 |
| 5.15 | 0.39 | 0.51 | 0.89 | 0.68 | 0.31 | 0.28 | 0.84 | 0.15 | 0.46 | 0.27 | 0.92 | 0.90 | 0.70 | 0.34 | 0 |
| 5.25 | 0.33 | 0.69 | 0.76 | 0.81 | 0.51 | 0.61 | 0.66 | 0.14 | 0.76 | 0.38 | 0.68 | 0.63 | 0.91 | 0.35 | 0 |
| 5.35 | 0.42 | 0.75 | 0.67 | 0.92 | 0.69 | 1.02 | 0.54 | 0.14 | 1.09 | 0.54 | 0.71 | 0.51 | 0.80 | 0.52 | 0 |
| 5.45 | 0.34 | 0.73 | 0.68 | 1.07 | 0.58 | 1.42 | 0.49 | 0.13 | 1.28 | 0.72 | 0.73 | 0.40 | 0.91 | 0.57 | 0 |
| 5.55 | 0.32 | 0.68 | 0.83 | 1.04 | 0.76 | 1.48 | 0.51 | 0.15 | 1.22 | 0.82 | 0.90 | 0.50 | 1.13 | 0.63 | 0 |
| 5.65 | 0.33 | 0.54 | 1.00 | 1.13 | 0.62 | 1.32 | 0.67 | 0.11 | 1.04 | 0.75 | 1.07 | 0.61 | 1.31 | 0.72 | 0 |
| 5.75 | 0.31 | 0.48 | 1.28 | 1.24 | 0.53 | 0.94 | 0.93 | 0.15 | 0.87 | 0.64 | 1.36 | 1.10 | 1.43 | 0.69 | 0.03 |
| 5.85 | 0.32 | 0.33 | 1.69 | 1.31 | 0.43 | 0.65 | 1.34 | 0.19 | 0.52 | 0.54 | 1.55 | 1.42 | 1.31 | 0.77 | 0.03 |
| 5.95 | 0.24 | 0.25 | 2.03 | 1.25 | 0.44 | 0.34 | 1.84 | 0.25 | 0.34 | 0.48 | 1.74 | 2.10 | 1.32 | 0.55 | 0 |

At 500 K:

| r (Å) | Li–Li | Li–Na | Li–Cl | Li–Cu | Li–Ag | Na–Na | Na–Cl | Na–Cu | Na–Ag | Cl–Cl | Cl–Cu | Cl–Ag | Cu–Cu | Cu–Ag | Ag–Ag |
| --- | --- | --- | --- | --- | --- | --- | --- | --- | --- | --- | --- | --- | --- | --- | --- |
| 1.95 | 0 | 0 | 0 | 0 | 0 | 0 | 0 | 0 | 0 | 0 | 0.01 | 0 | 0 | 0 | 0 |
| 2.05 | 0 | 0 | 0.09 | 0 | 0 | 0 | 0 | 0 | 0 | 0 | 0.52 | 0 | 0 | 0 | 0 |
| 2.15 | 0 | 0 | 0.71 | 0 | 0 | 0 | 0 | 0 | 0 | 0 | 3.27 | 0 | 0 | 0 | 0 |
| 2.25 | 0 | 0 | 2.18 | 0 | 0 | 0 | 0 | 0 | 0 | 0 | 5.27 | 0.03 | 0 | 0 | 0 |
| 2.35 | 0 | 0 | 4.06 | 0 | 0 | 0 | 0.06 | 0 | 0 | 0 | 4.15 | 0.38 | 0 | 0 | 0 |
| 2.45 | 0 | 0 | 4.48 | 0 | 0 | 0 | 0.65 | 0 | 0 | 0 | 2.76 | 1.80 | 0.04 | 0.04 | 0 |
| 2.55 | 0 | 0 | 3.98 | 0 | 0 | 0 | 2.40 | 0 | 0 | 0 | 1.73 | 3.66 | 0.32 | 0 | 0 |
| 2.65 | 0 | 0 | 3.35 | 0.01 | 0.03 | 0 | 4.53 | 0.02 | 0 | 0 | 1.28 | 4.71 | 0.52 | 0.18 | 0 |
| 2.75 | 0 | 0 | 2.53 | 0.04 | 0.03 | 0 | 5.51 | 0.02 | 0 | 0 | 1.03 | 4.20 | 0.38 | 0.28 | 0 |
| 2.85 | 0.06 | 0.01 | 1.76 | 0.20 | 0.05 | 0 | 4.82 | 0.08 | 0 | 0 | 0.88 | 3.59 | 0.45 | 0.26 | 0 |
| 2.95 | 0.08 | 0.01 | 1.39 | 0.19 | 0.02 | 0 | 3.35 | 0.11 | 0.01 | 0 | 0.80 | 2.38 | 0.51 | 0.30 | 0 |
| 3.05 | 0.02 | 0.04 | 1.06 | 0.34 | 0.11 | 0.01 | 2.12 | 0.30 | 0.06 | 0 | 0.76 | 1.67 | 0.39 | 0.33 | 0.45 |
| 3.15 | 0.30 | 0.18 | 0.74 | 0.67 | 0.25 | 0.02 | 1.23 | 0.50 | 0.10 | 0.04 | 0.76 | 1.09 | 0.47 | 0.50 | 0.11 |
| 3.25 | 0.55 | 0.33 | 0.59 | 0.84 | 0.59 | 0.06 | 0.63 | 0.81 | 0.24 | 0.14 | 0.74 | 0.70 | 0.44 | 0.66 | 0.59 |
| 3.35 | 0.87 | 0.77 | 0.47 | 1.12 | 0.59 | 0.19 | 0.33 | 1.23 | 0.58 | 0.46 | 0.77 | 0.56 | 0.47 | 1.11 | 0.92 |
| 3.45 | 1.25 | 1.18 | 0.39 | 1.59 | 1.17 | 0.49 | 0.17 | 1.73 | 0.93 | 1.03 | 0.70 | 0.43 | 0.33 | 1.34 | 1.58 |
| 3.55 | 1.83 | 1.97 | 0.29 | 1.90 | 1.95 | 1.02 | 0.09 | 2.51 | 1.50 | 1.74 | 0.65 | 0.25 | 0.68 | 1.76 | 2.31 |
| 3.65 | 1.95 | 2.83 | 0.25 | 1.95 | 2.14 | 1.82 | 0.06 | 3.09 | 2.16 | 2.55 | 0.61 | 0.22 | 0.49 | 2.27 | 2.81 |
| 3.75 | 2.32 | 3.19 | 0.20 | 1.86 | 2.68 | 2.66 | 0.04 | 3.35 | 2.72 | 3.22 | 0.55 | 0.22 | 0.61 | 2.73 | 2.81 |
| 3.85 | 2.51 | 3.57 | 0.20 | 2.00 | 3.12 | 3.39 | 0.06 | 3.39 | 3.07 | 3.60 | 0.54 | 0.19 | 0.41 | 3.30 | 3.31 |
| 3.95 | 2.14 | 3.75 | 0.17 | 1.77 | 2.68 | 3.77 | 0.09 | 3.32 | 3.13 | 3.45 | 0.52 | 0.25 | 0.37 | 3.45 | 3.07 |
| 4.05 | 2.03 | 3.43 | 0.20 | 1.69 | 3.01 | 3.27 | 0.15 | 3.19 | 2.84 | 3.01 | 0.45 | 0.20 | 0.33 | 3.13 | 2.92 |
| 4.15 | 1.91 | 2.74 | 0.31 | 1.41 | 2.32 | 2.73 | 0.26 | 2.66 | 2.38 | 2.42 | 0.53 | 0.36 | 0.32 | 2.81 | 2.61 |
| 4.25 | 1.28 | 2.15 | 0.42 | 1.18 | 1.80 | 1.76 | 0.40 | 2.17 | 1.60 | 1.75 | 0.51 | 0.45 | 0.25 | 2.26 | 2.02 |
| 4.35 | 0.97 | 1.58 | 0.57 | 0.98 | 1.34 | 1.07 | 0.60 | 1.69 | 1.25 | 1.29 | 0.68 | 0.57 | 0.23 | 1.80 | 0.83 |
| 4.45 | 0.82 | 1.06 | 0.73 | 0.66 | 1.08 | 0.57 | 0.82 | 1.23 | 0.82 | 0.87 | 0.84 | 0.69 | 0.24 | 1.30 | 0.53 |
| 4.55 | 0.52 | 0.71 | 0.95 | 0.65 | 0.72 | 0.25 | 0.99 | 0.90 | 0.49 | 0.60 | 0.96 | 0.96 | 0.21 | 0.84 | 0.40 |
| 4.65 | 0.32 | 0.40 | 1.10 | 0.53 | 0.52 | 0.10 | 1.18 | 0.62 | 0.40 | 0.40 | 1.11 | 1.07 | 0.16 | 0.75 | 0.14 |
| 4.75 | 0.38 | 0.29 | 1.15 | 0.59 | 0.26 | 0.03 | 1.26 | 0.49 | 0.17 | 0.32 | 1.16 | 1.05 | 0.37 | 0.64 | 0.09 |
| 4.85 | 0.23 | 0.26 | 1.19 | 0.59 | 0.26 | 0.03 | 1.27 | 0.36 | 0.15 | 0.22 | 1.18 | 1.25 | 0.46 | 0.33 | 0.09 |
| 4.95 | 0.29 | 0.28 | 1.18 | 0.58 | 0.24 | 0.06 | 1.22 | 0.28 | 0.21 | 0.21 | 1.10 | 1.15 | 0.51 | 0.50 | 0.04 |
| 5.05 | 0.34 | 0.41 | 1.11 | 0.60 | 0.36 | 0.13 | 1.05 | 0.22 | 0.29 | 0.22 | 1.05 | 1.10 | 0.43 | 0.40 | 0.04 |
| 5.15 | 0.36 | 0.52 | 1.01 | 0.86 | 0.35 | 0.34 | 0.89 | 0.24 | 0.49 | 0.30 | 0.91 | 0.97 | 0.84 | 0.33 | 0 |
| 5.25 | 0.24 | 0.61 | 0.82 | 0.85 | 0.55 | 0.60 | 0.71 | 0.16 | 0.81 | 0.38 | 0.84 | 0.72 | 0.92 | 0.39 | 0.04 |
| 5.35 | 0.34 | 0.62 | 0.73 | 0.85 | 0.55 | 0.90 | 0.59 | 0.16 | 0.96 | 0.52 | 0.81 | 0.59 | 0.83 | 0.60 | 0 |
| 5.45 | 0.46 | 0.70 | 0.74 | 0.94 | 0.48 | 1.21 | 0.51 | 0.15 | 1.03 | 0.70 | 0.82 | 0.54 | 0.95 | 0.43 | 0.04 |
| 5.55 | 0.34 | 0.63 | 0.79 | 1.13 | 0.61 | 1.32 | 0.54 | 0.17 | 1.07 | 0.75 | 0.89 | 0.63 | 1.20 | 0.53 | 0 |
| 5.65 | 0.36 | 0.53 | 0.99 | 1.09 | 0.63 | 1.27 | 0.69 | 0.17 | 1.01 | 0.74 | 1.10 | 0.79 | 1.28 | 0.60 | 0 |
| 5.75 | 0.34 | 0.48 | 1.29 | 1.15 | 0.41 | 0.98 | 0.90 | 0.20 | 0.79 | 0.65 | 1.27 | 1.07 | 1.39 | 0.63 | 0.03 |
| 5.85 | 0.37 | 0.38 | 1.55 | 1.28 | 0.44 | 0.74 | 1.28 | 0.23 | 0.68 | 0.58 | 1.47 | 1.51 | 1.21 | 0.74 | 0.15 |
| 5.95 | 0.39 | 0.36 | 1.88 | 1.14 | 0.50 | 0.47 | 1.75 | 0.31 | 0.51 | 0.54 | 1.61 | 1.84 | 1.14 | 0.61 | 0.09 |

At 600 K:

| r (Å) | Li–Li | Li–Na | Li–Cl | Li–Cu | Li–Ag | Na–Na | Na–Cl | Na–Cu | Na–Ag | Cl–Cl | Cl–Cu | Cl–Ag | Cu–Cu | Cu–Ag | Ag–Ag |
| --- | --- | --- | --- | --- | --- | --- | --- | --- | --- | --- | --- | --- | --- | --- | --- |
| 1.95 | 0 | 0 | 0 | 0 | 0 | 0 | 0 | 0 | 0 | 0 | 0.03 | 0 | 0 | 0 | 0 |
| 2.05 | 0 | 0 | 0.13 | 0 | 0 | 0 | 0 | 0 | 0 | 0 | 0.74 | 0 | 0 | 0 | 0 |
| 2.15 | 0 | 0 | 1.07 | 0 | 0 | 0 | 0 | 0 | 0 | 0 | 3.50 | 0 | 0 | 0 | 0 |
| 2.25 | 0 | 0 | 2.66 | 0 | 0 | 0 | 0.02 | 0 | 0 | 0 | 5.28 | 0.06 | 0 | 0 | 0 |
| 2.35 | 0 | 0 | 3.91 | 0.02 | 0 | 0 | 0.12 | 0 | 0 | 0 | 4.06 | 0.55 | 0.24 | 0 | 0 |
| 2.45 | 0 | 0 | 4.16 | 0.04 | 0 | 0 | 0.96 | 0 | 0 | 0 | 2.52 | 2.31 | 0.57 | 0.04 | 0 |
| 2.55 | 0 | 0 | 3.60 | 0.05 | 0 | 0 | 2.59 | 0.01 | 0 | 0 | 1.68 | 3.67 | 0.53 | 0.41 | 0 |
| 2.65 | 0 | 0 | 2.86 | 0.15 | 0 | 0 | 4.35 | 0.01 | 0 | 0 | 1.26 | 4.17 | 0.57 | 0.79 | 0 |
| 2.75 | 0 | 0 | 2.33 | 0.22 | 0 | 0 | 5.00 | 0.05 | 0.02 | 0 | 1.03 | 3.93 | 0.60 | 1.16 | 0 |
| 2.85 | 0.04 | 0.01 | 1.77 | 0.37 | 0.08 | 0 | 4.43 | 0.19 | 0 | 0 | 0.79 | 3.13 | 0.69 | 1.38 | 0.13 |
| 2.95 | 0.12 | 0.04 | 1.37 | 0.50 | 0.02 | 0 | 3.24 | 0.37 | 0.02 | 0 | 0.77 | 2.30 | 0.85 | 1.09 | 0.37 |
| 3.05 | 0.24 | 0.12 | 1.14 | 0.58 | 0.20 | 0 | 2.20 | 0.54 | 0.10 | 0.01 | 0.68 | 1.64 | 0.49 | 1.00 | 0.12 |
| 3.15 | 0.48 | 0.28 | 0.91 | 0.85 | 0.39 | 0.04 | 1.35 | 0.80 | 0.17 | 0.05 | 0.74 | 1.24 | 0.53 | 1.28 | 0.43 |
| 3.25 | 0.72 | 0.52 | 0.74 | 0.95 | 0.68 | 0.11 | 0.84 | 1.07 | 0.32 | 0.19 | 0.69 | 0.89 | 0.63 | 1.18 | 1.21 |
| 3.35 | 1.13 | 0.84 | 0.61 | 1.02 | 1.17 | 0.29 | 0.48 | 1.42 | 0.74 | 0.50 | 0.67 | 0.71 | 0.43 | 1.30 | 0.86 |
| 3.45 | 1.73 | 1.47 | 0.51 | 1.11 | 1.32 | 0.62 | 0.29 | 1.70 | 0.93 | 0.99 | 0.75 | 0.56 | 0.47 | 1.65 | 1.33 |
| 3.55 | 1.54 | 2.01 | 0.37 | 1.53 | 1.98 | 1.19 | 0.19 | 2.13 | 1.32 | 1.72 | 0.62 | 0.41 | 0.44 | 1.88 | 2.01 |
| 3.65 | 1.81 | 2.38 | 0.30 | 1.62 | 1.99 | 1.81 | 0.13 | 2.40 | 1.86 | 2.38 | 0.70 | 0.35 | 0.54 | 1.94 | 2.79 |
| 3.75 | 2.19 | 2.87 | 0.26 | 1.67 | 2.53 | 2.51 | 0.08 | 2.63 | 2.47 | 3.01 | 0.61 | 0.23 | 0.38 | 2.21 | 2.34 |
| 3.85 | 1.99 | 3.32 | 0.22 | 1.53 | 3.05 | 2.99 | 0.08 | 2.49 | 2.74 | 3.30 | 0.61 | 0.29 | 0.27 | 2.63 | 2.51 |
| 3.95 | 2.13 | 3.17 | 0.26 | 1.44 | 2.48 | 3.20 | 0.11 | 2.80 | 2.84 | 3.26 | 0.59 | 0.25 | 0.36 | 2.07 | 1.98 |
| 4.05 | 1.77 | 3.06 | 0.23 | 1.44 | 2.48 | 3.09 | 0.17 | 2.62 | 2.46 | 3.00 | 0.59 | 0.27 | 0.42 | 2.16 | 2.99 |
| 4.15 | 1.45 | 2.79 | 0.34 | 1.40 | 2.03 | 2.57 | 0.25 | 2.46 | 2.50 | 2.51 | 0.55 | 0.33 | 0.48 | 2.08 | 1.54 |
| 4.25 | 1.36 | 2.30 | 0.43 | 1.28 | 1.59 | 1.93 | 0.38 | 2.12 | 1.90 | 1.94 | 0.66 | 0.46 | 0.37 | 1.72 | 1.93 |
| 4.35 | 1.03 | 1.77 | 0.56 | 0.99 | 1.51 | 1.33 | 0.51 | 1.78 | 1.58 | 1.49 | 0.70 | 0.52 | 0.18 | 1.49 | 1.74 |
| 4.45 | 0.76 | 1.28 | 0.73 | 0.97 | 0.92 | 0.82 | 0.69 | 1.41 | 1.02 | 1.02 | 0.76 | 0.73 | 0.26 | 1.29 | 1.56 |
| 4.55 | 0.57 | 0.92 | 0.84 | 0.85 | 0.77 | 0.46 | 0.95 | 1.15 | 0.73 | 0.71 | 0.88 | 0.92 | 0.28 | 1.17 | 0.92 |
| 4.65 | 0.46 | 0.61 | 0.99 | 0.75 | 0.51 | 0.25 | 1.09 | 0.96 | 0.54 | 0.49 | 0.97 | 0.96 | 0.48 | 0.95 | 0.39 |
| 4.75 | 0.40 | 0.45 | 1.16 | 0.74 | 0.39 | 0.12 | 1.17 | 0.76 | 0.36 | 0.33 | 1.07 | 1.06 | 0.45 | 0.68 | 0.14 |
| 4.85 | 0.22 | 0.43 | 1.14 | 0.76 | 0.39 | 0.08 | 1.29 | 0.59 | 0.36 | 0.27 | 1.06 | 1.14 | 0.50 | 0.79 | 0.18 |
| 4.95 | 0.27 | 0.39 | 1.11 | 0.77 | 0.36 | 0.09 | 1.22 | 0.47 | 0.35 | 0.22 | 1.12 | 1.12 | 0.47 | 0.80 | 0.13 |
| 5.05 | 0.29 | 0.46 | 1.06 | 0.87 | 0.41 | 0.17 | 1.10 | 0.48 | 0.34 | 0.24 | 1.03 | 1.03 | 0.42 | 0.58 | 0.04 |
| 5.15 | 0.27 | 0.52 | 0.97 | 0.73 | 0.50 | 0.35 | 0.96 | 0.44 | 0.50 | 0.29 | 1.07 | 0.95 | 0.68 | 0.75 | 0 |
| 5.25 | 0.25 | 0.58 | 0.84 | 0.96 | 0.56 | 0.58 | 0.76 | 0.38 | 0.67 | 0.40 | 1.00 | 0.87 | 0.69 | 0.79 | 0.08 |
| 5.35 | 0.32 | 0.57 | 0.79 | 1.03 | 0.53 | 0.86 | 0.63 | 0.37 | 0.76 | 0.52 | 1.01 | 0.69 | 0.83 | 0.47 | 0 |
| 5.45 | 0.34 | 0.60 | 0.83 | 1.05 | 0.48 | 1.07 | 0.55 | 0.29 | 0.81 | 0.65 | 1.01 | 0.69 | 0.90 | 0.63 | 0.07 |
| 5.55 | 0.39 | 0.56 | 0.89 | 0.99 | 0.59 | 1.14 | 0.56 | 0.29 | 0.85 | 0.73 | 1.06 | 0.68 | 0.94 | 0.53 | 0.03 |
| 5.65 | 0.39 | 0.48 | 1.02 | 1.04 | 0.51 | 1.15 | 0.69 | 0.33 | 0.88 | 0.71 | 1.17 | 0.86 | 0.91 | 0.56 | 0.03 |
| 5.75 | 0.43 | 0.47 | 1.24 | 1.05 | 0.56 | 0.97 | 0.91 | 0.35 | 0.80 | 0.68 | 1.26 | 1.16 | 0.95 | 0.76 | 0.10 |
| 5.85 | 0.45 | 0.44 | 1.47 | 1.05 | 0.53 | 0.76 | 1.27 | 0.40 | 0.67 | 0.62 | 1.32 | 1.39 | 0.96 | 0.76 | 0.22 |
| 5.95 | 0.48 | 0.46 | 1.64 | 1.09 | 0.46 | 0.63 | 1.60 | 0.46 | 0.57 | 0.58 | 1.43 | 1.62 | 1.06 | 0.75 | 0.30 |

At 700 K:

| r (Å) | Li–Li | Li–Na | Li–Cl | Li–Cu | Li–Ag | Na–Na | Na–Cl | Na–Cu | Na–Ag | Cl–Cl | Cl–Cu | Cl–Ag | Cu–Cu | Cu–Ag | Ag–Ag |
| --- | --- | --- | --- | --- | --- | --- | --- | --- | --- | --- | --- | --- | --- | --- | --- |
| 1.95 | 0 | 0 | 0.02 | 0 | 0 | 0 | 0 | 0 | 0 | 0 | 0.05 | 0 | 0 | 0 | 0 |
| 2.05 | 0 | 0 | 0.34 | 0 | 0 | 0 | 0 | 0 | 0 | 0 | 1.23 | 0 | 0 | 0 | 0 |
| 2.15 | 0 | 0 | 1.35 | 0 | 0 | 0 | 0 | 0 | 0 | 0 | 3.83 | 0 | 0 | 0 | 0 |
| 2.25 | 0 | 0 | 2.94 | 0 | 0 | 0 | 0.04 | 0 | 0 | 0 | 4.86 | 0.24 | 0.16 | 0 | 0 |
| 2.35 | 0 | 0 | 3.95 | 0.04 | 0 | 0 | 0.27 | 0 | 0 | 0 | 3.96 | 0.82 | 0.30 | 0 | 0 |
| 2.45 | 0.03 | 0 | 3.75 | 0.09 | 0 | 0 | 1.17 | 0 | 0 | 0 | 2.63 | 2.44 | 0.94 | 0.18 | 0 |
| 2.55 | 0 | 0 | 3.43 | 0.12 | 0 | 0 | 2.82 | 0.03 | 0 | 0 | 1.62 | 3.65 | 0.92 | 0.91 | 0 |
| 2.65 | 0.07 | 0 | 2.65 | 0.14 | 0 | 0 | 4.29 | 0.05 | 0.01 | 0 | 1.06 | 4.34 | 1.27 | 0.96 | 0.15 |
| 2.75 | 0.09 | 0.03 | 2.15 | 0.54 | 0.03 | 0 | 4.51 | 0.18 | 0.01 | 0 | 0.85 | 3.47 | 0.97 | 1.29 | 0.29 |
| 2.85 | 0.13 | 0.05 | 1.59 | 0.51 | 0.13 | 0 | 4.00 | 0.32 | 0.05 | 0 | 0.71 | 2.70 | 0.77 | 1.17 | 0.14 |
| 2.95 | 0.22 | 0.10 | 1.39 | 0.85 | 0.30 | 0 | 3.01 | 0.49 | 0.07 | 0 | 0.68 | 2.20 | 1.22 | 1.59 | 0.12 |
| 3.05 | 0.41 | 0.23 | 1.11 | 0.87 | 0.37 | 0.03 | 2.16 | 0.69 | 0.11 | 0.03 | 0.66 | 1.69 | 1.14 | 1.28 | 1.04 |
| 3.15 | 0.47 | 0.34 | 0.90 | 1.07 | 0.48 | 0.09 | 1.51 | 1.02 | 0.27 | 0.08 | 0.67 | 1.33 | 0.90 | 1.61 | 0.43 |
| 3.25 | 0.84 | 0.65 | 0.76 | 1.19 | 0.58 | 0.19 | 1.02 | 1.30 | 0.50 | 0.22 | 0.70 | 1.03 | 0.93 | 1.36 | 1.23 |
| 3.35 | 0.88 | 1.02 | 0.64 | 1.31 | 0.83 | 0.41 | 0.64 | 1.32 | 0.68 | 0.56 | 0.74 | 0.69 | 0.70 | 1.58 | 1.15 |
| 3.45 | 1.36 | 1.45 | 0.59 | 1.42 | 1.06 | 0.70 | 0.41 | 1.42 | 1.14 | 1.01 | 0.67 | 0.68 | 0.43 | 1.82 | 0.91 |
| 3.55 | 1.61 | 2.04 | 0.47 | 1.49 | 1.43 | 1.19 | 0.29 | 1.72 | 1.54 | 1.63 | 0.69 | 0.46 | 0.69 | 1.79 | 1.97 |
| 3.65 | 1.82 | 2.43 | 0.42 | 1.59 | 1.64 | 1.81 | 0.17 | 1.77 | 1.96 | 2.19 | 0.65 | 0.40 | 0.73 | 1.67 | 0.98 |
| 3.75 | 1.93 | 2.73 | 0.34 | 1.37 | 1.86 | 2.36 | 0.15 | 1.87 | 2.35 | 2.86 | 0.71 | 0.29 | 0.74 | 1.68 | 1.62 |
| 3.85 | 1.96 | 2.90 | 0.31 | 1.54 | 1.87 | 2.72 | 0.13 | 2.10 | 2.42 | 3.00 | 0.75 | 0.31 | 0.48 | 2.05 | 2.34 |
| 3.95 | 1.59 | 2.89 | 0.31 | 1.22 | 2.10 | 2.93 | 0.13 | 2.10 | 2.55 | 3.13 | 0.64 | 0.26 | 0.47 | 2.12 | 1.67 |
| 4.05 | 1.34 | 2.86 | 0.35 | 1.34 | 1.64 | 2.74 | 0.18 | 1.89 | 2.41 | 2.87 | 0.69 | 0.33 | 0.45 | 1.72 | 1.91 |
| 4.15 | 1.36 | 2.50 | 0.40 | 1.16 | 2.19 | 2.58 | 0.26 | 1.87 | 2.39 | 2.53 | 0.73 | 0.33 | 0.55 | 1.86 | 0.82 |
| 4.25 | 1.08 | 2.14 | 0.45 | 1.12 | 1.65 | 2.09 | 0.36 | 1.76 | 1.94 | 2.09 | 0.75 | 0.48 | 0.42 | 1.76 | 1.08 |
| 4.35 | 1.19 | 1.74 | 0.56 | 1.11 | 1.65 | 1.48 | 0.48 | 1.46 | 1.72 | 1.63 | 0.74 | 0.52 | 0.39 | 1.61 | 0.63 |
| 4.45 | 0.82 | 1.39 | 0.68 | 1.16 | 1.13 | 1.17 | 0.66 | 1.35 | 1.29 | 1.19 | 0.75 | 0.63 | 0.48 | 1.62 | 0.94 |
| 4.55 | 0.77 | 1.08 | 0.79 | 1.09 | 1.06 | 0.78 | 0.83 | 1.29 | 0.97 | 0.82 | 0.83 | 0.76 | 0.58 | 1.28 | 0.42 |
| 4.65 | 0.64 | 0.80 | 0.95 | 0.97 | 0.75 | 0.48 | 1.02 | 1.20 | 0.68 | 0.61 | 0.90 | 0.82 | 0.28 | 1.22 | 0.20 |
| 4.75 | 0.45 | 0.64 | 1.02 | 0.86 | 0.72 | 0.31 | 1.10 | 1.04 | 0.52 | 0.43 | 0.98 | 1.02 | 0.42 | 1.26 | 0.29 |
| 4.85 | 0.49 | 0.52 | 1.11 | 0.92 | 0.59 | 0.19 | 1.21 | 0.83 | 0.39 | 0.31 | 1.07 | 1.03 | 0.58 | 0.95 | 0.28 |
| 4.95 | 0.43 | 0.50 | 1.01 | 0.85 | 0.48 | 0.18 | 1.19 | 0.81 | 0.37 | 0.27 | 1.13 | 1.13 | 0.48 | 0.89 | 0.35 |
| 5.05 | 0.36 | 0.53 | 1.05 | 0.88 | 0.78 | 0.22 | 1.14 | 0.70 | 0.50 | 0.27 | 1.10 | 1.03 | 0.48 | 1.10 | 0.13 |
| 5.15 | 0.44 | 0.55 | 0.98 | 0.80 | 0.58 | 0.36 | 1.03 | 0.66 | 0.57 | 0.34 | 1.06 | 1.03 | 0.70 | 0.81 | 0.20 |
| 5.25 | 0.46 | 0.48 | 0.92 | 0.84 | 0.67 | 0.56 | 0.82 | 0.68 | 0.63 | 0.41 | 1.11 | 0.93 | 0.67 | 0.96 | 0.28 |
| 5.35 | 0.50 | 0.53 | 0.89 | 0.79 | 0.63 | 0.74 | 0.72 | 0.62 | 0.75 | 0.50 | 1.09 | 0.87 | 0.74 | 0.94 | 0.23 |
| 5.45 | 0.40 | 0.55 | 0.88 | 0.89 | 0.73 | 0.88 | 0.63 | 0.59 | 0.72 | 0.62 | 1.05 | 0.78 | 0.75 | 0.89 | 0.62 |
| 5.55 | 0.52 | 0.55 | 0.97 | 0.87 | 0.54 | 0.89 | 0.64 | 0.58 | 0.72 | 0.68 | 1.18 | 0.81 | 0.68 | 0.74 | 0.39 |
| 5.65 | 0.46 | 0.52 | 1.08 | 0.82 | 0.65 | 0.89 | 0.72 | 0.54 | 0.73 | 0.69 | 1.22 | 0.95 | 0.91 | 0.64 | 0.41 |
| 5.75 | 0.50 | 0.50 | 1.16 | 1.07 | 0.68 | 0.89 | 0.91 | 0.59 | 0.71 | 0.69 | 1.27 | 1.10 | 0.80 | 0.65 | 0.36 |
| 5.85 | 0.42 | 0.51 | 1.36 | 0.89 | 0.53 | 0.72 | 1.17 | 0.60 | 0.78 | 0.62 | 1.26 | 1.33 | 0.86 | 0.75 | 0.32 |
| 5.95 | 0.62 | 0.57 | 1.55 | 0.93 | 0.61 | 0.62 | 1.51 | 0.63 | 0.65 | 0.59 | 1.27 | 1.56 | 0.97 | 0.75 | 0.49 |

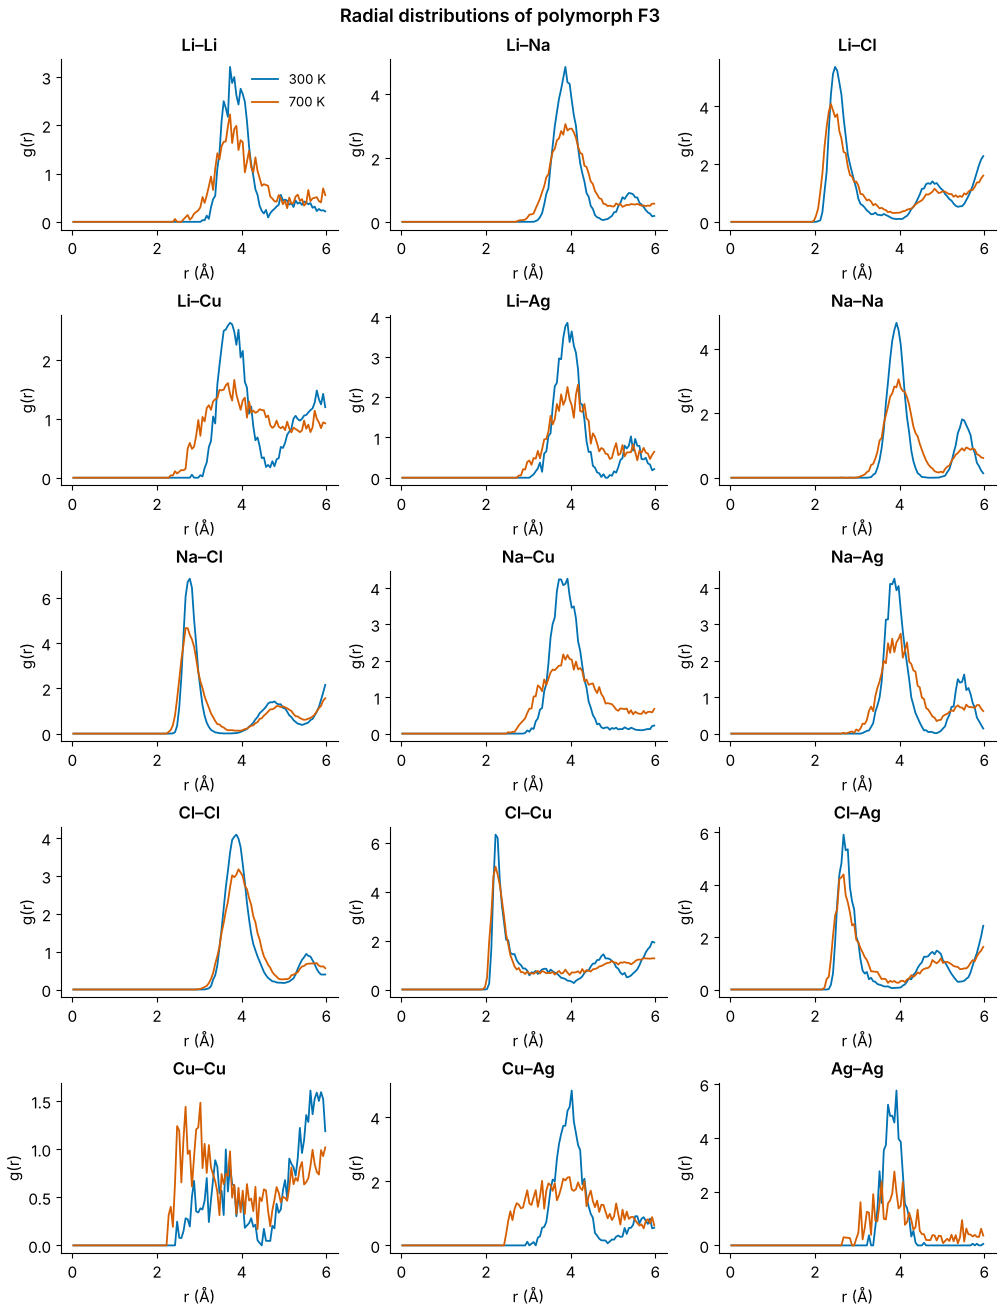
The radial distribution of each pair of elements in polymorph F3, at 300 and 700 K.

The number of neighbours is the integral of 4πr²ρ g(r) out to the minimum after the first peak, on the finer steps. A peak under 0.8 doesn't count, and a pair is left out unless g(r), smoothed, then falls to under 1 and under 0.6 of the peak within the range gathered.

| T (K) | Pair | Peak (Å) | Height | Minimum (Å) | Of the second round the first | Of the first round the second |
| --- | --- | --- | --- | --- | --- | --- |
| 300 | Li–Li | 3.73 | 3.2 | 4.65 | 2.00 | 2.00 |
| 400 | Li–Li | 3.73 | 2.9 | 4.70 | 2.00 | 2.00 |
| 500 | Li–Li | 3.83 | 2.6 | 4.90 | 2.06 | 2.06 |
| 600 | Li–Li | 3.98 | 2.3 | 4.90 | 1.97 | 1.97 |
| 700 | Li–Li | 3.73 | 2.2 | 5.10 | 2.00 | 2.00 |
| 300 | Li–Na | 3.88 | 4.9 | 4.80 | 7.40 | 2.85 |
| 400 | Li–Na | 3.83 | 4.0 | 4.85 | 7.41 | 2.85 |
| 500 | Li–Na | 3.93 | 3.8 | 4.90 | 7.45 | 2.86 |
| 600 | Li–Na | 3.88 | 3.5 | 4.95 | 7.48 | 2.88 |
| 700 | Li–Na | 3.88 | 3.1 | 5.00 | 7.41 | 2.85 |
| 300 | Li–Cl | 2.48 | 5.4 | 4.00 | 5.99 | 1.25 |
| 400 | Li–Cl | 2.53 | 4.8 | 3.95 | 5.96 | 1.24 |
| 500 | Li–Cl | 2.48 | 4.7 | 3.95 | 5.94 | 1.24 |
| 600 | Li–Cl | 2.43 | 4.2 | 3.90 | 5.90 | 1.23 |
| 700 | Li–Cl | 2.38 | 4.1 | 3.95 | 5.91 | 1.23 |
| 300 | Li–Cu | 3.73 | 2.6 | 4.70 | 1.56 | 1.95 |
| 400 | Li–Cu | 3.68 | 2.5 | 4.75 | 1.58 | 1.97 |
| 500 | Li–Cu | 3.68 | 2.2 | 4.75 | 1.56 | 1.95 |
| 600 | Li–Cu | 3.68 | 1.8 | 4.75 | 1.50 | 1.87 |
| 700 | Li–Cu | 3.68 | 1.6 | 5.35 | 2.17 | 2.72 |
| 300 | Li–Ag | 3.93 | 3.8 | 4.85 | 1.00 | 2.50 |
| 400 | Li–Ag | 3.88 | 3.7 | 4.90 | 1.00 | 2.50 |
| 500 | Li–Ag | 3.88 | 3.2 | 4.90 | 1.00 | 2.51 |
| 600 | Li–Ag | 3.88 | 3.1 | 5.00 | 0.98 | 2.46 |
| 700 | Li–Ag | 3.93 | 2.3 | 4.95 | 0.90 | 2.24 |
| 300 | Na–Na | 3.93 | 4.8 | 4.80 | 5.69 | 5.69 |
| 400 | Na–Na | 3.93 | 4.1 | 4.85 | 5.69 | 5.69 |
| 500 | Na–Na | 3.93 | 3.9 | 4.85 | 5.69 | 5.69 |
| 600 | Na–Na | 3.93 | 3.3 | 4.90 | 5.69 | 5.69 |
| 700 | Na–Na | 3.98 | 3.1 | 4.95 | 5.88 | 5.88 |
| 300 | Na–Cl | 2.78 | 6.8 | 3.70 | 6.00 | 3.25 |
| 400 | Na–Cl | 2.78 | 6.1 | 3.70 | 6.00 | 3.25 |
| 500 | Na–Cl | 2.73 | 5.5 | 3.75 | 6.01 | 3.25 |
| 600 | Na–Cl | 2.78 | 5.0 | 3.80 | 6.01 | 3.25 |
| 700 | Na–Cl | 2.68 | 4.7 | 3.95 | 6.05 | 3.28 |
| 300 | Na–Cu | 3.93 | 4.2 | 5.70 | 2.68 | 8.73 |
| 400 | Na–Cu | 3.83 | 3.9 | 5.65 | 2.68 | 8.70 |
| 500 | Na–Cu | 3.93 | 3.4 | 5.35 | 2.62 | 8.51 |
| 600 | Na–Cu | 3.93 | 3.0 | 5.55 | 2.69 | 8.76 |
| 700 | Na–Cu | 3.83 | 2.2 | 5.60 | 2.67 | 8.66 |
| 300 | Na–Ag | 3.88 | 4.2 | 4.85 | 0.92 | 6.01 |
| 400 | Na–Ag | 3.88 | 3.8 | 4.85 | 0.92 | 6.00 |
| 500 | Na–Ag | 3.93 | 3.3 | 4.85 | 0.92 | 5.98 |
| 600 | Na–Ag | 3.98 | 3.3 | 5.00 | 0.96 | 6.22 |
| 700 | Na–Ag | 4.03 | 2.7 | 4.95 | 0.97 | 6.28 |
| 300 | Cl–Cl | 3.88 | 4.1 | 5.00 | 12.52 | 12.52 |
| 400 | Cl–Cl | 3.88 | 3.8 | 4.95 | 12.40 | 12.40 |
| 500 | Cl–Cl | 3.88 | 3.7 | 4.95 | 12.34 | 12.34 |
| 600 | Cl–Cl | 3.88 | 3.4 | 5.00 | 12.31 | 12.31 |
| 700 | Cl–Cl | 3.93 | 3.2 | 5.00 | 12.21 | 12.21 |
| 300 | Cl–Cu | 2.23 | 6.3 | 4.05 | 1.02 | 6.14 |
| 400 | Cl–Cu | 2.23 | 5.9 | 4.10 | 1.04 | 6.21 |
| 500 | Cl–Cu | 2.27 | 5.4 | 4.05 | 1.00 | 6.02 |
| 600 | Cl–Cu | 2.27 | 5.3 | 4.10 | 1.02 | 6.09 |
| 700 | Cl–Cu | 2.23 | 5.0 | 3.10 | 0.59 | 3.53 |
| 300 | Cl–Ag | 2.68 | 5.9 | 3.90 | 0.50 | 6.00 |
| 400 | Cl–Ag | 2.68 | 5.0 | 3.85 | 0.50 | 5.97 |
| 500 | Cl–Ag | 2.68 | 4.9 | 3.85 | 0.50 | 5.98 |
| 600 | Cl–Ag | 2.62 | 4.4 | 4.00 | 0.51 | 6.17 |
| 700 | Cl–Ag | 2.68 | 4.4 | 3.95 | 0.51 | 6.07 |
| 300 | Cu–Ag | 4.03 | 4.8 | 4.90 | 1.23 | 2.46 |
| 400 | Cu–Ag | 3.93 | 3.9 | 4.95 | 1.24 | 2.48 |
| 500 | Cu–Ag | 4.03 | 3.7 | 5.15 | 1.27 | 2.53 |
| 300 | Ag–Ag | 3.93 | 5.8 | 4.75 | 1.00 | 1.00 |
| 400 | Ag–Ag | 3.83 | 5.3 | 4.70 | 1.00 | 1.00 |
| 500 | Ag–Ag | 3.83 | 3.8 | 5.60 | 1.01 | 1.01 |
| 600 | Ag–Ag | 3.68 | 2.8 | 5.15 | 1.00 | 1.00 |
| 700 | Ag–Ag | 3.88 | 2.7 | 5.10 | 0.72 | 0.72 |

### Vibrational spectra

Each element's spectrum is the power of the Fourier transform of its velocities, in overlapping windows of 4 ps, with the frequencies corrected for the time step. For comparison the 1152 harmonic modes of the same box were found at 0 K by finite displacements, up to 10.4 THz, and none is imaginary beyond 0.3i THz. The difference between the two is from expansion and anharmonic motion.

The spectrum of Li in 1/THz, smoothed by a Gaussian of σ = 0.15 THz, up to 11.9 THz and without the empty rows:

| THz | Harmonic | 300 K | 400 K | 500 K | 600 K | 700 K |
| --- | --- | --- | --- | --- | --- | --- |
| 0.12 | 0.001 | 0.000 | 0.000 | 0.001 | 0.001 | 0.002 |
| 0.38 | 0.000 | 0.001 | 0.001 | 0.002 | 0.003 | 0.006 |
| 0.62 | 0.001 | 0.003 | 0.004 | 0.005 | 0.007 | 0.011 |
| 0.88 | 0.004 | 0.007 | 0.009 | 0.010 | 0.012 | 0.017 |
| 1.12 | 0.011 | 0.010 | 0.013 | 0.015 | 0.017 | 0.022 |
| 1.38 | 0.013 | 0.012 | 0.016 | 0.018 | 0.022 | 0.028 |
| 1.62 | 0.012 | 0.016 | 0.020 | 0.022 | 0.027 | 0.033 |
| 1.88 | 0.016 | 0.020 | 0.025 | 0.028 | 0.035 | 0.040 |
| 2.12 | 0.021 | 0.026 | 0.031 | 0.035 | 0.042 | 0.047 |
| 2.38 | 0.024 | 0.034 | 0.037 | 0.041 | 0.048 | 0.051 |
| 2.62 | 0.028 | 0.039 | 0.043 | 0.045 | 0.052 | 0.055 |
| 2.88 | 0.030 | 0.043 | 0.048 | 0.050 | 0.056 | 0.058 |
| 3.12 | 0.031 | 0.046 | 0.052 | 0.055 | 0.061 | 0.062 |
| 3.38 | 0.038 | 0.051 | 0.057 | 0.063 | 0.067 | 0.068 |
| 3.62 | 0.042 | 0.060 | 0.064 | 0.070 | 0.072 | 0.073 |
| 3.88 | 0.053 | 0.068 | 0.074 | 0.077 | 0.079 | 0.079 |
| 4.12 | 0.060 | 0.075 | 0.082 | 0.083 | 0.087 | 0.085 |
| 4.38 | 0.077 | 0.086 | 0.091 | 0.092 | 0.089 | 0.090 |
| 4.62 | 0.097 | 0.103 | 0.097 | 0.102 | 0.090 | 0.095 |
| 4.88 | 0.120 | 0.117 | 0.104 | 0.108 | 0.094 | 0.099 |
| 5.12 | 0.143 | 0.120 | 0.114 | 0.110 | 0.100 | 0.101 |
| 5.38 | 0.162 | 0.121 | 0.122 | 0.115 | 0.106 | 0.102 |
| 5.62 | 0.170 | 0.129 | 0.126 | 0.125 | 0.109 | 0.107 |
| 5.88 | 0.152 | 0.141 | 0.134 | 0.135 | 0.116 | 0.114 |
| 6.12 | 0.163 | 0.151 | 0.140 | 0.138 | 0.123 | 0.119 |
| 6.38 | 0.168 | 0.152 | 0.143 | 0.138 | 0.127 | 0.120 |
| 6.62 | 0.171 | 0.151 | 0.148 | 0.137 | 0.132 | 0.123 |
| 6.88 | 0.158 | 0.151 | 0.145 | 0.139 | 0.137 | 0.126 |
| 7.12 | 0.143 | 0.147 | 0.142 | 0.143 | 0.138 | 0.123 |
| 7.38 | 0.126 | 0.141 | 0.142 | 0.145 | 0.137 | 0.124 |
| 7.62 | 0.133 | 0.143 | 0.144 | 0.143 | 0.139 | 0.128 |
| 7.88 | 0.147 | 0.153 | 0.151 | 0.136 | 0.142 | 0.130 |
| 8.12 | 0.161 | 0.161 | 0.154 | 0.137 | 0.142 | 0.125 |
| 8.38 | 0.138 | 0.164 | 0.150 | 0.143 | 0.138 | 0.119 |
| 8.62 | 0.180 | 0.162 | 0.146 | 0.140 | 0.130 | 0.115 |
| 8.88 | 0.228 | 0.150 | 0.137 | 0.129 | 0.121 | 0.112 |
| 9.12 | 0.249 | 0.131 | 0.120 | 0.116 | 0.112 | 0.107 |
| 9.38 | 0.167 | 0.112 | 0.108 | 0.103 | 0.102 | 0.100 |
| 9.62 | 0.101 | 0.097 | 0.095 | 0.089 | 0.092 | 0.091 |
| 9.88 | 0.046 | 0.081 | 0.082 | 0.076 | 0.084 | 0.080 |
| 10.12 | 0.117 | 0.065 | 0.069 | 0.066 | 0.074 | 0.070 |
| 10.38 | 0.081 | 0.053 | 0.055 | 0.059 | 0.062 | 0.064 |
| 10.62 | 0.012 | 0.042 | 0.045 | 0.050 | 0.051 | 0.058 |
| 10.88 | 0.000 | 0.034 | 0.039 | 0.042 | 0.043 | 0.052 |
| 11.12 | 0.000 | 0.029 | 0.034 | 0.037 | 0.038 | 0.046 |
| 11.38 | 0.000 | 0.024 | 0.029 | 0.031 | 0.034 | 0.040 |
| 11.62 | 0.000 | 0.021 | 0.024 | 0.026 | 0.030 | 0.034 |
| 11.88 | 0.000 | 0.018 | 0.020 | 0.022 | 0.026 | 0.030 |

The spectrum of Na in 1/THz, smoothed by a Gaussian of σ = 0.15 THz, up to 11.9 THz and without the empty rows:

| THz | Harmonic | 300 K | 400 K | 500 K | 600 K | 700 K |
| --- | --- | --- | --- | --- | --- | --- |
| 0.12 | 0.004 | 0.000 | 0.000 | 0.001 | 0.001 | 0.002 |
| 0.38 | 0.001 | 0.001 | 0.002 | 0.002 | 0.004 | 0.007 |
| 0.62 | 0.002 | 0.005 | 0.007 | 0.008 | 0.011 | 0.016 |
| 0.88 | 0.007 | 0.013 | 0.018 | 0.019 | 0.023 | 0.029 |
| 1.12 | 0.019 | 0.022 | 0.028 | 0.030 | 0.034 | 0.043 |
| 1.38 | 0.025 | 0.029 | 0.035 | 0.039 | 0.045 | 0.057 |
| 1.62 | 0.027 | 0.041 | 0.047 | 0.053 | 0.061 | 0.077 |
| 1.88 | 0.040 | 0.059 | 0.066 | 0.073 | 0.083 | 0.102 |
| 2.12 | 0.066 | 0.083 | 0.092 | 0.100 | 0.113 | 0.121 |
| 2.38 | 0.090 | 0.112 | 0.120 | 0.126 | 0.141 | 0.137 |
| 2.62 | 0.120 | 0.132 | 0.142 | 0.143 | 0.156 | 0.152 |
| 2.88 | 0.128 | 0.144 | 0.157 | 0.157 | 0.165 | 0.164 |
| 3.12 | 0.136 | 0.159 | 0.170 | 0.175 | 0.178 | 0.176 |
| 3.38 | 0.160 | 0.172 | 0.186 | 0.190 | 0.192 | 0.190 |
| 3.62 | 0.176 | 0.186 | 0.204 | 0.203 | 0.204 | 0.202 |
| 3.88 | 0.192 | 0.207 | 0.216 | 0.218 | 0.213 | 0.213 |
| 4.12 | 0.186 | 0.221 | 0.220 | 0.225 | 0.217 | 0.213 |
| 4.38 | 0.207 | 0.223 | 0.220 | 0.225 | 0.218 | 0.206 |
| 4.62 | 0.224 | 0.220 | 0.219 | 0.227 | 0.218 | 0.206 |
| 4.88 | 0.219 | 0.224 | 0.224 | 0.228 | 0.216 | 0.205 |
| 5.12 | 0.223 | 0.233 | 0.226 | 0.222 | 0.211 | 0.195 |
| 5.38 | 0.246 | 0.228 | 0.215 | 0.209 | 0.197 | 0.180 |
| 5.62 | 0.266 | 0.214 | 0.202 | 0.190 | 0.175 | 0.162 |
| 5.88 | 0.241 | 0.203 | 0.184 | 0.165 | 0.148 | 0.140 |
| 6.12 | 0.210 | 0.183 | 0.153 | 0.134 | 0.122 | 0.121 |
| 6.38 | 0.195 | 0.148 | 0.123 | 0.107 | 0.102 | 0.103 |
| 6.62 | 0.199 | 0.111 | 0.097 | 0.086 | 0.084 | 0.086 |
| 6.88 | 0.131 | 0.083 | 0.074 | 0.069 | 0.067 | 0.070 |
| 7.12 | 0.092 | 0.060 | 0.057 | 0.057 | 0.057 | 0.059 |
| 7.38 | 0.047 | 0.046 | 0.045 | 0.048 | 0.048 | 0.050 |
| 7.62 | 0.025 | 0.037 | 0.037 | 0.040 | 0.041 | 0.043 |
| 7.88 | 0.020 | 0.031 | 0.031 | 0.033 | 0.036 | 0.036 |
| 8.12 | 0.017 | 0.027 | 0.027 | 0.028 | 0.032 | 0.031 |
| 8.38 | 0.011 | 0.024 | 0.024 | 0.025 | 0.027 | 0.027 |
| 8.62 | 0.010 | 0.020 | 0.021 | 0.022 | 0.022 | 0.024 |
| 8.88 | 0.011 | 0.017 | 0.018 | 0.019 | 0.019 | 0.020 |
| 9.12 | 0.010 | 0.014 | 0.015 | 0.015 | 0.016 | 0.017 |
| 9.38 | 0.006 | 0.012 | 0.012 | 0.013 | 0.014 | 0.015 |
| 9.62 | 0.004 | 0.010 | 0.010 | 0.011 | 0.012 | 0.013 |
| 9.88 | 0.001 | 0.008 | 0.008 | 0.009 | 0.010 | 0.011 |
| 10.12 | 0.002 | 0.006 | 0.007 | 0.008 | 0.008 | 0.009 |
| 10.38 | 0.002 | 0.005 | 0.005 | 0.006 | 0.007 | 0.008 |
| 10.62 | 0.000 | 0.004 | 0.005 | 0.005 | 0.006 | 0.007 |
| 10.88 | 0.000 | 0.003 | 0.004 | 0.004 | 0.005 | 0.006 |
| 11.12 | 0.000 | 0.003 | 0.003 | 0.004 | 0.004 | 0.005 |
| 11.38 | 0.000 | 0.002 | 0.003 | 0.003 | 0.004 | 0.004 |
| 11.62 | 0.000 | 0.002 | 0.002 | 0.003 | 0.003 | 0.004 |
| 11.88 | 0.000 | 0.001 | 0.002 | 0.002 | 0.003 | 0.003 |

The spectrum of Cl in 1/THz, smoothed by a Gaussian of σ = 0.15 THz, up to 11.9 THz and without the empty rows:

| THz | Harmonic | 300 K | 400 K | 500 K | 600 K | 700 K |
| --- | --- | --- | --- | --- | --- | --- |
| 0.12 | 0.006 | 0.001 | 0.001 | 0.002 | 0.004 | 0.005 |
| 0.38 | 0.001 | 0.003 | 0.004 | 0.006 | 0.010 | 0.014 |
| 0.62 | 0.005 | 0.009 | 0.013 | 0.017 | 0.025 | 0.031 |
| 0.88 | 0.013 | 0.025 | 0.034 | 0.038 | 0.049 | 0.056 |
| 1.12 | 0.038 | 0.045 | 0.056 | 0.062 | 0.074 | 0.082 |
| 1.38 | 0.061 | 0.068 | 0.076 | 0.085 | 0.097 | 0.107 |
| 1.62 | 0.075 | 0.093 | 0.098 | 0.107 | 0.118 | 0.132 |
| 1.88 | 0.092 | 0.113 | 0.118 | 0.128 | 0.141 | 0.159 |
| 2.12 | 0.109 | 0.134 | 0.141 | 0.149 | 0.167 | 0.178 |
| 2.38 | 0.130 | 0.163 | 0.165 | 0.168 | 0.188 | 0.192 |
| 2.62 | 0.165 | 0.182 | 0.182 | 0.185 | 0.197 | 0.206 |
| 2.88 | 0.182 | 0.190 | 0.196 | 0.201 | 0.205 | 0.210 |
| 3.12 | 0.190 | 0.202 | 0.205 | 0.216 | 0.211 | 0.208 |
| 3.38 | 0.215 | 0.212 | 0.210 | 0.219 | 0.210 | 0.202 |
| 3.62 | 0.220 | 0.213 | 0.213 | 0.211 | 0.204 | 0.194 |
| 3.88 | 0.223 | 0.206 | 0.210 | 0.199 | 0.195 | 0.186 |
| 4.12 | 0.200 | 0.198 | 0.204 | 0.189 | 0.186 | 0.177 |
| 4.38 | 0.199 | 0.192 | 0.195 | 0.184 | 0.175 | 0.166 |
| 4.62 | 0.201 | 0.189 | 0.185 | 0.180 | 0.165 | 0.156 |
| 4.88 | 0.194 | 0.186 | 0.178 | 0.173 | 0.157 | 0.145 |
| 5.12 | 0.176 | 0.180 | 0.169 | 0.163 | 0.149 | 0.134 |
| 5.38 | 0.178 | 0.165 | 0.154 | 0.150 | 0.138 | 0.124 |
| 5.62 | 0.172 | 0.146 | 0.140 | 0.134 | 0.121 | 0.111 |
| 5.88 | 0.140 | 0.134 | 0.126 | 0.119 | 0.104 | 0.096 |
| 6.12 | 0.129 | 0.121 | 0.108 | 0.103 | 0.089 | 0.084 |
| 6.38 | 0.126 | 0.103 | 0.092 | 0.088 | 0.079 | 0.075 |
| 6.62 | 0.133 | 0.086 | 0.081 | 0.076 | 0.070 | 0.066 |
| 6.88 | 0.106 | 0.073 | 0.070 | 0.065 | 0.061 | 0.058 |
| 7.12 | 0.079 | 0.058 | 0.057 | 0.055 | 0.053 | 0.052 |
| 7.38 | 0.040 | 0.046 | 0.046 | 0.047 | 0.046 | 0.048 |
| 7.62 | 0.024 | 0.037 | 0.038 | 0.040 | 0.040 | 0.044 |
| 7.88 | 0.021 | 0.032 | 0.033 | 0.033 | 0.036 | 0.039 |
| 8.12 | 0.030 | 0.029 | 0.030 | 0.029 | 0.031 | 0.033 |
| 8.38 | 0.032 | 0.027 | 0.026 | 0.025 | 0.027 | 0.029 |
| 8.62 | 0.024 | 0.024 | 0.023 | 0.022 | 0.024 | 0.025 |
| 8.88 | 0.017 | 0.020 | 0.020 | 0.019 | 0.020 | 0.022 |
| 9.12 | 0.021 | 0.016 | 0.016 | 0.016 | 0.017 | 0.019 |
| 9.38 | 0.017 | 0.012 | 0.013 | 0.014 | 0.015 | 0.016 |
| 9.62 | 0.006 | 0.010 | 0.011 | 0.011 | 0.012 | 0.014 |
| 9.88 | 0.002 | 0.008 | 0.008 | 0.009 | 0.010 | 0.012 |
| 10.12 | 0.002 | 0.006 | 0.007 | 0.007 | 0.009 | 0.010 |
| 10.38 | 0.002 | 0.005 | 0.006 | 0.006 | 0.007 | 0.009 |
| 10.62 | 0.000 | 0.004 | 0.005 | 0.005 | 0.006 | 0.008 |
| 10.88 | 0.000 | 0.003 | 0.004 | 0.004 | 0.005 | 0.007 |
| 11.12 | 0.000 | 0.003 | 0.003 | 0.004 | 0.005 | 0.006 |
| 11.38 | 0.000 | 0.002 | 0.003 | 0.003 | 0.004 | 0.005 |
| 11.62 | 0.000 | 0.002 | 0.002 | 0.003 | 0.004 | 0.004 |
| 11.88 | 0.000 | 0.002 | 0.002 | 0.002 | 0.003 | 0.004 |

The spectrum of Cu in 1/THz, smoothed by a Gaussian of σ = 0.15 THz, up to 11.9 THz and without the empty rows:

| THz | Harmonic | 300 K | 400 K | 500 K | 600 K | 700 K |
| --- | --- | --- | --- | --- | --- | --- |
| 0.12 | 0.011 | 0.015 | 0.016 | 0.027 | 0.053 | 0.098 |
| 0.38 | 0.047 | 0.049 | 0.056 | 0.080 | 0.133 | 0.191 |
| 0.62 | 0.192 | 0.178 | 0.190 | 0.216 | 0.275 | 0.327 |
| 0.88 | 0.292 | 0.413 | 0.444 | 0.437 | 0.436 | 0.439 |
| 1.12 | 0.651 | 0.583 | 0.636 | 0.598 | 0.532 | 0.480 |
| 1.38 | 0.743 | 0.576 | 0.601 | 0.582 | 0.499 | 0.436 |
| 1.62 | 0.481 | 0.469 | 0.447 | 0.448 | 0.372 | 0.333 |
| 1.88 | 0.270 | 0.335 | 0.293 | 0.292 | 0.253 | 0.235 |
| 2.12 | 0.248 | 0.210 | 0.173 | 0.172 | 0.178 | 0.170 |
| 2.38 | 0.137 | 0.128 | 0.109 | 0.110 | 0.132 | 0.128 |
| 2.62 | 0.068 | 0.085 | 0.078 | 0.082 | 0.101 | 0.101 |
| 2.88 | 0.049 | 0.063 | 0.065 | 0.066 | 0.077 | 0.082 |
| 3.12 | 0.035 | 0.052 | 0.055 | 0.057 | 0.063 | 0.066 |
| 3.38 | 0.032 | 0.045 | 0.044 | 0.049 | 0.054 | 0.054 |
| 3.62 | 0.026 | 0.040 | 0.036 | 0.040 | 0.045 | 0.046 |
| 3.88 | 0.023 | 0.033 | 0.031 | 0.035 | 0.039 | 0.039 |
| 4.12 | 0.017 | 0.026 | 0.027 | 0.030 | 0.034 | 0.033 |
| 4.38 | 0.014 | 0.022 | 0.022 | 0.026 | 0.029 | 0.029 |
| 4.62 | 0.012 | 0.019 | 0.019 | 0.024 | 0.026 | 0.026 |
| 4.88 | 0.010 | 0.018 | 0.018 | 0.022 | 0.024 | 0.025 |
| 5.12 | 0.008 | 0.016 | 0.019 | 0.021 | 0.023 | 0.026 |
| 5.38 | 0.008 | 0.016 | 0.018 | 0.021 | 0.023 | 0.025 |
| 5.62 | 0.008 | 0.016 | 0.017 | 0.022 | 0.023 | 0.024 |
| 5.88 | 0.009 | 0.016 | 0.017 | 0.021 | 0.023 | 0.025 |
| 6.12 | 0.009 | 0.016 | 0.017 | 0.021 | 0.024 | 0.025 |
| 6.38 | 0.009 | 0.016 | 0.018 | 0.022 | 0.026 | 0.026 |
| 6.62 | 0.007 | 0.018 | 0.020 | 0.024 | 0.028 | 0.025 |
| 6.88 | 0.006 | 0.020 | 0.023 | 0.026 | 0.030 | 0.026 |
| 7.12 | 0.008 | 0.023 | 0.027 | 0.029 | 0.031 | 0.027 |
| 7.38 | 0.013 | 0.027 | 0.033 | 0.031 | 0.030 | 0.027 |
| 7.62 | 0.034 | 0.035 | 0.040 | 0.033 | 0.030 | 0.028 |
| 7.88 | 0.052 | 0.045 | 0.046 | 0.033 | 0.032 | 0.029 |
| 8.12 | 0.092 | 0.055 | 0.049 | 0.035 | 0.034 | 0.027 |
| 8.38 | 0.107 | 0.060 | 0.048 | 0.036 | 0.033 | 0.025 |
| 8.62 | 0.070 | 0.056 | 0.044 | 0.033 | 0.030 | 0.025 |
| 8.88 | 0.043 | 0.046 | 0.041 | 0.031 | 0.028 | 0.024 |
| 9.12 | 0.074 | 0.035 | 0.034 | 0.028 | 0.025 | 0.022 |
| 9.38 | 0.062 | 0.027 | 0.026 | 0.025 | 0.022 | 0.020 |
| 9.62 | 0.011 | 0.021 | 0.019 | 0.020 | 0.019 | 0.019 |
| 9.88 | 0.002 | 0.015 | 0.014 | 0.014 | 0.017 | 0.018 |
| 10.12 | 0.001 | 0.011 | 0.011 | 0.011 | 0.014 | 0.017 |
| 10.38 | 0.001 | 0.008 | 0.008 | 0.009 | 0.011 | 0.017 |
| 10.62 | 0.000 | 0.006 | 0.006 | 0.007 | 0.009 | 0.015 |
| 10.88 | 0.000 | 0.004 | 0.005 | 0.006 | 0.009 | 0.012 |
| 11.12 | 0.000 | 0.003 | 0.004 | 0.005 | 0.008 | 0.010 |
| 11.38 | 0.000 | 0.003 | 0.003 | 0.004 | 0.007 | 0.008 |
| 11.62 | 0.000 | 0.002 | 0.003 | 0.003 | 0.005 | 0.007 |
| 11.88 | 0.000 | 0.002 | 0.002 | 0.003 | 0.004 | 0.006 |

The spectrum of Ag in 1/THz, smoothed by a Gaussian of σ = 0.15 THz, up to 11.9 THz and without the empty rows:

| THz | Harmonic | 300 K | 400 K | 500 K | 600 K | 700 K |
| --- | --- | --- | --- | --- | --- | --- |
| 0.12 | 0.017 | 0.003 | 0.006 | 0.010 | 0.028 | 0.048 |
| 0.38 | 0.004 | 0.017 | 0.030 | 0.056 | 0.096 | 0.134 |
| 0.62 | 0.022 | 0.109 | 0.161 | 0.230 | 0.314 | 0.325 |
| 0.88 | 0.180 | 0.380 | 0.479 | 0.542 | 0.608 | 0.578 |
| 1.12 | 0.646 | 0.708 | 0.760 | 0.770 | 0.719 | 0.707 |
| 1.38 | 0.964 | 0.825 | 0.765 | 0.727 | 0.593 | 0.600 |
| 1.62 | 0.756 | 0.648 | 0.559 | 0.498 | 0.396 | 0.393 |
| 1.88 | 0.411 | 0.354 | 0.307 | 0.272 | 0.254 | 0.240 |
| 2.12 | 0.186 | 0.171 | 0.152 | 0.144 | 0.171 | 0.154 |
| 2.38 | 0.113 | 0.104 | 0.096 | 0.094 | 0.115 | 0.106 |
| 2.62 | 0.083 | 0.073 | 0.073 | 0.072 | 0.081 | 0.085 |
| 2.88 | 0.062 | 0.057 | 0.061 | 0.058 | 0.064 | 0.066 |
| 3.12 | 0.048 | 0.049 | 0.051 | 0.049 | 0.055 | 0.051 |
| 3.38 | 0.048 | 0.044 | 0.043 | 0.042 | 0.048 | 0.043 |
| 3.62 | 0.041 | 0.042 | 0.038 | 0.038 | 0.042 | 0.037 |
| 3.88 | 0.039 | 0.038 | 0.035 | 0.034 | 0.036 | 0.036 |
| 4.12 | 0.035 | 0.036 | 0.032 | 0.029 | 0.032 | 0.035 |
| 4.38 | 0.031 | 0.034 | 0.032 | 0.029 | 0.030 | 0.032 |
| 4.62 | 0.028 | 0.032 | 0.030 | 0.031 | 0.029 | 0.029 |
| 4.88 | 0.029 | 0.031 | 0.030 | 0.030 | 0.029 | 0.028 |
| 5.12 | 0.029 | 0.029 | 0.031 | 0.028 | 0.029 | 0.028 |
| 5.38 | 0.026 | 0.028 | 0.030 | 0.026 | 0.027 | 0.027 |
| 5.62 | 0.022 | 0.027 | 0.027 | 0.024 | 0.024 | 0.025 |
| 5.88 | 0.023 | 0.027 | 0.025 | 0.023 | 0.022 | 0.022 |
| 6.12 | 0.050 | 0.025 | 0.023 | 0.021 | 0.021 | 0.018 |
| 6.38 | 0.047 | 0.021 | 0.022 | 0.018 | 0.018 | 0.017 |
| 6.62 | 0.016 | 0.016 | 0.019 | 0.016 | 0.016 | 0.015 |
| 6.88 | 0.007 | 0.012 | 0.016 | 0.013 | 0.014 | 0.014 |
| 7.12 | 0.006 | 0.009 | 0.013 | 0.011 | 0.012 | 0.013 |
| 7.38 | 0.004 | 0.007 | 0.009 | 0.009 | 0.010 | 0.010 |
| 7.62 | 0.002 | 0.006 | 0.007 | 0.008 | 0.008 | 0.009 |
| 7.88 | 0.002 | 0.005 | 0.005 | 0.007 | 0.006 | 0.008 |
| 8.12 | 0.002 | 0.004 | 0.004 | 0.005 | 0.006 | 0.007 |
| 8.38 | 0.001 | 0.003 | 0.003 | 0.004 | 0.005 | 0.006 |
| 8.62 | 0.001 | 0.003 | 0.003 | 0.004 | 0.004 | 0.005 |
| 8.88 | 0.001 | 0.002 | 0.003 | 0.003 | 0.003 | 0.005 |
| 9.12 | 0.001 | 0.002 | 0.002 | 0.002 | 0.003 | 0.004 |
| 9.38 | 0.001 | 0.002 | 0.002 | 0.002 | 0.002 | 0.003 |
| 9.62 | 0.000 | 0.001 | 0.002 | 0.002 | 0.002 | 0.002 |
| 9.88 | 0.000 | 0.001 | 0.001 | 0.001 | 0.002 | 0.002 |
| 10.12 | 0.000 | 0.001 | 0.001 | 0.001 | 0.001 | 0.002 |
| 10.38 | 0.000 | 0.001 | 0.001 | 0.001 | 0.001 | 0.001 |
| 10.62 | 0.000 | 0.001 | 0.001 | 0.001 | 0.001 | 0.001 |
| 10.88 | 0.000 | 0.000 | 0.001 | 0.001 | 0.001 | 0.001 |
| 11.12 | 0.000 | 0.000 | 0.001 | 0.001 | 0.001 | 0.001 |
| 11.38 | 0.000 | 0.000 | 0.000 | 0.001 | 0.001 | 0.001 |
| 11.62 | 0.000 | 0.000 | 0.000 | 0.000 | 0.001 | 0.001 |
| 11.88 | 0.000 | 0.000 | 0.000 | 0.000 | 0.001 | 0.001 |

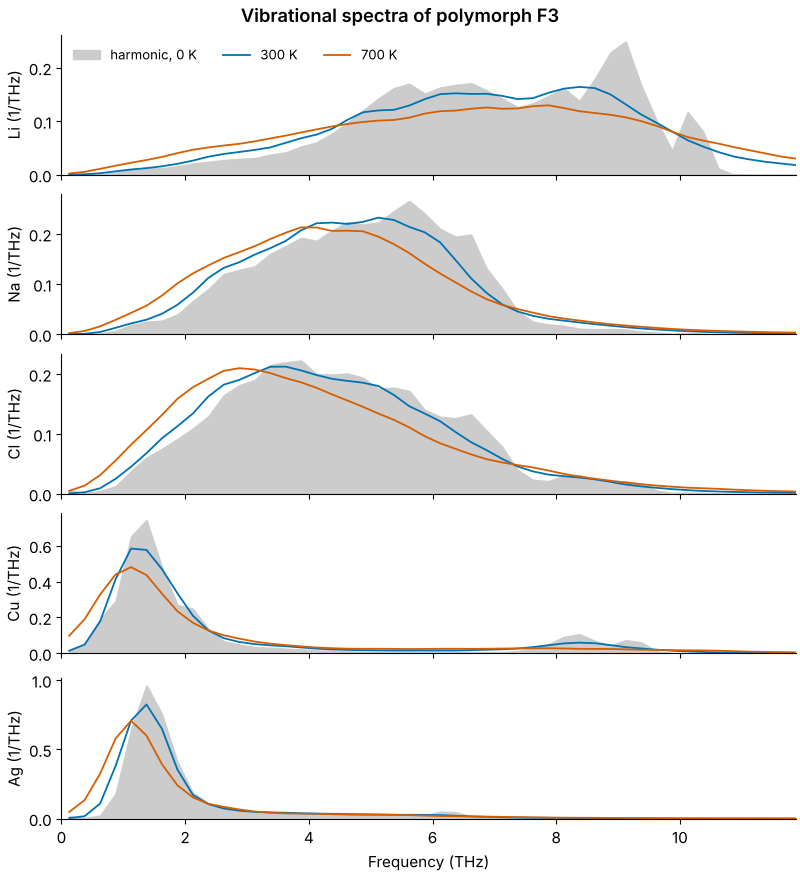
Each element's vibrational spectrum in polymorph F3, from its velocities at 300 and 700 K, over the harmonic spectrum of the same box at 0 K (grey). Each curve has an area of 1.

Each element's mean frequency is the first moment of its spectrum before smoothing, from 0.2 THz to a quarter above the highest harmonic mode. Broad tails count in it, so it can rise while the peaks fall. The table has it in THz, with the error from the scatter between parts of the run, and its change from the harmonic one.

| Element | Harmonic | 300 K | 400 K | 500 K | 600 K | 700 K |
| --- | --- | --- | --- | --- | --- | --- |
| Li | 6.97 | 6.96 ± 0.02 (−0.2%) | 6.92 ± 0.06 (−0.7%) | 6.88 ± 0.02 (−1.4%) | 6.87 ± 0.02 (−1.4%) | 6.83 ± 0.02 (−2.0%) |
| Na | 4.87 | 4.75 ± 0.01 (−2.3%) | 4.65 ± 0.02 (−4.3%) | 4.61 ± 0.01 (−5.2%) | 4.56 ± 0.01 (−6.3%) | 4.52 ± 0.02 (−7.0%) |
| Cl | 4.47 | 4.37 ± 0.01 (−2.3%) | 4.31 ± 0.01 (−3.6%) | 4.25 ± 0.01 (−4.8%) | 4.17 ± 0.01 (−6.7%) | 4.13 ± 0.01 (−7.5%) |
| Cu | 2.62 | 2.63 ± 0.08 (+0.5%) | 2.58 ± 0.07 (−1.4%) | 2.52 ± 0.03 (−3.9%) | 2.57 ± 0.04 (−1.8%) | 2.56 ± 0.04 (−2.4%) |
| Ag | 1.98 | 1.94 ± 0.01 (−2.3%) | 1.90 ± 0.01 (−3.9%) | 1.84 ± 0.04 (−7.1%) | 1.84 ± 0.03 (−7.1%) | 1.83 ± 0.02 (−7.4%) |

## NMR shieldings of Na13Li5Cu4Ag2Cl24, polymorph F3

A magnetic field drives currents in the electrons, whose own field at a nucleus is −σB. The shielding tensor σ has principal values σ₁₁ ≤ σ₂₂ ≤ σ₃₃. Their mean is the isotropic shielding, which places a line under fast spinning. The span σ₃₃ − σ₁₁ and the skew, 3(mean − σ₂₂)/span, give the shape of a powder's line at rest. A spectrum shows shifts and not shieldings, δ = σ(reference) − σ, so each reference here is calculated too.

VASP finds the currents by linear response with gauge-including projectors (GIPAW), at a cutoff of 600 eV and with scalar relativity. It has that response neither for hybrids nor with the kinetic-energy density, so the functional is r²SCAN-L, the form of r²SCAN that takes the density's Laplacian in its place, on the structures as r²SCAN+rVV10 relaxed them. Its gaps are too narrow, which tends to stretch the differences between sites. The k-meshes are moved off Γ, which makes them converge faster, and each crystal is run on two. Their difference is the error bar, which leaves out the functional's error, vibrations and spin–orbit coupling.

VASP lists each atom's tensor without and with the field of the sample's own magnetisation. The first is used here, and that field is added for a sphere from the valence electrons' susceptibility, since spherical cores add nothing to another nucleus's isotropic shielding. VASP has two approximations to that susceptibility, and this is the one called vGv, whereas its own second column takes pGv. The tensors are then averaged over the crystal's symmetry, of which VASP may use only a part.

Ordering of polymorph F3: F3-3, P1, 48 atoms, standing for orderings with 95% of the polymorph's weight at 300 K.

For reference, NaCl, LiCl, CuCl and AgCl are relaxed in the same way and put through the same calculation. They made up the lowest mixture of competing phases at 0 K in the learned potential of the structure search. DFT may favour another mixture, so a sample that split could hold other phases, with other spectra.

### Na13Li5Cu4Ag2Cl24, polymorph F3, ordering F3-3

Within 0.02 Å its space group is P1, and its cell of 48 atoms has these vectors in Å, which fix x, y and z: a₁ = (-9.4283, 0.0000, 0.0000); a₂ = (0.0052, 10.1579, 0.0000); a₃ = (-0.0164, -1.4795, -10.0734). Each atom's number in VASP's tables for this cell (a supercell has its own), its site and its fractional coordinates are:

```
  1 Li1   0.84404 0.32155 0.06410
  2 Li2   0.17701 0.09570 0.09063
  3 Li3   0.17885 0.45490 0.22120
  4 Li4   0.85116 0.77980 0.56908
  5 Li5   0.51894 0.61431 0.35432
  6 Na1   0.17990 0.58783 0.58473
  7 Na2   0.17581 0.33802 0.83962
  8 Na3   0.84438 0.05228 0.28635
  9 Na4   0.18041 0.83626 0.34022
 10 Na5   0.50774 0.76459 0.75876
 11 Na6   0.51015 0.49656 0.00017
 12 Na7   0.50888 0.25067 0.25089
 13 Na8   0.50824 0.00547 0.50353
 14 Na9   0.52160 0.39574 0.62151
 15 Na10  0.84863 0.42214 0.42007
 16 Na11  0.85222 0.16516 0.67298
 17 Na12  0.17576 0.71565 0.96163
 18 Na13  0.84576 0.68094 0.17441
 19 Cl1   0.36701 0.92415 0.97829
 20 Cl2   0.33264 0.29543 0.05369
 21 Cl3   0.34083 0.65773 0.17884
 22 Cl4   0.30836 0.07604 0.32378
 23 Cl5   0.35234 0.43972 0.41016
 24 Cl6   0.31397 0.82952 0.57987
 25 Cl7   0.36611 0.18055 0.68420
 26 Cl8   0.34566 0.54913 0.79602
 27 Cl9   0.66281 0.61276 0.55417
 28 Cl10  0.68463 0.95698 0.70549
 29 Cl11  0.71458 0.36563 0.82936
 30 Cl12  0.67722 0.71367 0.96276
 31 Cl13  0.70113 0.12165 0.06893
 32 Cl14  0.67947 0.46656 0.20739
 33 Cl15  0.64186 0.84633 0.30602
 34 Cl16  0.68023 0.21461 0.46040
 35 Cl17  0.01201 0.26102 0.22862
 36 Cl18  0.01118 0.62759 0.37842
 37 Cl19  0.98377 0.97325 0.50348
 38 Cl20  0.04336 0.34440 0.59833
 39 Cl21  0.97788 0.70592 0.75404
 40 Cl22  0.05424 0.09510 0.85416
 41 Cl23  0.01302 0.50009 0.01498
 42 Cl24  0.01836 0.88885 0.12775
 43 Cu1   0.18433 0.20440 0.47466
 44 Cu2   0.17539 0.02476 0.64968
 45 Cu3   0.84422 0.55344 0.83724
 46 Cu4   0.50689 0.84112 0.12324
 47 Ag1   0.51063 0.12295 0.88451
 48 Ag2   0.84976 0.92534 0.91831
```

| Site | Atoms in the cell | Neighbours (within 1.2 times either atom's nearest, as they are or scaled by covalent radii, with no atom but hydrogen between; a cation among anions lists only those) |
| --- | --- | --- |
| Li1 | 1 | 5 Cl at 2.44–2.78 Å |
| Li2 | 1 | 6 Cl at 2.55–2.71 Å |
| Li3 | 1 | 6 Cl at 2.53–2.71 Å |
| Li4 | 1 | 5 Cl at 2.44–2.75 Å |
| Li5 | 1 | 5 Cl at 2.45–2.73 Å |
| Na1 | 1 | 6 Cl at 2.70–2.81 Å |
| Na2 | 1 | 6 Cl at 2.72–2.77 Å |
| Na3 | 1 | 6 Cl at 2.70–2.86 Å |
| Na4 | 1 | 6 Cl at 2.72–2.77 Å |
| Na5 | 1 | 6 Cl at 2.68–2.88 Å |
| Na6 | 1 | 6 Cl at 2.70–2.80 Å |
| Na7 | 1 | 6 Cl at 2.70–2.81 Å |
| Na8 | 1 | 6 Cl at 2.70–2.79 Å |
| Na9 | 1 | 6 Cl at 2.73–2.84 Å |
| Na10 | 1 | 6 Cl at 2.67–2.81 Å |
| Na11 | 1 | 6 Cl at 2.70–2.82 Å |
| Na12 | 1 | 6 Cl at 2.70–2.84 Å |
| Na13 | 1 | 6 Cl at 2.72–2.77 Å |
| Cl1 | 1 | 1 Cu at 2.24 Å; 1 Li at 2.64 Å; 1 Ag at 2.72 Å; 2 Na at 2.77–2.88 Å |
| Cl2 | 1 | 2 Li at 2.57–2.61 Å; 3 Na at 2.70–2.75 Å; 1 Ag at 2.82 Å |
| Cl3 | 1 | 2 Li at 2.54–2.65 Å; 1 Cu at 2.56 Å; 3 Na at 2.72–2.84 Å |
| Cl4 | 1 | 1 Cu at 2.20 Å; 1 Li at 2.71 Å; 3 Na at 2.74–2.79 Å |
| Cl5 | 1 | 2 Li at 2.49–2.55 Å; 3 Na at 2.70–2.77 Å |
| Cl6 | 1 | 1 Cu at 2.39 Å; 4 Na at 2.73–2.77 Å |
| Cl7 | 1 | 1 Cu at 2.39 Å; 1 Ag at 2.59 Å; 3 Na at 2.72–2.78 Å; 1 Cu at 2.78 Å |
| Cl8 | 1 | 6 Na at 2.71–2.76 Å |
| Cl9 | 1 | 2 Li at 2.45 Å; 3 Na at 2.75–2.81 Å |
| Cl10 | 1 | 1 Li at 2.63 Å; 3 Na at 2.68–2.75 Å; 2 Ag at 2.73–2.82 Å |
| Cl11 | 1 | 1 Cu at 2.26 Å; 3 Na at 2.72–2.84 Å; 1 Li at 2.78 Å |
| Cl12 | 1 | 2 Cu at 2.48–2.51 Å; 3 Na at 2.73–2.78 Å; 1 Ag at 2.78 Å |
| Cl13 | 1 | 1 Li at 2.44 Å; 2 Ag at 2.60–2.72 Å; 2 Na at 2.77–2.78 Å |
| Cl14 | 1 | 2 Li at 2.46–2.47 Å; 4 Na at 2.70–2.81 Å |
| Cl15 | 1 | 1 Cu at 2.25 Å; 3 Na at 2.70–2.86 Å; 1 Li at 2.73 Å |
| Cl16 | 1 | 6 Na at 2.72–2.81 Å |
| Cl17 | 1 | 3 Li at 2.45–2.55 Å; 2 Na at 2.77–2.81 Å |
| Cl18 | 1 | 4 Na at 2.67–2.72 Å; 2 Li at 2.71–2.75 Å |
| Cl19 | 1 | 1 Cu at 2.35 Å; 1 Li at 2.50 Å; 3 Na at 2.71–2.79 Å |
| Cl20 | 1 | 1 Cu at 2.20 Å; 4 Na at 2.74–2.81 Å |
| Cl21 | 1 | 1 Cu at 2.25 Å; 1 Li at 2.44 Å; 2 Na at 2.73–2.81 Å; 1 Ag at 2.85 Å |
| Cl22 | 1 | 1 Cu at 2.39 Å; 1 Li at 2.67 Å; 1 Ag at 2.73 Å; 2 Na at 2.74–2.82 Å |
| Cl23 | 1 | 2 Li at 2.52–2.71 Å; 1 Cu at 2.53 Å; 3 Na at 2.72–2.79 Å |
| Cl24 | 1 | 1 Li at 2.65 Å; 4 Na at 2.70–2.77 Å; 1 Ag at 2.73 Å |
| Cu1 | 1 | 2 Cl at 2.20 Å; 1 Cl at 2.78 Å |
| Cu2 | 1 | 4 Cl at 2.35–2.39 Å |
| Cu3 | 1 | 4 Cl at 2.25–2.53 Å |
| Cu4 | 1 | 4 Cl at 2.24–2.56 Å |
| Ag1 | 1 | 5 Cl at 2.59–2.82 Å |
| Ag2 | 1 | 6 Cl at 2.72–2.85 Å |

The main mesh makes the crystal repeat after at least 20.3 Å, with 12 k-points. On it r²SCAN-L's least direct gap is 2.53 eV. VASP's susceptibility, in 10⁻⁶ cm³ per mole of cells, and its tensors, in ppm, are:

```
Approximate magnetic susceptibility, vGv (10^-6 cm^3/mole)
     1       -568.372867         -2.678400          1.415547
     2         -3.090478       -562.977752          0.981045
     3          1.697712          0.735636       -563.587930

CSA tensor (J. Mason, Solid State Nucl. Magn. Reson. 2, 285 (1993))
  for chemical shielding  (including the isotropic core contribution)
  BDIR labels direction of applied magnetic field (i.e. B0)
  For BDIR==1, B0 along x-axis, etc.
  Induced field listed along cartesian directions for each BDIR
 ------------------------------------------------------------------------------------------
                 EXCLUDING G=0 CONTRIBUTION              INCLUDING G=0 CONTRIBUTION
 ------------------------------------------------------------------------------------------
  ion  BDIR            X           Y           Z                X           Y           Z
          (   iso_shield        span        skew ) (   iso_shield        span        skew )
 ------------------------------------------------------------------------------------------
    1     1      80.3325     -1.4144      0.9539          90.2633     -1.4069      0.9440
          2      -1.4649     82.0986      0.8160          -1.4467     91.9499      0.8119
          3       0.9024      0.7757     78.2851           0.8903      0.7717     88.1582
          (      80.2387      5.3701     -0.0062 ) (      90.1238      5.3337     -0.0154 )
    2     1      81.4097     -0.5474     -0.8568          91.3404     -0.5398     -0.8668
          2      -0.6202     80.4825     -0.6541          -0.6020     90.3338     -0.6582
          3      -0.6659     -0.5390     80.8142          -0.6780     -0.5430     90.6873
          (      80.9021      2.3922     -0.3730 ) (      90.7872      2.4398     -0.3357 )
    3     1      81.3361     -0.4806      0.3768          91.2669     -0.4731      0.3668
          2      -0.4729     81.3764     -0.3068          -0.4547     91.2277     -0.3110
          3       0.3463     -0.2762     80.7167           0.3342     -0.2803     90.5898
          (      81.1431      1.4573      0.5252 ) (      91.0281      1.4499      0.5031 )
    4     1      79.9630     -2.1946     -0.4095          89.8938     -2.1871     -0.4194
          2      -2.0483     81.4183      0.4104          -2.0301     91.2695      0.4063
          3      -0.3295      0.2791     80.1087          -0.3416      0.2750     89.9818
          (      80.4967      4.5761      0.3056 ) (      90.3817      4.5292      0.3168 )
    5     1      80.0297     -0.2963      1.3880          89.9604     -0.2888      1.3780
          2      -0.2854     79.7338      1.4060          -0.2672     89.5851      1.4019
          3       1.4853      1.3896     81.5414           1.4732      1.3855     91.4145
          (      80.4349      4.4685      0.1743 ) (      90.3200      4.4425      0.1775 )
    6     1     543.2771      2.7844      0.8250         553.2079      2.7919      0.8151
          2       2.5257    541.8775     -0.8400           2.5439    551.7288     -0.8441
          3       0.8244     -1.3859    546.2435           0.8123     -1.3900    556.1166
          (     543.7994      6.9852     -0.6541 ) (     553.6844      6.9872     -0.6662 )
    7     1     543.0496      1.3954      0.2309         552.9804      1.4029      0.2209
          2       0.7695    546.6985     -1.3882           0.7877    556.5498     -1.3923
          3       0.5129     -0.2615    546.2542           0.5009     -0.2655    556.1273
          (     545.3341      4.7766     -0.3626 ) (     555.2192      4.7267     -0.3556 )
    8     1     546.8053      4.3840     -4.5338         556.7361      4.3916     -4.5438
          2       3.9363    546.3645     -2.4784           3.9545    556.2157     -2.4825
          3      -4.8165     -2.3249    550.1477          -4.8286     -2.3289    560.0208
          (     547.7725     13.5780      0.4507 ) (     557.6575     13.5992      0.4545 )
    9     1     542.9443     -0.4106     -0.9467         552.8750     -0.4031     -0.9567
          2      -0.7063    546.2646      0.2802          -0.6881    556.1159      0.2761
          3      -0.2404     -0.9916    547.4960          -0.2525     -0.9956    557.3691
          (     545.5683      4.8684     -0.4548 ) (     555.4533      4.8170     -0.4375 )
   10     1     546.7879     -4.5436      3.5520         556.7186     -4.5360      3.5420
          2      -4.5943    546.4995      3.3630          -4.5761    556.3508      3.3589
          3       2.9974      3.4272    544.6974           2.9853      3.4232    554.5705
          (     545.9949     12.7262     -0.5389 ) (     555.8800     12.7039     -0.5372 )
   11     1     546.2363      0.4046      4.1757         556.1670      0.4121      4.1657
          2       0.1709    542.9246      3.0315           0.1891    552.7759      3.0273
          3       3.8721      3.1103    547.2635           3.8600      3.1063    557.1366
          (     545.4748     10.8814      0.3552 ) (     555.3599     10.8811      0.3547 )
   12     1     548.2227      1.4375      1.4550         558.1534      1.4450      1.4450
          2       1.8468    541.3082      1.8893           1.8650    551.1595      1.8852
          3       1.6671      1.9986    549.5608           1.6550      1.9946    559.4339
          (     546.3639     10.5829     -0.2384 ) (     556.2490     10.6136     -0.2484 )
   13     1     545.0458     -0.0794     -1.3009         554.9765     -0.0719     -1.3109
          2      -0.5581    542.9207      0.0310          -0.5399    552.7720      0.0269
          3      -2.7130      0.1075    548.6179          -2.7251      0.1034    558.4910
          (     545.5281      6.6627      0.5985 ) (     555.4132      6.6953      0.5861 )
   14     1     546.2361      1.6975     -3.5369         556.1668      1.7050     -3.5469
          2       2.0129    548.0601     -0.9092           2.0311    557.9114     -0.9133
          3      -3.2117     -1.2187    547.3101          -3.2238     -1.2227    557.1832
          (     547.2021      8.1862      0.0916 ) (     557.0871      8.1975      0.1026 )
   15     1     546.8716     -4.2867     -0.3237         556.8024     -4.2792     -0.3337
          2      -4.3805    550.6148      2.4208          -4.3623    560.4661      2.4167
          3      -0.5505      2.1475    540.7142          -0.5626      2.1434    550.5873
          (     546.0669     13.6561      0.4057 ) (     555.9520     13.6428      0.3996 )
   16     1     546.0903     -1.0682     -2.0726         556.0211     -1.0607     -2.0826
          2      -0.0708    551.0728      0.2596          -0.0526    560.9240      0.2555
          3      -1.8107      0.1757    542.6843          -1.8228      0.1716    552.5574
          (     546.6158      9.3568     -0.0852 ) (     556.5008      9.3313     -0.1004 )
   17     1     550.5758      1.8737     -2.9440         560.5065      1.8812     -2.9540
          2       0.8540    548.0943     -6.9754           0.8721    557.9456     -6.9795
          3      -2.2441     -7.0143    546.7761          -2.2562     -7.0184    556.6492
          (     548.4820     15.5964     -0.1452 ) (     558.3671     15.6301     -0.1479 )
   18     1     545.6111     -0.9068      1.7652         555.5418     -0.8993      1.7552
          2      -0.4793    546.2696      2.7881          -0.4612    556.1209      2.7840
          3       1.8230      2.7078    542.7943           1.8109      2.7037    552.6674
          (     544.8917      7.2632     -0.5781 ) (     554.7767      7.2311     -0.5904 )
   19     1     974.8598    -13.8421    -21.8248         984.7905    -13.8345    -21.8348
          2     -22.7173    978.3022      0.4682         -22.6991    988.1535      0.4641
          3     -20.1332     16.7697    950.1645         -20.1453     16.7657    960.0376
          (     967.7755     65.1002      0.2640 ) (     977.6605     65.1053      0.2636 )
   20     1     946.5563     16.4302    -11.5258         956.4871     16.4377    -11.5357
          2      15.6549    923.9791    -12.4849          15.6731    933.8303    -12.4891
          3      -9.1533    -13.6635    953.5402          -9.1654    -13.6675    963.4133
          (     941.3585     55.5873      0.0749 ) (     951.2436     55.6393      0.0744 )
   21     1     921.4187    -25.2108     13.1191         931.3495    -25.2032     13.1091
          2     -30.6920    937.2057     21.7069         -30.6738    947.0569     21.7028
          3      13.8855     22.6746    915.2084          13.8734     22.6706    925.0815
          (     924.6109     78.8608     -0.2401 ) (     934.4960     78.8184     -0.2403 )
   22     1     937.4695      7.0895     -7.3184         947.4003      7.0971     -7.3284
          2       9.1663    938.8684      1.2283           9.1845    948.7197      1.2242
          3      -2.9725      9.2936    963.2889          -2.9846      9.2895    973.1620
          (     946.5423     36.3871      0.0184 ) (     956.4273     36.3833      0.0170 )
   23     1     917.9904    -16.5252    -20.7778         927.9211    -16.5176    -20.7878
          2     -21.0131    942.9459      4.3407         -20.9949    952.7971      4.3365
          3     -21.1706      5.5379    905.4655         -21.1827      5.5339    915.3386
          (     922.1339     68.6492      0.0796 ) (     932.0190     68.6286      0.0789 )
   24     1     991.0588     -2.7573     22.3433        1000.9895     -2.7498     22.3333
          2      -2.5298    986.9622     -4.6197          -2.5117    996.8135     -4.6238
          3      20.4307     -5.8463    945.4776          20.4186     -5.8503    955.3507
          (     974.4995     64.2118     -0.5310 ) (     984.3846     64.2278     -0.5300 )
   25     1     950.2186     38.4009     -2.8102         960.1494     38.4084     -2.8202
          2      33.7932    911.5022    -32.5788          33.8114    921.3535    -32.5829
          3      -5.0617    -29.2898    954.3651          -5.0738    -29.2939    964.2382
          (     938.6953    105.0808     -0.2832 ) (     948.5804    105.1277     -0.2832 )
   26     1     982.2435     -0.9180      1.3581         992.1743     -0.9105      1.3481
          2       0.8427    984.1814     -1.2733           0.8609    994.0327     -1.2774
          3       0.7204      0.1518    984.4498           0.7083      0.1478    994.3229
          (     983.6249      3.3399     -0.2458 ) (     993.5100      3.2799     -0.2278 )
   27     1     937.4963     -5.4906     17.1357         947.4271     -5.4831     17.1257
          2      -5.8733    935.0519      2.7823          -5.8552    944.9032      2.7782
          3      17.2545      1.8497    945.5643          17.2424      1.8456    955.4374
          (     939.3709     37.9931      0.1502 ) (     949.2559     37.9588      0.1529 )
   28     1     935.3897     32.1321      7.4394         945.3205     32.1397      7.4294
          2      29.6645    902.3767     -9.6969          29.6827    912.2280     -9.7010
          3       9.3368    -14.4974    952.8582           9.3247    -14.5015    962.7313
          (     930.2082     75.3900     -0.9278 ) (     940.0933     75.4026     -0.9290 )
   29     1     984.9408      4.1107     20.7327         994.8715      4.1182     20.7227
          2       7.1462    971.6780     -1.1037           7.1644    981.5293     -1.1078
          3       9.6509     15.7925    978.2580           9.6388     15.7884    988.1311
          (     978.2923     35.1080      0.7132 ) (     988.1773     35.1080      0.7151 )
   30     1     905.5199      0.2511    -45.5313         915.4506      0.2586    -45.5413
          2       0.9090    911.0764    -18.7982           0.9271    920.9277    -18.8023
          3     -37.6737    -15.5814    882.2135         -37.6858    -15.5855    892.0866
          (     899.6032     93.4557     -0.3266 ) (     909.4883     93.4904     -0.3255 )
   31     1     933.5379     -2.4665      8.1653         943.4687     -2.4590      8.1553
          2       6.4108    931.5931    -12.5864           6.4290    941.4444    -12.5905
          3       6.2118    -10.5256    935.5585           6.1997    -10.5297    945.4316
          (     933.5632     27.7096     -0.1300 ) (     943.4482     27.7071     -0.1339 )
   32     1     961.7293     -1.6306      1.6947         971.6601     -1.6231      1.6847
          2      -1.7208    969.1508      1.7629          -1.7026    979.0021      1.7587
          3       1.4070      1.7847    967.1213           1.3949      1.7807    976.9944
          (     966.0005      9.4566     -0.3096 ) (     975.8855      9.3754     -0.3074 )
   33     1     993.7434    -20.0928    -14.0713        1003.6742    -20.0853    -14.0813
          2      -7.6088    989.9022      4.5644          -7.5906    999.7534      4.5603
          3     -19.8930    -11.7341    983.8366         -19.9051    -11.7382    993.7097
          (     989.1607     45.4071     -0.1227 ) (     999.0458     45.4223     -0.1215 )
   34     1     986.0658      2.3610     -2.9851         995.9965      2.3685     -2.9951
          2       1.6067    984.0812      3.9725           1.6249    993.9325      3.9684
          3      -3.3238      3.7647    983.7343          -3.3358      3.7607    993.6074
          (     984.6271     10.1582     -0.7344 ) (     994.5121     10.1911     -0.7335 )
   35     1     916.5748     19.3958     12.0490         926.5056     19.4033     12.0390
          2      22.1765    899.4316      5.9296          22.1947    909.2829      5.9255
          3      14.9154      6.1457    939.3123          14.9033      6.1416    949.1854
          (     918.4396     64.7837     -0.0606 ) (     928.3246     64.7974     -0.0617 )
   36     1     964.4412      1.3365      2.4684         974.3719      1.3441      2.4584
          2       0.6848    968.0252     -6.5500           0.7030    977.8765     -6.5541
          3       1.4935     -5.7556    957.4081           1.4814     -5.7597    967.2812
          (     963.2915     16.7322     -0.2916 ) (     973.1766     16.7199     -0.2990 )
   37     1     932.5746    -12.2427    -26.1260         942.5054    -12.2352    -26.1360
          2     -11.8205    941.6240    -24.8850         -11.8023    951.4753    -24.8891
          3     -25.2578    -19.1472    898.6304         -25.2699    -19.1512    908.5035
          (     924.2763     75.8042     -0.8751 ) (     934.1614     75.7814     -0.8771 )
   38     1     950.6283      8.6900      5.4043         960.5590      8.6975      5.3943
          2       7.9825    970.1636      9.0199           8.0007    980.0149      9.0157
          3      -2.5957      0.3730    950.2938          -2.6078      0.3690    960.1669
          (     957.0286     26.7332      0.8623 ) (     966.9136     26.6928      0.8639 )
   39     1     959.3963     24.6168    -10.9194         969.3271     24.6243    -10.9294
          2      20.5998    951.6063     -4.4568          20.6179    961.4576     -4.4610
          3      -5.4704    -19.4544    957.0649          -5.4825    -19.4584    966.9380
          (     956.0225     53.5498      0.2916 ) (     965.9076     53.5904      0.2918 )
   40     1     979.0341    -35.3781      4.9323         988.9648    -35.3706      4.9223
          2     -32.8828    949.7224      7.2670         -32.8646    959.5737      7.2628
          3       6.7138      7.0803    962.3026           6.7017      7.0763    972.1757
          (     963.6863     76.5750     -0.0337 ) (     973.5714     76.5788     -0.0330 )
   41     1     924.1590    -10.1245     27.8845         934.0898    -10.1170     27.8745
          2      -9.6420    926.7205     21.1220          -9.6238    936.5718     21.1179
          3      32.7001     22.3893    932.0020          32.6880     22.3852    941.8751
          (     927.6272     76.4600     -0.2973 ) (     937.5122     76.4322     -0.2967 )
   42     1     967.5020     -2.2375     11.4196         977.4328     -2.2299     11.4096
          2      -4.2444    962.0278      7.1342          -4.2262    971.8791      7.1301
          3      11.0183      7.6683    969.2322          11.0062      7.6642    979.1054
          (     966.2540     28.6375     -0.0622 ) (     976.1391     28.6227     -0.0605 )
   43     1     696.6951    371.7778   -424.3955         706.6258    371.7853   -424.4055
          2     378.1039    736.5134   -312.7685         378.1221    746.3647   -312.7726
          3    -421.6616   -325.2145    886.7404        -421.6737   -325.2185    896.6135
          (     773.3163   1216.6073      0.7050 ) (     783.2013   1216.6184      0.7050 )
   44     1     609.3016   -113.8895    127.7921         619.2324   -113.8819    127.7821
          2    -112.9036    523.6582     17.6077        -112.8854    533.5095     17.6036
          3     124.8115     25.3900    579.3432         124.7994     25.3859    589.2163
          (     570.7677    353.0548     -0.0022 ) (     580.6527    353.0399     -0.0020 )
   45     1     672.5822   -391.7159   -112.7625         682.5129   -391.7083   -112.7725
          2    -391.1129   1014.4985     88.2523        -391.0947   1024.3498     88.2481
          3    -107.7492     92.1856    472.3050        -107.7613     92.1815    482.1781
          (     719.7952    905.5781      0.7992 ) (     729.6803    905.5452      0.7992 )
   46     1     709.8528    223.6615    422.5715         719.7836    223.6690    422.5616
          2     216.4056    493.5556    192.2524         216.4238    503.4069    192.2483
          3     427.5273    186.2494    938.5006         427.5152    186.2453    948.3737
          (     713.9697   1023.2469      0.7768 ) (     723.8547   1023.2454      0.7768 )
   47     1    3377.2649     78.0426    144.1056        3387.1957     78.0501    144.0956
          2      69.7036   3252.4545     77.5907          69.7217   3262.3058     77.5866
          3     138.1123     83.6494   3485.3367         138.1002     83.6454   3495.2098
          (    3371.6854    398.0696      0.6648 ) (    3381.5704    398.0987      0.6645 )
   48     1    3387.2577     -0.9234     90.5717        3397.1885     -0.9159     90.5617
          2      -4.3633   3378.0584     24.2121          -4.3452   3387.9097     24.2080
          3      90.9817     24.3987   3402.5433          90.9696     24.3946   3412.4164
          (    3389.2865    188.9668      0.1467 ) (    3399.1715    188.9390      0.1472 )
```

The susceptibility's mean is -565.0. For a cell of 964.7 Å³ that is -0.972×10⁻⁶ by volume, so the sample's own field adds −(8π/3) × (-0.972) = 8.15 ppm. Atom 1's tensor without that term has the diagonal 80.33, 82.10, 78.29, whose mean is 80.24. With the term, and averaged over like atoms, Li1 has 88.39 ppm. Like atoms differ by at most 0.00 ppm before they are averaged.

| Site | σ₁₁ | σ₂₂ | σ₃₃ | Isotropic |
| --- | --- | --- | --- | --- |
| Li1 | 85.7 | 88.4 | 91.0 | 88.4 |
| Li2 | 87.7 | 89.3 | 90.1 | 89.0 |
| Li3 | 88.7 | 89.1 | 90.1 | 89.3 |
| Li4 | 86.6 | 88.2 | 91.1 | 88.6 |
| Li5 | 86.5 | 88.3 | 90.9 | 88.6 |
| Na1 | 547.7 | 553.5 | 554.7 | 551.9 |
| Na2 | 550.8 | 554.0 | 555.6 | 553.5 |
| Na3 | 550.1 | 553.9 | 563.8 | 555.9 |
| Na4 | 551.0 | 554.4 | 555.8 | 553.7 |
| Na5 | 546.7 | 556.4 | 559.3 | 554.1 |
| Na6 | 548.9 | 552.3 | 559.7 | 553.6 |
| Na7 | 548.8 | 555.4 | 559.4 | 554.5 |
| Na8 | 551.0 | 552.4 | 557.7 | 553.7 |
| Na9 | 551.4 | 555.1 | 559.6 | 555.3 |
| Na10 | 548.3 | 552.4 | 561.9 | 554.2 |
| Na11 | 549.9 | 555.1 | 559.3 | 554.8 |
| Na12 | 548.4 | 557.4 | 564.1 | 556.6 |
| Na13 | 548.7 | 554.4 | 555.9 | 553.0 |
| Cl1 | 946.2 | 970.2 | 1011.3 | 975.9 |
| Cl2 | 922.4 | 948.1 | 978.0 | 949.5 |
| Cl3 | 890.2 | 939.1 | 969.0 | 932.8 |
| Cl4 | 936.6 | 954.5 | 973.0 | 954.7 |
| Cl5 | 896.9 | 928.5 | 965.5 | 930.3 |
| Cl6 | 944.9 | 994.0 | 1009.1 | 982.6 |
| Cl7 | 889.3 | 956.8 | 994.5 | 946.8 |
| Cl8 | 990.0 | 992.0 | 993.3 | 991.8 |
| Cl9 | 929.5 | 945.6 | 967.4 | 947.5 |
| Cl10 | 889.0 | 961.7 | 964.4 | 938.4 |
| Cl11 | 973.1 | 978.0 | 1008.2 | 986.4 |
| Cl12 | 855.9 | 917.9 | 949.5 | 907.8 |
| Cl13 | 927.2 | 943.0 | 954.9 | 941.7 |
| Cl14 | 969.0 | 975.1 | 978.3 | 974.1 |
| Cl15 | 973.7 | 999.2 | 1019.1 | 997.3 |
| Cl16 | 986.4 | 995.3 | 996.6 | 992.8 |
| Cl17 | 893.5 | 928.0 | 958.3 | 926.6 |
| Cl18 | 962.2 | 973.1 | 979.0 | 971.4 |
| Cl19 | 883.4 | 954.6 | 959.2 | 932.4 |
| Cl20 | 955.7 | 957.5 | 982.4 | 965.2 |
| Cl21 | 940.0 | 958.9 | 993.6 | 964.2 |
| Cl22 | 933.2 | 972.7 | 1009.7 | 971.8 |
| Cl23 | 893.8 | 943.3 | 970.2 | 935.8 |
| Cl24 | 959.8 | 975.0 | 988.4 | 974.4 |
| Cu1 | 316.1 | 495.5 | 1532.8 | 781.5 |
| Cu2 | 402.3 | 579.1 | 755.3 | 578.9 |
| Cu3 | 395.8 | 486.7 | 1301.3 | 727.9 |
| Cu4 | 342.9 | 457.2 | 1366.2 | 722.1 |
| Ag1 | 3224.9 | 3291.7 | 3623.0 | 3379.8 |
| Ag2 | 3307.6 | 3388.2 | 3496.5 | 3397.4 |

| Site | Atoms | Isotropic shielding (ppm) | Span (ppm) | Skew |
| --- | --- | --- | --- | --- |
| Li1 | 1 | 88.4 | 5.3 | -0.02 |
| Li2 | 1 | 89.0 | 2.4 | -0.33 |
| Li3 | 1 | 89.3 | 1.4 | +0.44 |
| Li4 | 1 | 88.6 | 4.5 | +0.32 |
| Li5 | 1 | 88.6 | 4.4 | +0.20 |
| Na1 | 1 | 551.9 | 7.0 | -0.68 |
| Na2 | 1 | 553.5 | 4.8 | -0.35 |
| Na3 | 1 | 555.9 | 13.7 | +0.45 |
| Na4 | 1 | 553.7 | 4.8 | -0.43 |
| Na5 | 1 | 554.1 | 12.6 | -0.54 |
| Na6 | 1 | 553.6 | 10.8 | +0.36 |
| Na7 | 1 | 554.5 | 10.6 | -0.25 |
| Na8 | 1 | 553.7 | 6.7 | +0.59 |
| Na9 | 1 | 555.3 | 8.2 | +0.11 |
| Na10 | 1 | 554.2 | 13.6 | +0.40 |
| Na11 | 1 | 554.8 | 9.3 | -0.11 |
| Na12 | 1 | 556.6 | 15.7 | -0.14 |
| Na13 | 1 | 553.0 | 7.2 | -0.58 |
| Cl1 | 1 | 975.9 | 65.1 | +0.26 |
| Cl2 | 1 | 949.5 | 55.7 | +0.07 |
| Cl3 | 1 | 932.8 | 78.8 | -0.24 |
| Cl4 | 1 | 954.7 | 36.4 | +0.01 |
| Cl5 | 1 | 930.3 | 68.6 | +0.08 |
| Cl6 | 1 | 982.6 | 64.2 | -0.53 |
| Cl7 | 1 | 946.8 | 105.2 | -0.28 |
| Cl8 | 1 | 991.8 | 3.3 | -0.24 |
| Cl9 | 1 | 947.5 | 37.9 | +0.15 |
| Cl10 | 1 | 938.4 | 75.4 | -0.93 |
| Cl11 | 1 | 986.4 | 35.1 | +0.72 |
| Cl12 | 1 | 907.8 | 93.5 | -0.32 |
| Cl13 | 1 | 941.7 | 27.7 | -0.14 |
| Cl14 | 1 | 974.1 | 9.3 | -0.30 |
| Cl15 | 1 | 997.3 | 45.4 | -0.12 |
| Cl16 | 1 | 992.8 | 10.2 | -0.74 |
| Cl17 | 1 | 926.6 | 64.8 | -0.06 |
| Cl18 | 1 | 971.4 | 16.7 | -0.30 |
| Cl19 | 1 | 932.4 | 75.8 | -0.88 |
| Cl20 | 1 | 965.2 | 26.7 | +0.86 |
| Cl21 | 1 | 964.2 | 53.6 | +0.29 |
| Cl22 | 1 | 971.8 | 76.5 | -0.03 |
| Cl23 | 1 | 935.8 | 76.4 | -0.30 |
| Cl24 | 1 | 974.4 | 28.6 | -0.06 |
| Cu1 | 1 | 781.5 | 1216.7 | +0.71 |
| Cu2 | 1 | 578.9 | 353.0 | +0.00 |
| Cu3 | 1 | 727.9 | 905.5 | +0.80 |
| Cu4 | 1 | 722.1 | 1023.3 | +0.78 |
| Ag1 | 1 | 3379.8 | 398.1 | +0.66 |
| Ag2 | 1 | 3397.4 | 188.9 | +0.15 |

### NaCl, a competing phase

Within 0.02 Å its space group is Fm-3m, and its cell of 2 atoms has these vectors in Å, which fix x, y and z: a₁ = (0.0000, 2.7758, 2.7758); a₂ = (2.7758, 0.0000, 2.7758); a₃ = (2.7758, 2.7758, 0.0000). Each atom's number in VASP's tables for this cell (a supercell has its own), its site and its fractional coordinates are:

```
  1 Na1   0.00000 0.00000 0.00000
  2 Cl1   0.50000 0.50000 0.50000
```

| Site | Atoms in the cell | Neighbours (within 1.2 times either atom's nearest, as they are or scaled by covalent radii, with no atom but hydrogen between; a cation among anions lists only those) |
| --- | --- | --- |
| Na1 | 1 | 6 Cl at 2.78 Å |
| Cl1 | 1 | 6 Na at 2.78 Å |

The main mesh makes the crystal repeat after at least 27.8 Å, with 500 k-points. On it r²SCAN-L's least direct gap is 6.09 eV. VASP's susceptibility, in 10⁻⁶ cm³ per mole of cells, and its tensors, in ppm, are:

```
Approximate magnetic susceptibility, vGv (10^-6 cm^3/mole)
     1        -24.845340          0.000000          0.000000
     2          0.000000        -24.845340         -0.000000
     3          0.000000         -0.000000        -24.845340

CSA tensor (J. Mason, Solid State Nucl. Magn. Reson. 2, 285 (1993))
  for chemical shielding  (including the isotropic core contribution)
  BDIR labels direction of applied magnetic field (i.e. B0)
  For BDIR==1, B0 along x-axis, etc.
  Induced field listed along cartesian directions for each BDIR
 ------------------------------------------------------------------------------------------
                 EXCLUDING G=0 CONTRIBUTION              INCLUDING G=0 CONTRIBUTION
 ------------------------------------------------------------------------------------------
  ion  BDIR            X           Y           Z                X           Y           Z
          (   iso_shield        span        skew ) (   iso_shield        span        skew )
 ------------------------------------------------------------------------------------------
    1     1     547.8967     -0.0000     -0.0000         557.2316     -0.0000     -0.0000
          2      -0.0000    547.8967      0.0000          -0.0000    557.2316      0.0000
          3      -0.0000      0.0000    547.8967          -0.0000      0.0000    557.2316
          (     547.8967      0.0000      0.0000 ) (     557.2316      0.0000      0.0000 )
    2     1     983.6170      0.0000     -0.0000         992.9519      0.0000     -0.0000
          2      -0.0000    983.6170     -0.0000          -0.0000    992.9519     -0.0000
          3       0.0000      0.0000    983.6170          -0.0000      0.0000    992.9519
          (     983.6170      0.0000      0.0000 ) (     992.9519      0.0000      0.0000 )
```

The susceptibility's mean is -24.8. For a cell of 42.8 Å³ that is -0.964×10⁻⁶ by volume, so the sample's own field adds −(8π/3) × (-0.964) = 8.08 ppm. Atom 1's tensor without that term has the diagonal 547.90, 547.90, 547.90, whose mean is 547.90. With the term, and averaged over like atoms, Na1 has 555.98 ppm. Like atoms differ by at most 0.00 ppm before they are averaged.

| Site | σ₁₁ | σ₂₂ | σ₃₃ | Isotropic |
| --- | --- | --- | --- | --- |
| Na1 | 556.0 | 556.0 | 556.0 | 556.0 |
| Cl1 | 991.7 | 991.7 | 991.7 | 991.7 |

The coarser mesh makes the crystal repeat after at least 22.2 Å, with 256 k-points. On it r²SCAN-L's least direct gap is 6.27 eV. VASP's susceptibility, in 10⁻⁶ cm³ per mole of cells, and its tensors, in ppm, are:

```
Approximate magnetic susceptibility, vGv (10^-6 cm^3/mole)
     1        -24.910789          0.000000          0.000000
     2          0.000000        -24.910789         -0.000000
     3          0.000000         -0.000000        -24.910789

CSA tensor (J. Mason, Solid State Nucl. Magn. Reson. 2, 285 (1993))
  for chemical shielding  (including the isotropic core contribution)
  BDIR labels direction of applied magnetic field (i.e. B0)
  For BDIR==1, B0 along x-axis, etc.
  Induced field listed along cartesian directions for each BDIR
 ------------------------------------------------------------------------------------------
                 EXCLUDING G=0 CONTRIBUTION              INCLUDING G=0 CONTRIBUTION
 ------------------------------------------------------------------------------------------
  ion  BDIR            X           Y           Z                X           Y           Z
          (   iso_shield        span        skew ) (   iso_shield        span        skew )
 ------------------------------------------------------------------------------------------
    1     1     547.9067     -0.0000     -0.0000         557.2716     -0.0000     -0.0000
          2      -0.0000    547.9067      0.0000          -0.0000    557.2716      0.0000
          3      -0.0000      0.0000    547.9067          -0.0000      0.0000    557.2716
          (     547.9067      0.0000      0.0000 ) (     557.2716      0.0000      0.0000 )
    2     1     983.8282      0.0000     -0.0000         993.1931      0.0000     -0.0000
          2       0.0000    983.8282      0.0000           0.0000    993.1931      0.0000
          3       0.0000      0.0000    983.8282           0.0000      0.0000    993.1931
          (     983.8282      0.0000      0.0000 ) (     993.1931      0.0000      0.0000 )
```

The susceptibility's mean is -24.9. For a cell of 42.8 Å³ that is -0.967×10⁻⁶ by volume, so the sample's own field adds −(8π/3) × (-0.967) = 8.10 ppm. Atom 1's tensor without that term has the diagonal 547.91, 547.91, 547.91, whose mean is 547.91. With the term, and averaged over like atoms, Na1 has 556.01 ppm. Like atoms differ by at most 0.00 ppm before they are averaged.

| Site | σ₁₁ | σ₂₂ | σ₃₃ | Isotropic |
| --- | --- | --- | --- | --- |
| Na1 | 556.0 | 556.0 | 556.0 | 556.0 |
| Cl1 | 991.9 | 991.9 | 991.9 | 991.9 |

| Site | Atoms | Isotropic shielding (ppm) | Span (ppm) | Skew |
| --- | --- | --- | --- | --- |
| Na1 | 1 | 556.0 ± <0.1 | 0.0 ± <0.1 | none |
| Cl1 | 1 | 991.7 ± 0.2 | 0.0 ± <0.1 | none |

### LiCl, a competing phase

Within 0.02 Å its space group is Fm-3m, and its cell of 2 atoms has these vectors in Å, which fix x, y and z: a₁ = (0.0000, 2.5422, 2.5422); a₂ = (2.5422, 0.0000, 2.5422); a₃ = (2.5422, 2.5422, 0.0000). Each atom's number in VASP's tables for this cell (a supercell has its own), its site and its fractional coordinates are:

```
  1 Li1   0.00000 0.00000 0.00000
  2 Cl1   0.50000 0.50000 0.50000
```

| Site | Atoms in the cell | Neighbours (within 1.2 times either atom's nearest, as they are or scaled by covalent radii, with no atom but hydrogen between; a cation among anions lists only those) |
| --- | --- | --- |
| Li1 | 1 | 6 Cl at 2.54 Å |
| Cl1 | 1 | 6 Li at 2.54 Å |

The main mesh makes the crystal repeat after at least 25.4 Å, with 500 k-points. On it r²SCAN-L's least direct gap is 7.40 eV. VASP's susceptibility, in 10⁻⁶ cm³ per mole of cells, and its tensors, in ppm, are:

```
Approximate magnetic susceptibility, vGv (10^-6 cm^3/mole)
     1        -22.090798         -0.000000         -0.000000
     2          0.000000        -22.090798          0.000000
     3          0.000000         -0.000000        -22.090798

CSA tensor (J. Mason, Solid State Nucl. Magn. Reson. 2, 285 (1993))
  for chemical shielding  (including the isotropic core contribution)
  BDIR labels direction of applied magnetic field (i.e. B0)
  For BDIR==1, B0 along x-axis, etc.
  Induced field listed along cartesian directions for each BDIR
 ------------------------------------------------------------------------------------------
                 EXCLUDING G=0 CONTRIBUTION              INCLUDING G=0 CONTRIBUTION
 ------------------------------------------------------------------------------------------
  ion  BDIR            X           Y           Z                X           Y           Z
          (   iso_shield        span        skew ) (   iso_shield        span        skew )
 ------------------------------------------------------------------------------------------
    1     1      81.0833     -0.0000      0.0000          92.1241     -0.0000     -0.0000
          2      -0.0000     81.0833      0.0000           0.0000     92.1241      0.0000
          3       0.0000     -0.0000     81.0833          -0.0000     -0.0000     92.1241
          (      81.0833      0.0000      0.0000 ) (      92.1241      0.0000      0.0000 )
    2     1     942.4500     -0.0000      0.0000         953.4908     -0.0000      0.0000
          2      -0.0000    942.4500      0.0000          -0.0000    953.4908      0.0000
          3      -0.0000     -0.0000    942.4500          -0.0000     -0.0000    953.4908
          (     942.4500      0.0000      0.0000 ) (     953.4908      0.0000      0.0000 )
```

The susceptibility's mean is -22.1. For a cell of 32.9 Å³ that is -1.116×10⁻⁶ by volume, so the sample's own field adds −(8π/3) × (-1.116) = 9.35 ppm. Atom 1's tensor without that term has the diagonal 81.08, 81.08, 81.08, whose mean is 81.08. With the term, and averaged over like atoms, Li1 has 90.44 ppm. Like atoms differ by at most 0.00 ppm before they are averaged.

| Site | σ₁₁ | σ₂₂ | σ₃₃ | Isotropic |
| --- | --- | --- | --- | --- |
| Li1 | 90.4 | 90.4 | 90.4 | 90.4 |
| Cl1 | 951.8 | 951.8 | 951.8 | 951.8 |

The coarser mesh makes the crystal repeat after at least 20.3 Å, with 256 k-points. On it r²SCAN-L's least direct gap is 7.55 eV. VASP's susceptibility, in 10⁻⁶ cm³ per mole of cells, and its tensors, in ppm, are:

```
Approximate magnetic susceptibility, vGv (10^-6 cm^3/mole)
     1        -22.148832         -0.000000          0.000000
     2          0.000000        -22.148832          0.000000
     3          0.000000         -0.000000        -22.148832

CSA tensor (J. Mason, Solid State Nucl. Magn. Reson. 2, 285 (1993))
  for chemical shielding  (including the isotropic core contribution)
  BDIR labels direction of applied magnetic field (i.e. B0)
  For BDIR==1, B0 along x-axis, etc.
  Induced field listed along cartesian directions for each BDIR
 ------------------------------------------------------------------------------------------
                 EXCLUDING G=0 CONTRIBUTION              INCLUDING G=0 CONTRIBUTION
 ------------------------------------------------------------------------------------------
  ion  BDIR            X           Y           Z                X           Y           Z
          (   iso_shield        span        skew ) (   iso_shield        span        skew )
 ------------------------------------------------------------------------------------------
    1     1      81.0834      0.0000      0.0000          92.1580     -0.0000      0.0000
          2      -0.0000     81.0834      0.0000          -0.0000     92.1580     -0.0000
          3       0.0000      0.0000     81.0834           0.0000     -0.0000     92.1580
          (      81.0834      0.0000      0.0000 ) (      92.1580      0.0000      0.0000 )
    2     1     942.3961     -0.0000     -0.0000         953.4707     -0.0000     -0.0000
          2      -0.0000    942.3961     -0.0000          -0.0000    953.4707     -0.0000
          3      -0.0000     -0.0000    942.3961          -0.0000     -0.0000    953.4707
          (     942.3961      0.0000      0.0000 ) (     953.4707      0.0000      0.0000 )
```

The susceptibility's mean is -22.1. For a cell of 32.9 Å³ that is -1.119×10⁻⁶ by volume, so the sample's own field adds −(8π/3) × (-1.119) = 9.38 ppm. Atom 1's tensor without that term has the diagonal 81.08, 81.08, 81.08, whose mean is 81.08. With the term, and averaged over like atoms, Li1 has 90.46 ppm. Like atoms differ by at most 0.00 ppm before they are averaged.

| Site | σ₁₁ | σ₂₂ | σ₃₃ | Isotropic |
| --- | --- | --- | --- | --- |
| Li1 | 90.5 | 90.5 | 90.5 | 90.5 |
| Cl1 | 951.8 | 951.8 | 951.8 | 951.8 |

| Site | Atoms | Isotropic shielding (ppm) | Span (ppm) | Skew |
| --- | --- | --- | --- | --- |
| Li1 | 1 | 90.4 ± <0.1 | 0.0 ± <0.1 | none |
| Cl1 | 1 | 951.8 ± <0.1 | 0.0 ± <0.1 | none |

### CuCl, a competing phase

It has no shieldings, since its least direct gap is under 1 eV, where the response converges too slowly with the k-mesh to be trusted.

### AgCl, a competing phase

Within 0.02 Å its space group is Fm-3m, and its cell of 2 atoms has these vectors in Å, which fix x, y and z: a₁ = (0.0000, 2.7515, 2.7515); a₂ = (2.7515, 0.0000, 2.7515); a₃ = (2.7515, 2.7515, 0.0000). Each atom's number in VASP's tables for this cell (a supercell has its own), its site and its fractional coordinates are:

```
  1 Cl1   0.00000 0.00000 0.00000
  2 Ag1   0.50000 0.50000 0.50000
```

| Site | Atoms in the cell | Neighbours (within 1.2 times either atom's nearest, as they are or scaled by covalent radii, with no atom but hydrogen between; a cation among anions lists only those) |
| --- | --- | --- |
| Cl1 | 1 | 6 Ag at 2.75 Å |
| Ag1 | 1 | 6 Cl at 2.75 Å |

The main mesh makes the crystal repeat after at least 33 Å, with 864 k-points. On it r²SCAN-L's least direct gap is 3.44 eV. VASP's susceptibility, in 10⁻⁶ cm³ per mole of cells, and its tensors, in ppm, are:

```
Approximate magnetic susceptibility, vGv (10^-6 cm^3/mole)
     1        -27.387821         -0.000000          0.000000
     2          0.000000        -27.387821         -0.000000
     3          0.000000          0.000000        -27.387821

CSA tensor (J. Mason, Solid State Nucl. Magn. Reson. 2, 285 (1993))
  for chemical shielding  (including the isotropic core contribution)
  BDIR labels direction of applied magnetic field (i.e. B0)
  For BDIR==1, B0 along x-axis, etc.
  Induced field listed along cartesian directions for each BDIR
 ------------------------------------------------------------------------------------------
                 EXCLUDING G=0 CONTRIBUTION              INCLUDING G=0 CONTRIBUTION
 ------------------------------------------------------------------------------------------
  ion  BDIR            X           Y           Z                X           Y           Z
          (   iso_shield        span        skew ) (   iso_shield        span        skew )
 ------------------------------------------------------------------------------------------
    1     1     919.9201      0.0000      0.0000         932.4583      0.0000      0.0000
          2       0.0000    919.9201     -0.0000           0.0000    932.4583     -0.0000
          3       0.0000      0.0000    919.9201           0.0000      0.0000    932.4583
          (     919.9201      0.0000      0.0000 ) (     932.4583      0.0000      0.0000 )
    2     1    3452.9261     -0.0000      0.0000        3465.4643     -0.0000      0.0000
          2      -0.0000   3452.9261      0.0000          -0.0000   3465.4643      0.0000
          3      -0.0000     -0.0000   3452.9261          -0.0000     -0.0000   3465.4643
          (    3452.9261      0.0000      0.0000 ) (    3465.4643      0.0000      0.0000 )
```

The susceptibility's mean is -27.4. For a cell of 41.7 Å³ that is -1.092×10⁻⁶ by volume, so the sample's own field adds −(8π/3) × (-1.092) = 9.14 ppm. Atom 1's tensor without that term has the diagonal 919.92, 919.92, 919.92, whose mean is 919.92. With the term, and averaged over like atoms, Cl1 has 929.06 ppm. Like atoms differ by at most 0.00 ppm before they are averaged.

| Site | σ₁₁ | σ₂₂ | σ₃₃ | Isotropic |
| --- | --- | --- | --- | --- |
| Cl1 | 929.1 | 929.1 | 929.1 | 929.1 |
| Ag1 | 3462.1 | 3462.1 | 3462.1 | 3462.1 |

The coarser mesh makes the crystal repeat after at least 22 Å, with 256 k-points. On it r²SCAN-L's least direct gap is 3.53 eV. VASP's susceptibility, in 10⁻⁶ cm³ per mole of cells, and its tensors, in ppm, are:

```
Approximate magnetic susceptibility, vGv (10^-6 cm^3/mole)
     1        -27.735935         -0.000000          0.000000
     2         -0.000000        -27.735935         -0.000000
     3         -0.000000         -0.000000        -27.735935

CSA tensor (J. Mason, Solid State Nucl. Magn. Reson. 2, 285 (1993))
  for chemical shielding  (including the isotropic core contribution)
  BDIR labels direction of applied magnetic field (i.e. B0)
  For BDIR==1, B0 along x-axis, etc.
  Induced field listed along cartesian directions for each BDIR
 ------------------------------------------------------------------------------------------
                 EXCLUDING G=0 CONTRIBUTION              INCLUDING G=0 CONTRIBUTION
 ------------------------------------------------------------------------------------------
  ion  BDIR            X           Y           Z                X           Y           Z
          (   iso_shield        span        skew ) (   iso_shield        span        skew )
 ------------------------------------------------------------------------------------------
    1     1     917.1641     -0.0000      0.0000         929.8356     -0.0000      0.0000
          2      -0.0000    917.1641      0.0000          -0.0000    929.8356      0.0000
          3      -0.0000     -0.0000    917.1641          -0.0000     -0.0000    929.8356
          (     917.1641      0.0000      0.0000 ) (     929.8356      0.0000      0.0000 )
    2     1    3453.6900      0.0000      0.0000        3466.3615      0.0000      0.0000
          2      -0.0000   3453.6900      0.0000          -0.0000   3466.3615      0.0000
          3      -0.0000     -0.0000   3453.6900          -0.0000     -0.0000   3466.3615
          (    3453.6900      0.0000      0.0000 ) (    3466.3615      0.0000      0.0000 )
```

The susceptibility's mean is -27.7. For a cell of 41.7 Å³ that is -1.105×10⁻⁶ by volume, so the sample's own field adds −(8π/3) × (-1.105) = 9.26 ppm. Atom 1's tensor without that term has the diagonal 917.16, 917.16, 917.16, whose mean is 917.16. With the term, and averaged over like atoms, Cl1 has 926.42 ppm. Like atoms differ by at most 0.00 ppm before they are averaged.

| Site | σ₁₁ | σ₂₂ | σ₃₃ | Isotropic |
| --- | --- | --- | --- | --- |
| Cl1 | 926.4 | 926.4 | 926.4 | 926.4 |
| Ag1 | 3463.0 | 3463.0 | 3463.0 | 3463.0 |

| Site | Atoms | Isotropic shielding (ppm) | Span (ppm) | Skew |
| --- | --- | --- | --- | --- |
| Cl1 | 1 | 929.1 ± 2.6 | 0.0 ± <0.1 | none |
| Ag1 | 1 | 3462.1 ± 0.9 | 0.0 ± <0.1 | none |

### Shifts

Li's mean shielding in LiCl is 90.4 ppm, so Li1 has a shift of 90.4 − (88.4) = +2.1 ppm. The others follow in the same way.

| Element | Reference | Its mean shielding (ppm) |
| --- | --- | --- |
| Li | LiCl | 90.4 |
| Na | NaCl | 556.0 |
| Cl | NaCl | 991.7 |
| Ag | AgCl | 3462.1 |

| Phase | Site | Reference | Shift (ppm) |
| --- | --- | --- | --- |
| F3-3 | Li1 | LiCl | +2.1 |
| F3-3 | Li2 | LiCl | +1.4 |
| F3-3 | Li3 | LiCl | +1.1 |
| F3-3 | Li4 | LiCl | +1.8 |
| F3-3 | Li5 | LiCl | +1.9 |
| F3-3 | Na1 | NaCl | +4.0 |
| F3-3 | Na2 | NaCl | +2.5 |
| F3-3 | Na3 | NaCl | +0.1 |
| F3-3 | Na4 | NaCl | +2.3 |
| F3-3 | Na5 | NaCl | +1.8 |
| F3-3 | Na6 | NaCl | +2.4 |
| F3-3 | Na7 | NaCl | +1.5 |
| F3-3 | Na8 | NaCl | +2.3 |
| F3-3 | Na9 | NaCl | +0.6 |
| F3-3 | Na10 | NaCl | +1.8 |
| F3-3 | Na11 | NaCl | +1.2 |
| F3-3 | Na12 | NaCl | -0.7 |
| F3-3 | Na13 | NaCl | +2.9 |
| F3-3 | Cl1 | NaCl | +15.8 |
| F3-3 | Cl2 | NaCl | +42.2 |
| F3-3 | Cl3 | NaCl | +58.9 |
| F3-3 | Cl4 | NaCl | +37.0 |
| F3-3 | Cl5 | NaCl | +61.4 |
| F3-3 | Cl6 | NaCl | +9.1 |
| F3-3 | Cl7 | NaCl | +44.9 |
| F3-3 | Cl8 | NaCl | -0.1 |
| F3-3 | Cl9 | NaCl | +44.2 |
| F3-3 | Cl10 | NaCl | +53.3 |
| F3-3 | Cl11 | NaCl | +5.3 |
| F3-3 | Cl12 | NaCl | +83.9 |
| F3-3 | Cl13 | NaCl | +50.0 |
| F3-3 | Cl14 | NaCl | +17.5 |
| F3-3 | Cl15 | NaCl | -5.6 |
| F3-3 | Cl16 | NaCl | -1.1 |
| F3-3 | Cl17 | NaCl | +65.1 |
| F3-3 | Cl18 | NaCl | +20.3 |
| F3-3 | Cl19 | NaCl | +59.3 |
| F3-3 | Cl20 | NaCl | +26.5 |
| F3-3 | Cl21 | NaCl | +27.5 |
| F3-3 | Cl22 | NaCl | +19.9 |
| F3-3 | Cl23 | NaCl | +55.9 |
| F3-3 | Cl24 | NaCl | +17.3 |
| LiCl | Cl1 | NaCl | +39.9 ± 0.3 |
| AgCl | Cl1 | NaCl | +62.6 ± 2.9 |
| F3-3 | Ag1 | AgCl | +82.2 |
| F3-3 | Ag2 | AgCl | +64.6 |

### Pictures

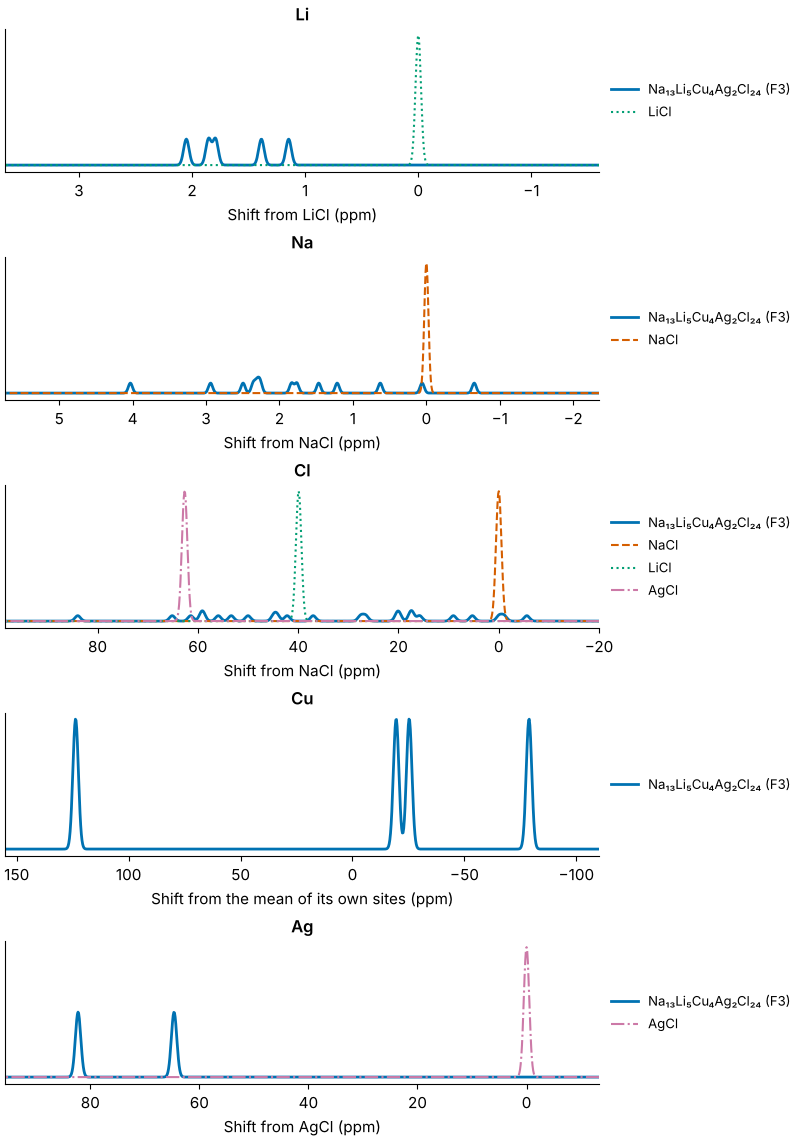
The isotropic NMR lines of Na13Li5Cu4Ag2Cl24 (F3) and of its competing phases, as fast spinning would leave them, in r²SCAN-L. Areas follow the numbers of atoms. The widths are only for drawing, and quadrupolar shifts and broadening are left out.

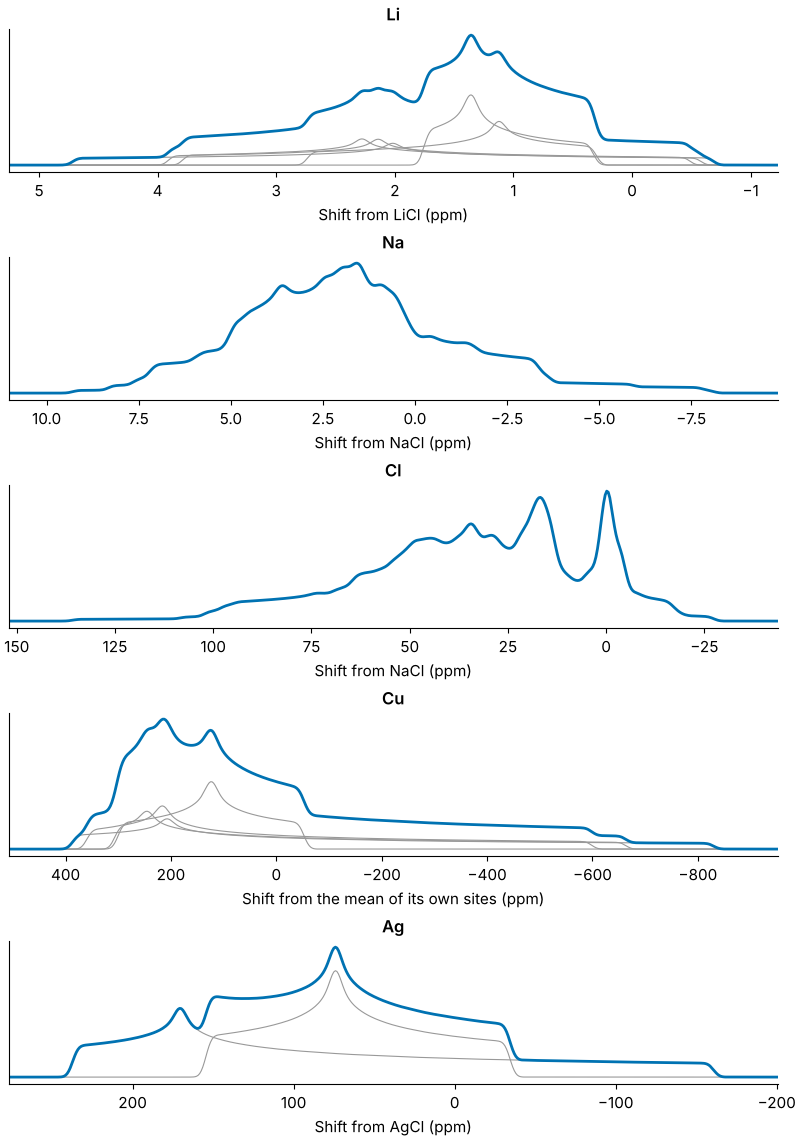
The lines of a powder of Na13Li5Cu4Ag2Cl24 (F3-3) at rest, from the shieldings' anisotropy alone. Thick lines are the sums, and thin ones single sites. Quadrupolar and dipolar broadening are left out.

### Wall times

Each is the whole time from the start to the converged result. Like runs can differ several times over from one machine to another.

```
VASP, r²SCAN-L, NMR shieldings, Na13Li5Cu4Ag2Cl24 (F3-3), 48 atoms, 600 eV, 12 k-points: 336.4 min on 60 virtual CPU cores (Intel(R) Xeon(R) Processor)
VASP, r²SCAN-L, NMR shieldings, NaCl, 2 atoms, 600 eV, 500 k-points: 1.9 min on 16 virtual CPU cores (Intel(R) Xeon(R) Processor @ 2.80GHz)
VASP, r²SCAN-L, NMR shieldings, NaCl, 2 atoms, 600 eV, 256 k-points: 0.60 min on 16 virtual CPU cores (Intel(R) Xeon(R) Processor @ 2.80GHz)
VASP, r²SCAN-L, NMR shieldings, LiCl, 2 atoms, 600 eV, 500 k-points: 0.50 min on 16 virtual CPU cores (AMD EPYC)
VASP, r²SCAN-L, NMR shieldings, LiCl, 2 atoms, 600 eV, 256 k-points: 0.47 min on 16 virtual CPU cores (AMD EPYC)
VASP, r²SCAN-L, NMR shieldings, AgCl, 2 atoms, 600 eV, 864 k-points: 1.1 min on 16 virtual CPU cores (AMD EPYC)
VASP, r²SCAN-L, NMR shieldings, AgCl, 2 atoms, 600 eV, 256 k-points: 0.82 min on 16 virtual CPU cores (AMD EPYC)
```

## Core-level photoemission of Na13Li5Cu4Ag2Cl24, polymorph F3

A core electron's binding energy is the cost of taking it out, and has two parts. The first is the depth of its level in the ground state, which follows the electrostatic potential at the atom. The second is the energy that the other electrons gain as they screen the hole. The second's change between crystals can outweigh the first's, so both are calculated. What the hole adds to the depth is E(hole) − E(ground) + the level in that supercell + the images' correction, or in a metal less the Fermi level in place of that correction. Softer PAW files move the zero of all levels, so a supercell's level differs from that in the crystal's own cell.

The depths come from the crystal's own cell, in r²SCAN at a cutoff of 500 eV, on the structure that r²SCAN+rVV10 relaxed. They are repeated in LAK, a meta-GGA of another design, for an error bar. A level includes exchange and correlation, and feels the potential over its own shell, so its shifts differ from shell to shell, and from those of the electrostatic potential at the core. The holes are made one at a time in supercells, in the same functional at 450 eV with the atoms held, and with softer PAW files for the atoms that only screen. They are made on sites that are picked to differ in depth and in neighbours, and each other site takes the screening of the one that is most like it in both.

Every energy with a hole holds a constant of that atom's PAW file, so the sums below aren't binding energies, and only their differences between crystals or sites have meaning. Each crystal's energies are counted from its own valence top, or from its Fermi level if it has no gap. A spectrometer counts from the Fermi level, whose place in a gap depends on the sample, so a measurement would shift all of one insulator's lines together, and their spacings are the safer test. Spin–orbit partners, multiplets and satellites aren't calculated.

Ordering of polymorph F3: F3-3, P1, 48 atoms, standing for orderings with 95% of the polymorph's weight at 300 K.

For reference, NaCl, LiCl, CuCl and AgCl are relaxed in the same way and put through the same calculation. They made up the lowest mixture of competing phases at 0 K in the learned potential of the structure search. DFT may favour another mixture, so a sample that split could hold other phases, with other spectra.

### Na13Li5Cu4Ag2Cl24, polymorph F3, ordering F3-3

Within 0.02 Å its space group is P1, and its cell of 48 atoms has these vectors in Å, which fix x, y and z: a₁ = (9.4283, 0.0042, 0.0225); a₂ = (-0.0097, 10.1579, 0.0029); a₃ = (-0.0070, -1.4824, 10.0730). Each atom's number in VASP's tables for this cell (a supercell has its own), its site and its fractional coordinates are:

```
  1 Li1   0.84404 0.32155 0.06410
  2 Li2   0.17701 0.09570 0.09063
  3 Li3   0.17885 0.45490 0.22120
  4 Li4   0.85116 0.77980 0.56908
  5 Li5   0.51894 0.61430 0.35432
  6 Na1   0.17990 0.58783 0.58473
  7 Na2   0.17581 0.33802 0.83962
  8 Na3   0.84438 0.05228 0.28635
  9 Na4   0.18042 0.83626 0.34022
 10 Na5   0.50774 0.76459 0.75876
 11 Na6   0.51015 0.49656 0.00017
 12 Na7   0.50888 0.25067 0.25089
 13 Na8   0.50824 0.00547 0.50353
 14 Na9   0.52160 0.39574 0.62151
 15 Na10  0.84863 0.42214 0.42007
 16 Na11  0.85222 0.16516 0.67298
 17 Na12  0.17576 0.71565 0.96163
 18 Na13  0.84576 0.68094 0.17441
 19 Cl1   0.36701 0.92415 0.97829
 20 Cl2   0.33264 0.29543 0.05369
 21 Cl3   0.34083 0.65773 0.17884
 22 Cl4   0.30836 0.07604 0.32378
 23 Cl5   0.35234 0.43972 0.41016
 24 Cl6   0.31397 0.82952 0.57987
 25 Cl7   0.36611 0.18055 0.68420
 26 Cl8   0.34566 0.54913 0.79602
 27 Cl9   0.66281 0.61276 0.55417
 28 Cl10  0.68463 0.95698 0.70549
 29 Cl11  0.71459 0.36563 0.82936
 30 Cl12  0.67722 0.71367 0.96276
 31 Cl13  0.70113 0.12165 0.06893
 32 Cl14  0.67948 0.46656 0.20739
 33 Cl15  0.64186 0.84633 0.30602
 34 Cl16  0.68023 0.21461 0.46040
 35 Cl17  0.01201 0.26102 0.22862
 36 Cl18  0.01118 0.62759 0.37842
 37 Cl19  0.98377 0.97325 0.50348
 38 Cl20  0.04336 0.34439 0.59832
 39 Cl21  0.97788 0.70592 0.75404
 40 Cl22  0.05424 0.09510 0.85416
 41 Cl23  0.01302 0.50009 0.01498
 42 Cl24  0.01836 0.88885 0.12775
 43 Cu1   0.18433 0.20440 0.47466
 44 Cu2   0.17539 0.02476 0.64968
 45 Cu3   0.84422 0.55344 0.83724
 46 Cu4   0.50689 0.84112 0.12324
 47 Ag1   0.51063 0.12295 0.88451
 48 Ag2   0.84976 0.92534 0.91831
```

(This table is printed above, under “NMR shieldings of Na13Li5Cu4Ag2Cl24, polymorph F3”.)

The ground state in r²SCAN, on a 3×3×3 mesh, where the highest filled level is at 2.0914 and the lowest empty one at 4.4703 eV. Its core levels, by atom, are:

```
       N       E                     dE             d eps       ncg     rms          rms(c)
DAV:  11    -0.365599457984E+03    0.39383E-05   -0.32840E-05  5925   0.256E-02
   1 F= -.36559946E+03 E0= -.36559946E+03  d E =-.232774E-36

the core state eigenenergies are
   1-  1s    -47.8614
   2-  1s    -48.0439
   3-  1s    -47.9395
   4-  1s    -47.9290
   5-  1s    -47.8824
   6-  1s  -1045.3453  2s    -54.5257
   7-  1s  -1045.4468  2s    -54.6231
   8-  1s  -1045.4807  2s    -54.6489
   9-  1s  -1045.3682  2s    -54.5461
  10-  1s  -1045.4102  2s    -54.5815
  11-  1s  -1045.4890  2s    -54.6634
  12-  1s  -1045.4256  2s    -54.5974
  13-  1s  -1045.4374  2s    -54.6144
  14-  1s  -1045.5022  2s    -54.6708
  15-  1s  -1045.4245  2s    -54.5976
  16-  1s  -1045.4362  2s    -54.6111
  17-  1s  -1045.5519  2s    -54.7173
  18-  1s  -1045.4573  2s    -54.6331
  19-  1s  -2776.5703  2s   -254.5734  2p   -193.4654
  20-  1s  -2776.1753  2s   -254.2319  2p   -193.1192
  21-  1s  -2776.2579  2s   -254.3047  2p   -193.1928
  22-  1s  -2776.5936  2s   -254.6179  2p   -193.5079
  23-  1s  -2775.9826  2s   -254.0427  2p   -192.9297
  24-  1s  -2776.2799  2s   -254.3104  2p   -193.1999
  25-  1s  -2776.7337  2s   -254.7484  2p   -193.6394
  26-  1s  -2776.2186  2s   -254.2918  2p   -193.1775
  27-  1s  -2775.9884  2s   -254.0461  2p   -192.9332
  28-  1s  -2776.2957  2s   -254.3423  2p   -193.2305
  29-  1s  -2776.6300  2s   -254.6421  2p   -193.5332
  30-  1s  -2776.5074  2s   -254.5288  2p   -193.4192
  31-  1s  -2776.3370  2s   -254.3656  2p   -193.2554
  32-  1s  -2776.2401  2s   -254.3160  2p   -193.2015
  33-  1s  -2776.5678  2s   -254.5860  2p   -193.4766
  34-  1s  -2776.1653  2s   -254.2360  2p   -193.1220
  35-  1s  -2775.9986  2s   -254.0555  2p   -192.9427
  36-  1s  -2776.0525  2s   -254.1189  2p   -193.0052
  37-  1s  -2776.3909  2s   -254.4281  2p   -193.3171
  38-  1s  -2776.6371  2s   -254.6648  2p   -193.5545
  39-  1s  -2776.5909  2s   -254.6069  2p   -193.4977
  40-  1s  -2776.4152  2s   -254.4201  2p   -193.3120
  41-  1s  -2776.3186  2s   -254.3663  2p   -193.2544
  42-  1s  -2776.2866  2s   -254.3415  2p   -193.2289
  43-  1s  -8905.9876  2s  -1076.3054  2p   -931.9596  3s   -116.6659  3p    -73.3225
  44-  1s  -8905.6701  2s  -1075.9704  2p   -931.6244  3s   -116.4122  3p    -73.0742
  45-  1s  -8905.6008  2s  -1075.9104  2p   -931.5637  3s   -116.3503  3p    -73.0134
  46-  1s  -8905.5858  2s  -1075.8972  2p   -931.5505  3s   -116.3292  3p    -72.9917
  47-  1s -25428.8107  2s  -3762.1906  2p  -3379.8618  3s   -694.9419  3p   -568.1096
       3d   -368.0443
  48-  1s -25428.6385  2s  -3762.0088  2p  -3379.6802  3s   -694.7625  3p   -567.9301
       3d   -367.8642
```

The ground state in LAK, on a 3×3×3 mesh, where the highest filled level is at 2.2580 and the lowest empty one at 4.7285 eV. Its core levels, by atom, are:

```
       N       E                     dE             d eps       ncg     rms          rms(c)
DAV:  12     0.129381344165E+02    0.80160E-05   -0.44548E-06  4410   0.133E-02
   1 F= 0.12938134E+02 E0= 0.12938134E+02  d E =-.831302E-21

the core state eigenenergies are
   1-  1s    -47.6926
   2-  1s    -47.8723
   3-  1s    -47.7639
   4-  1s    -47.7388
   5-  1s    -47.7081
   6-  1s  -1046.9711  2s    -56.1263
   7-  1s  -1047.0991  2s    -56.2527
   8-  1s  -1047.1040  2s    -56.2555
   9-  1s  -1047.0142  2s    -56.1687
  10-  1s  -1047.0567  2s    -56.2093
  11-  1s  -1047.1505  2s    -56.3033
  12-  1s  -1047.0637  2s    -56.2168
  13-  1s  -1047.0801  2s    -56.2339
  14-  1s  -1047.1317  2s    -56.2828
  15-  1s  -1047.0581  2s    -56.2120
  16-  1s  -1047.0943  2s    -56.2482
  17-  1s  -1047.1857  2s    -56.3373
  18-  1s  -1047.1160  2s    -56.2694
  19-  1s  -2781.3665  2s   -257.2180  2p   -195.9596
  20-  1s  -2781.0092  2s   -256.9015  2p   -195.6400
  21-  1s  -2781.0842  2s   -256.9687  2p   -195.7078
  22-  1s  -2781.4235  2s   -257.2897  2p   -196.0302
  23-  1s  -2780.8251  2s   -256.7180  2p   -195.4565
  24-  1s  -2781.1390  2s   -257.0044  2p   -195.7450
  25-  1s  -2781.5002  2s   -257.3687  2p   -196.1090
  26-  1s  -2781.1211  2s   -257.0184  2p   -195.7566
  27-  1s  -2780.8565  2s   -256.7434  2p   -195.4824
  28-  1s  -2781.0978  2s   -256.9871  2p   -195.7258
  29-  1s  -2781.4656  2s   -257.3189  2p   -196.0604
  30-  1s  -2781.2829  2s   -257.1577  2p   -195.8975
  31-  1s  -2781.1146  2s   -256.9913  2p   -195.7310
  32-  1s  -2781.1179  2s   -257.0224  2p   -195.7600
  33-  1s  -2781.4077  2s   -257.2642  2p   -196.0055
  34-  1s  -2781.0602  2s   -256.9552  2p   -195.6936
  35-  1s  -2780.8384  2s   -256.7289  2p   -195.4676
  36-  1s  -2780.9218  2s   -256.8158  2p   -195.5542
  37-  1s  -2781.2087  2s   -257.0871  2p   -195.8267
  38-  1s  -2781.4766  2s   -257.3442  2p   -196.0845
  39-  1s  -2781.3964  2s   -257.2577  2p   -195.9986
  40-  1s  -2781.2246  2s   -257.0762  2p   -195.8178
  41-  1s  -2781.1512  2s   -257.0365  2p   -195.7756
  42-  1s  -2781.1303  2s   -257.0201  2p   -195.7589
  43-  1s  -8917.0698  2s  -1081.3769  2p   -937.7425  3s   -119.1001  3p    -75.3836
  44-  1s  -8916.7431  2s  -1081.0332  2p   -937.3978  3s   -118.8403  3p    -75.1306
  45-  1s  -8916.6775  2s  -1080.9770  2p   -937.3412  3s   -118.7785  3p    -75.0686
  46-  1s  -8916.6617  2s  -1080.9630  2p   -937.3272  3s   -118.7572  3p    -75.0467
  47-  1s -25450.0743  2s  -3773.8303  2p  -3392.5551  3s   -699.5764  3p   -572.7579
       3d   -372.9487
  48-  1s -25449.9117  2s  -3773.6580  2p  -3392.3831  3s   -699.4054  3p   -572.5869
       3d   -372.7773
```

A level's depth is the highest filled level less its own energy:

| Site | Shell | Depth in r²SCAN (eV) | Depth in LAK (eV) |
| --- | --- | --- | --- |
| Li1 | 1s | 49.953 | 49.951 |
| Li2 | 1s | 50.135 | 50.130 |
| Li3 | 1s | 50.031 | 50.022 |
| Li4 | 1s | 50.020 | 49.997 |
| Li5 | 1s | 49.974 | 49.966 |
| Na1 | 1s | 1047.437 | 1049.229 |
| Na2 | 1s | 1047.538 | 1049.357 |
| Na3 | 1s | 1047.572 | 1049.362 |
| Na4 | 1s | 1047.460 | 1049.272 |
| Na5 | 1s | 1047.502 | 1049.315 |
| Na6 | 1s | 1047.580 | 1049.409 |
| Na7 | 1s | 1047.517 | 1049.322 |
| Na8 | 1s | 1047.529 | 1049.338 |
| Na9 | 1s | 1047.594 | 1049.390 |
| Na10 | 1s | 1047.516 | 1049.316 |
| Na11 | 1s | 1047.528 | 1049.352 |
| Na12 | 1s | 1047.643 | 1049.444 |
| Na13 | 1s | 1047.549 | 1049.374 |
| Cl1 | 2p | 195.557 | 198.218 |
| Cl2 | 2p | 195.211 | 197.898 |
| Cl3 | 2p | 195.284 | 197.966 |
| Cl4 | 2p | 195.599 | 198.288 |
| Cl5 | 2p | 195.021 | 197.715 |
| Cl6 | 2p | 195.291 | 198.003 |
| Cl7 | 2p | 195.731 | 198.367 |
| Cl8 | 2p | 195.269 | 198.015 |
| Cl9 | 2p | 195.025 | 197.740 |
| Cl10 | 2p | 195.322 | 197.984 |
| Cl11 | 2p | 195.625 | 198.318 |
| Cl12 | 2p | 195.511 | 198.156 |
| Cl13 | 2p | 195.347 | 197.989 |
| Cl14 | 2p | 195.293 | 198.018 |
| Cl15 | 2p | 195.568 | 198.264 |
| Cl16 | 2p | 195.213 | 197.952 |
| Cl17 | 2p | 195.034 | 197.726 |
| Cl18 | 2p | 195.097 | 197.812 |
| Cl19 | 2p | 195.409 | 198.085 |
| Cl20 | 2p | 195.646 | 198.343 |
| Cl21 | 2p | 195.589 | 198.257 |
| Cl22 | 2p | 195.403 | 198.076 |
| Cl23 | 2p | 195.346 | 198.034 |
| Cl24 | 2p | 195.320 | 198.017 |
| Cu1 | 2p | 934.051 | 940.000 |
| Cu2 | 2p | 933.716 | 939.656 |
| Cu3 | 2p | 933.655 | 939.599 |
| Cu4 | 2p | 933.642 | 939.585 |
| Ag1 | 3d | 370.136 | 375.207 |
| Ag2 | 3d | 369.956 | 375.035 |

Its holes are made in a supercell of 48 atoms, in which a hole's images lie at least 9.4 Å away. The electron leaves the cell, whose charge a uniform background cancels.

The charge's images are screened by the electrons' permittivity, which r²SCAN gives, for independent particles and at zero frequency, as:

```
  frequency dependent      REAL DIELECTRIC FUNCTION (independent particle, no local field effects) density-density
     E(ev)        X           Y           Z
  ------------------------------------------------
    0.000000    3.108259    3.089743    3.106639
```

Only the diagonal is shown and used.

With it, Ewald's sum for a point charge in this supercell gives 0.666 eV, which the images have taken off the hole's energy and is added back.

A hole in Li1's 1s shell, on a 2×2×2 mesh. The settings with the hole are below, and then the last cycles without it and with it.

```
ENCUT = 450
LREAL = Auto
NBANDS = 134
ISMEAR = 0
SIGMA = 0.03
METAGGA = R2SCAN
ICORELEVEL = 2
CLNT = 1
CLN = 1
CLL = 0
CLZ = 1
NELECT = 252.0

       N       E                     dE             d eps       ncg     rms          rms(c)
DAV:   7    -0.370246987047E+03    0.12370E-03   -0.11885E-03  3240   0.191E-01    0.583E-02
DAV:   8    -0.370246948532E+03    0.38515E-04   -0.11833E-04  1620   0.125E-01
   1 F= -.37024695E+03 E0= -.37024695E+03  d E =-.496794E-20
the core state eigenenergies are
   1-  1s    -47.2305

       N       E                     dE             d eps       ncg     rms          rms(c)
DAV:  16    -0.363415277486E+03   -0.39931E-04   -0.15986E-03  3285   0.233E-01    0.117E-01
DAV:  17    -0.363415255439E+03    0.22047E-04   -0.26183E-04  2295   0.682E-02
   1 F= -.36341526E+03 E0= -.36341526E+03  d E =-.859962E-22
```

VASP's list of core levels for the supercell without the hole has it at -47.2305 eV. So the hole adds (-363.415) − (-370.247) + (-47.230) + 0.666 = -39.733 eV to the level's depth.

A hole in Li2's 1s shell, on a 2×2×2 mesh. The settings with the hole are below, and then the last cycles without it and with it.

```
ENCUT = 450
LREAL = Auto
NBANDS = 134
ISMEAR = 0
SIGMA = 0.03
METAGGA = R2SCAN
ICORELEVEL = 2
CLNT = 1
CLN = 1
CLL = 0
CLZ = 1
NELECT = 252.0

       N       E                     dE             d eps       ncg     rms          rms(c)
DAV:   7    -0.370246582459E+03    0.12305E-03   -0.11941E-03  3240   0.198E-01    0.584E-02
DAV:   8    -0.370246543145E+03    0.39314E-04   -0.12196E-04  1620   0.129E-01
   1 F= -.37024654E+03 E0= -.37024654E+03  d E =-.858144E-20
the core state eigenenergies are
   1-  1s    -47.4196

       N       E                     dE             d eps       ncg     rms          rms(c)
DAV:  13    -0.363107387801E+03    0.37758E-04   -0.16662E-03  3240   0.206E-01    0.934E-02
DAV:  14    -0.363107388612E+03   -0.81113E-06   -0.79027E-05  1785   0.307E-02
   1 F= -.36310739E+03 E0= -.36310739E+03  d E =-.129040E-13
```

VASP's list of core levels for the supercell without the hole has it at -47.4196 eV. So the hole adds (-363.107) − (-370.247) + (-47.420) + 0.666 = -39.614 eV to the level's depth.

A hole in Li3's 1s shell, on a 2×2×2 mesh. The settings with the hole are below, and then the last cycles without it and with it.

```
ENCUT = 450
LREAL = Auto
NBANDS = 134
ISMEAR = 0
SIGMA = 0.03
METAGGA = R2SCAN
ICORELEVEL = 2
CLNT = 1
CLN = 1
CLL = 0
CLZ = 1
NELECT = 252.0

       N       E                     dE             d eps       ncg     rms          rms(c)
DAV:   7    -0.370246588246E+03    0.12407E-03   -0.12129E-03  3240   0.197E-01    0.588E-02
DAV:   8    -0.370246548455E+03    0.39791E-04   -0.12817E-04  1635   0.131E-01
   1 F= -.37024655E+03 E0= -.37024655E+03  d E =-.159014E-19
the core state eigenenergies are
   1-  1s    -47.3056

       N       E                     dE             d eps       ncg     rms          rms(c)
DAV:  14    -0.363299600299E+03    0.31115E-04   -0.56864E-04  3075   0.860E-02    0.737E-02
DAV:  15    -0.363299611429E+03   -0.11129E-04   -0.14714E-04  1740   0.632E-02
   1 F= -.36329961E+03 E0= -.36329961E+03  d E =-.378665E-19
```

VASP's list of core levels for the supercell without the hole has it at -47.3056 eV. So the hole adds (-363.300) − (-370.247) + (-47.306) + 0.666 = -39.692 eV to the level's depth.

A hole in Li4's 1s shell, on a 2×2×2 mesh. The settings with the hole are below, and then the last cycles without it and with it.

```
ENCUT = 450
LREAL = Auto
NBANDS = 134
ISMEAR = 0
SIGMA = 0.03
METAGGA = R2SCAN
ICORELEVEL = 2
CLNT = 1
CLN = 1
CLL = 0
CLZ = 1
NELECT = 252.0

       N       E                     dE             d eps       ncg     rms          rms(c)
DAV:   7    -0.370246948097E+03    0.12128E-03   -0.11979E-03  3240   0.197E-01    0.585E-02
DAV:   8    -0.370246908466E+03    0.39631E-04   -0.12610E-04  1635   0.131E-01
   1 F= -.37024691E+03 E0= -.37024691E+03  d E =-.978014E-20
the core state eigenenergies are
   1-  1s    -47.3012

       N       E                     dE             d eps       ncg     rms          rms(c)
DAV:  28    -0.363344619281E+03   -0.73869E-04   -0.14815E-03  2160   0.115E-01    0.179E-01
DAV:  29    -0.363344573176E+03    0.46105E-04   -0.75629E-05  1785   0.415E-02
   1 F= -.36334457E+03 E0= -.36334457E+03  d E =-.142807E-14
```

VASP's list of core levels for the supercell without the hole has it at -47.3012 eV. So the hole adds (-363.345) − (-370.247) + (-47.301) + 0.666 = -39.733 eV to the level's depth.

A hole in Na1's 1s shell, on a 2×2×2 mesh. The settings with the hole are below, and then the last cycles without it and with it.

```
ENCUT = 450
LREAL = Auto
NBANDS = 137
ISMEAR = 0
SIGMA = 0.03
NELECT = 258.0
METAGGA = R2SCAN
ICORELEVEL = 2
CLNT = 2
CLN = 1
CLL = 0
CLZ = 1

       N       E                     dE             d eps       ncg     rms          rms(c)
DAV:   7    -0.370210326817E+03    0.17012E-03   -0.10885E-03  3435   0.123E-01    0.562E-02
DAV:   8    -0.370210299978E+03    0.26839E-04   -0.13021E-04  2115   0.105E-01
   1 F= -.37021030E+03 E0= -.37021030E+03  d E =-.402760E-20
the core state eigenenergies are
   6-  1s  -1044.6946  2s    -53.8699

       N       E                     dE             d eps       ncg     rms          rms(c)
DAV:  16    -0.554267774833E+03    0.66851E-03   -0.83219E-04  2940   0.920E-02    0.345E-02
DAV:  17    -0.554267817345E+03   -0.42513E-04   -0.75078E-05  2025   0.633E-02
   1 F= -.55426782E+03 E0= -.55426782E+03  d E =-.840946E-12
```

VASP's list of core levels for the supercell without the hole has it at -1044.6946 eV. So the hole adds (-554.268) − (-370.210) + (-1044.695) + 0.666 = -1228.086 eV to the level's depth.

A hole in Na2's 1s shell, on a 2×2×2 mesh. The settings with the hole are below, and then the last cycles without it and with it.

```
ENCUT = 450
LREAL = Auto
NBANDS = 137
ISMEAR = 0
SIGMA = 0.03
NELECT = 258.0
METAGGA = R2SCAN
ICORELEVEL = 2
CLNT = 2
CLN = 1
CLL = 0
CLZ = 1

       N       E                     dE             d eps       ncg     rms          rms(c)
DAV:   7    -0.370210357723E+03    0.16550E-03   -0.94234E-04  3675   0.149E-01    0.547E-02
DAV:   8    -0.370210332168E+03    0.25555E-04   -0.71973E-05  1710   0.827E-02
   1 F= -.37021033E+03 E0= -.37021033E+03  d E =-.317958E-16
the core state eigenenergies are
   6-  1s  -1044.7990  2s    -53.9707

       N       E                     dE             d eps       ncg     rms          rms(c)
DAV:  18    -0.554163169048E+03    0.12507E-03   -0.34824E-05  2040   0.241E-02    0.707E-03
DAV:  19    -0.554163150174E+03    0.18874E-04   -0.85152E-06  1800   0.136E-02
   1 F= -.55416315E+03 E0= -.55416315E+03  d E =-.124418E-15
```

VASP's list of core levels for the supercell without the hole has it at -1044.7990 eV. So the hole adds (-554.163) − (-370.210) + (-1044.799) + 0.666 = -1228.086 eV to the level's depth.

A hole in Na6's 1s shell, on a 2×2×2 mesh. The settings with the hole are below, and then the last cycles without it and with it.

```
ENCUT = 450
LREAL = Auto
NBANDS = 137
ISMEAR = 0
SIGMA = 0.03
NELECT = 258.0
METAGGA = R2SCAN
ICORELEVEL = 2
CLNT = 2
CLN = 1
CLL = 0
CLZ = 1

       N       E                     dE             d eps       ncg     rms          rms(c)
DAV:   7    -0.370211155882E+03    0.16380E-03   -0.10110E-03  3360   0.116E-01    0.527E-02
DAV:   8    -0.370211129532E+03    0.26350E-04   -0.11255E-04  2010   0.932E-02
   1 F= -.37021113E+03 E0= -.37021113E+03  d E =-.199844E-17
the core state eigenenergies are
   6-  1s  -1044.8379  2s    -54.0071

       N       E                     dE             d eps       ncg     rms          rms(c)
DAV:  19    -0.554113517531E+03    0.57449E-04   -0.16603E-05  1965   0.239E-02    0.596E-03
DAV:  20    -0.554113551572E+03   -0.34042E-04   -0.72447E-06  1800   0.149E-02
   1 F= -.55411355E+03 E0= -.55411355E+03  d E =-.170297E-13
```

VASP's list of core levels for the supercell without the hole has it at -1044.8379 eV. So the hole adds (-554.114) − (-370.211) + (-1044.838) + 0.666 = -1228.074 eV to the level's depth.

A hole in Na7's 1s shell, on a 2×2×2 mesh. The settings with the hole are below, and then the last cycles without it and with it.

```
ENCUT = 450
LREAL = Auto
NBANDS = 137
ISMEAR = 0
SIGMA = 0.03
NELECT = 258.0
METAGGA = R2SCAN
ICORELEVEL = 2
CLNT = 2
CLN = 1
CLL = 0
CLZ = 1

       N       E                     dE             d eps       ncg     rms          rms(c)
DAV:   7    -0.370213519331E+03    0.13322E-03   -0.94451E-04  3675   0.178E-01    0.583E-02
DAV:   8    -0.370213493739E+03    0.25592E-04   -0.81962E-05  1770   0.980E-02
   1 F= -.37021349E+03 E0= -.37021349E+03  d E =-.114748E-17
the core state eigenenergies are
   6-  1s  -1044.7741  2s    -53.9407

       N       E                     dE             d eps       ncg     rms          rms(c)
DAV:  24    -0.554164924303E+03    0.31838E-03   -0.97989E-04  3540   0.130E-01    0.248E-01
DAV:  25    -0.554164948454E+03   -0.24151E-04   -0.41368E-05  1770   0.231E-02
   1 F= -.55416495E+03 E0= -.55416495E+03  d E =-.691002E-14
```

VASP's list of core levels for the supercell without the hole has it at -1044.7741 eV. So the hole adds (-554.165) − (-370.213) + (-1044.774) + 0.666 = -1228.059 eV to the level's depth.

A hole in Na9's 1s shell, on a 2×2×2 mesh. The settings with the hole are below, and then the last cycles without it and with it.

```
ENCUT = 450
LREAL = Auto
NBANDS = 137
ISMEAR = 0
SIGMA = 0.03
NELECT = 258.0
METAGGA = R2SCAN
ICORELEVEL = 2
CLNT = 2
CLN = 1
CLL = 0
CLZ = 1

       N       E                     dE             d eps       ncg     rms          rms(c)
DAV:   7    -0.370216149417E+03    0.16363E-03   -0.11207E-03  3660   0.139E-01    0.579E-02
DAV:   8    -0.370216117804E+03    0.31613E-04   -0.16037E-04  2175   0.118E-01
   1 F= -.37021612E+03 E0= -.37021612E+03  d E =-.136945E-17
the core state eigenenergies are
   6-  1s  -1044.8517  2s    -54.0155

       N       E                     dE             d eps       ncg     rms          rms(c)
DAV:  15    -0.554088244587E+03    0.98459E-03   -0.20082E-03  3495   0.314E-01    0.848E-02
DAV:  16    -0.554088212194E+03    0.32394E-04   -0.22607E-04  2415   0.441E-02
   1 F= -.55408821E+03 E0= -.55408821E+03  d E =-.169196E-16
```

VASP's list of core levels for the supercell without the hole has it at -1044.8517 eV. So the hole adds (-554.088) − (-370.216) + (-1044.852) + 0.666 = -1228.058 eV to the level's depth.

A hole in Na10's 1s shell, on a 2×2×2 mesh. The settings with the hole are below, and then the last cycles without it and with it.

```
ENCUT = 450
LREAL = Auto
NBANDS = 137
ISMEAR = 0
SIGMA = 0.03
NELECT = 258.0
METAGGA = R2SCAN
ICORELEVEL = 2
CLNT = 2
CLN = 1
CLL = 0
CLZ = 1

       N       E                     dE             d eps       ncg     rms          rms(c)
DAV:   7    -0.370214081001E+03    0.14386E-03   -0.97543E-04  3630   0.182E-01    0.570E-02
DAV:   8    -0.370214053602E+03    0.27399E-04   -0.88833E-05  1860   0.104E-01
   1 F= -.37021405E+03 E0= -.37021405E+03  d E =-.985968E-17
the core state eigenenergies are
   6-  1s  -1044.7716  2s    -53.9390

       N       E                     dE             d eps       ncg     rms          rms(c)
DAV:  23    -0.554134740195E+03    0.30542E-03   -0.38116E-04  3240   0.112E-01    0.222E-01
DAV:  24    -0.554134735485E+03    0.47097E-05   -0.40920E-05  1665   0.201E-02
   1 F= -.55413474E+03 E0= -.55413474E+03  d E =-.134560E-38
```

VASP's list of core levels for the supercell without the hole has it at -1044.7716 eV. So the hole adds (-554.135) − (-370.214) + (-1044.772) + 0.666 = -1228.026 eV to the level's depth.

A hole in Na11's 1s shell, on a 2×2×2 mesh. The settings with the hole are below, and then the last cycles without it and with it.

```
ENCUT = 450
LREAL = Auto
NBANDS = 137
ISMEAR = 0
SIGMA = 0.03
NELECT = 258.0
METAGGA = R2SCAN
ICORELEVEL = 2
CLNT = 2
CLN = 1
CLL = 0
CLZ = 1

       N       E                     dE             d eps       ncg     rms          rms(c)
DAV:   7    -0.370210918686E+03    0.16626E-03   -0.98169E-04  3420   0.126E-01    0.534E-02
DAV:   8    -0.370210892035E+03    0.26651E-04   -0.79764E-05  1815   0.788E-02
   1 F= -.37021089E+03 E0= -.37021089E+03  d E =-.148494E-16
the core state eigenenergies are
   6-  1s  -1044.7902  2s    -53.9609

       N       E                     dE             d eps       ncg     rms          rms(c)
DAV:  17    -0.554158215169E+03    0.81417E-04   -0.50124E-05  2040   0.322E-02    0.203E-02
DAV:  18    -0.554158193782E+03    0.21387E-04   -0.35417E-05  1845   0.558E-02
   1 F= -.55415819E+03 E0= -.55415819E+03  d E =-.157598E-17
```

VASP's list of core levels for the supercell without the hole has it at -1044.7902 eV. So the hole adds (-554.158) − (-370.211) + (-1044.790) + 0.666 = -1228.071 eV to the level's depth.

A hole in Na12's 1s shell, on a 2×2×2 mesh. The settings with the hole are below, and then the last cycles without it and with it.

```
ENCUT = 450
LREAL = Auto
NBANDS = 137
ISMEAR = 0
SIGMA = 0.03
NELECT = 258.0
METAGGA = R2SCAN
ICORELEVEL = 2
CLNT = 2
CLN = 1
CLL = 0
CLZ = 1

       N       E                     dE             d eps       ncg     rms          rms(c)
DAV:   7    -0.370216489022E+03    0.15842E-03   -0.11247E-03  3645   0.136E-01    0.580E-02
DAV:   8    -0.370216456919E+03    0.32103E-04   -0.15768E-04  2175   0.121E-01
   1 F= -.37021646E+03 E0= -.37021646E+03  d E =-.174055E-18
the core state eigenenergies are
   6-  1s  -1044.9017  2s    -54.0627

       N       E                     dE             d eps       ncg     rms          rms(c)
DAV:  16    -0.554012121894E+03   -0.13455E-03   -0.23752E-04  2850   0.493E-02    0.332E-02
DAV:  17    -0.554012104357E+03    0.17538E-04   -0.17353E-05  1890   0.218E-02
   1 F= -.55401210E+03 E0= -.55401210E+03  d E =-.120664E-25
```

VASP's list of core levels for the supercell without the hole has it at -1044.9017 eV. So the hole adds (-554.012) − (-370.216) + (-1044.902) + 0.666 = -1228.031 eV to the level's depth.

A hole in Cl5's 2p shell, on a 2×2×2 mesh. The settings with the hole are below, and then the last cycles without it and with it.

```
ENCUT = 450
LREAL = Auto
NBANDS = 134
ISMEAR = 0
SIGMA = 0.03
METAGGA = R2SCAN
ICORELEVEL = 2
CLNT = 3
CLN = 2
CLL = 1
CLZ = 1
NELECT = 252.0

       N       E                     dE             d eps       ncg     rms          rms(c)
DAV:   7    -0.370256280735E+03    0.14564E-03   -0.13951E-03  3032   0.214E-01    0.494E-02
DAV:   8    -0.370256237947E+03    0.42787E-04   -0.28314E-04  1608   0.183E-01
   1 F= -.37025624E+03 E0= -.37025624E+03  d E =-.119218E-10
the core state eigenenergies are
  19-  1s  -2775.3153  2s   -253.3749  2p   -192.2619

       N       E                     dE             d eps       ncg     rms          rms(c)
DAV:  14    -0.458322606350E+03    0.99397E-04   -0.27616E-04  2080   0.640E-02    0.122E-01
DAV:  15    -0.458322579677E+03    0.26673E-04   -0.16842E-04  1736   0.561E-02
   1 F= -.45832258E+03 E0= -.45832258E+03  d E =-.178940E-12
```

VASP's list of core levels for the supercell without the hole has it at -192.2619 eV. So the hole adds (-458.323) − (-370.256) + (-192.262) + 0.666 = -279.662 eV to the level's depth.

A hole in Cl7's 2p shell, on a 2×2×2 mesh. The settings with the hole are below, and then the last cycles without it and with it.

```
ENCUT = 450
LREAL = Auto
NBANDS = 134
ISMEAR = 0
SIGMA = 0.03
METAGGA = R2SCAN
ICORELEVEL = 2
CLNT = 3
CLN = 2
CLL = 1
CLZ = 1
NELECT = 252.0

       N       E                     dE             d eps       ncg     rms          rms(c)
DAV:   8    -0.370254041877E+03    0.55942E-04   -0.41547E-04  1720   0.214E-01    0.376E-02
DAV:   9    -0.370254033855E+03    0.80223E-05   -0.93197E-05  1304   0.636E-02
   1 F= -.37025403E+03 E0= -.37025403E+03  d E =-.115302E-11
the core state eigenenergies are
  19-  1s  -2776.0820  2s   -254.0951  2p   -192.9863

       N       E                     dE             d eps       ncg     rms          rms(c)
DAV:  12    -0.458016020291E+03   -0.75552E-04   -0.11173E-03  2696   0.173E-01    0.229E-01
DAV:  13    -0.458016018333E+03    0.19586E-05   -0.26363E-05  1216   0.275E-02
   1 F= -.45801602E+03 E0= -.45801602E+03  d E =-.404360E-19
```

VASP's list of core levels for the supercell without the hole has it at -192.9863 eV. So the hole adds (-458.016) − (-370.254) + (-192.986) + 0.666 = -280.082 eV to the level's depth.

A hole in Cl8's 2p shell, on a 2×2×2 mesh. The settings with the hole are below, and then the last cycles without it and with it.

```
ENCUT = 450
LREAL = Auto
NBANDS = 134
ISMEAR = 0
SIGMA = 0.03
METAGGA = R2SCAN
ICORELEVEL = 2
CLNT = 3
CLN = 2
CLL = 1
CLZ = 1
NELECT = 252.0

       N       E                     dE             d eps       ncg     rms          rms(c)
DAV:   8    -0.370256875636E+03    0.64622E-04   -0.52837E-04  1792   0.249E-01    0.380E-02
DAV:   9    -0.370256872636E+03    0.30006E-05   -0.13530E-04  1440   0.604E-02
   1 F= -.37025687E+03 E0= -.37025687E+03  d E =-.828652E-12
the core state eigenenergies are
  19-  1s  -2775.5779  2s   -253.6468  2p   -192.5329

       N       E                     dE             d eps       ncg     rms          rms(c)
DAV:  13    -0.457862039028E+03    0.12066E-03   -0.55066E-04  2968   0.172E-01    0.108E-01
DAV:  14    -0.457862038864E+03    0.16355E-06   -0.18094E-04  1728   0.559E-02
   1 F= -.45786204E+03 E0= -.45786204E+03  d E =-.197426E-18
```

VASP's list of core levels for the supercell without the hole has it at -192.5329 eV. So the hole adds (-457.862) − (-370.257) + (-192.533) + 0.666 = -279.472 eV to the level's depth.

A hole in Cl13's 2p shell, on a 2×2×2 mesh. The settings with the hole are below, and then the last cycles without it and with it.

```
ENCUT = 450
LREAL = Auto
NBANDS = 134
ISMEAR = 0
SIGMA = 0.03
METAGGA = R2SCAN
ICORELEVEL = 2
CLNT = 3
CLN = 2
CLL = 1
CLZ = 1
NELECT = 252.0

       N       E                     dE             d eps       ncg     rms          rms(c)
DAV:   7    -0.370254629797E+03    0.13903E-03   -0.15104E-03  3064   0.220E-01    0.530E-02
DAV:   8    -0.370254582312E+03    0.47485E-04   -0.31262E-04  1632   0.193E-01
   1 F= -.37025458E+03 E0= -.37025458E+03  d E =-.109372E-10
the core state eigenenergies are
  19-  1s  -2775.6931  2s   -253.7183  2p   -192.6084

       N       E                     dE             d eps       ncg     rms          rms(c)
DAV:  17    -0.458307452642E+03    0.56353E-04   -0.96463E-04  3048   0.133E-01    0.532E-02
DAV:  18    -0.458307464375E+03   -0.11732E-04   -0.11825E-04  1416   0.576E-02
   1 F= -.45830746E+03 E0= -.45830746E+03  d E =-.593921E-13
```

VASP's list of core levels for the supercell without the hole has it at -192.6084 eV. So the hole adds (-458.307) − (-370.255) + (-192.608) + 0.666 = -279.995 eV to the level's depth.

A hole in Cl15's 2p shell, on a 2×2×2 mesh. The settings with the hole are below, and then the last cycles without it and with it.

```
ENCUT = 450
LREAL = Auto
NBANDS = 134
ISMEAR = 0
SIGMA = 0.03
METAGGA = R2SCAN
ICORELEVEL = 2
CLNT = 3
CLN = 2
CLL = 1
CLZ = 1
NELECT = 252.0

       N       E                     dE             d eps       ncg     rms          rms(c)
DAV:   8    -0.370254565376E+03    0.58719E-04   -0.22608E-04  1664   0.201E-01    0.362E-02
DAV:   9    -0.370254552881E+03    0.12495E-04   -0.69731E-05  1264   0.472E-02
   1 F= -.37025455E+03 E0= -.37025455E+03  d E =-.891044E-12
the core state eigenenergies are
  19-  1s  -2775.9131  2s   -253.9297  2p   -192.8204

       N       E                     dE             d eps       ncg     rms          rms(c)
DAV:  12    -0.457883892335E+03    0.75559E-04   -0.66465E-04  2928   0.126E-01    0.175E-01
DAV:  13    -0.457883903269E+03   -0.10935E-04   -0.20819E-04  1904   0.119E-01
   1 F= -.45788390E+03 E0= -.45788390E+03  d E =-.294458E-23
```

VASP's list of core levels for the supercell without the hole has it at -192.8204 eV. So the hole adds (-457.884) − (-370.255) + (-192.820) + 0.666 = -279.784 eV to the level's depth.

A hole in Cl20's 2p shell, on a 2×2×2 mesh. The settings with the hole are below, and then the last cycles without it and with it.

```
ENCUT = 450
LREAL = Auto
NBANDS = 134
ISMEAR = 0
SIGMA = 0.03
METAGGA = R2SCAN
ICORELEVEL = 2
CLNT = 3
CLN = 2
CLL = 1
CLZ = 1
NELECT = 252.0

       N       E                     dE             d eps       ncg     rms          rms(c)
DAV:   8    -0.370253346147E+03    0.70264E-04   -0.57498E-04  1808   0.261E-01    0.400E-02
DAV:   9    -0.370253343244E+03    0.29038E-05   -0.14751E-04  1488   0.673E-02
   1 F= -.37025334E+03 E0= -.37025334E+03  d E =-.948861E-11
the core state eigenenergies are
  19-  1s  -2775.9846  2s   -254.0105  2p   -192.9004

       N       E                     dE             d eps       ncg     rms          rms(c)
DAV:  15    -0.457827641305E+03    0.17267E-03   -0.48566E-04  2976   0.103E-01    0.168E-01
DAV:  16    -0.457827631620E+03    0.96846E-05   -0.30258E-05  1216   0.248E-02
   1 F= -.45782763E+03 E0= -.45782763E+03  d E =-.690846E-22
```

VASP's list of core levels for the supercell without the hole has it at -192.9004 eV. So the hole adds (-457.828) − (-370.253) + (-192.900) + 0.666 = -279.808 eV to the level's depth.

A hole in Cl22's 2p shell, on a 2×2×2 mesh. The settings with the hole are below, and then the last cycles without it and with it.

```
ENCUT = 450
LREAL = Auto
NBANDS = 134
ISMEAR = 0
SIGMA = 0.03
METAGGA = R2SCAN
ICORELEVEL = 2
CLNT = 3
CLN = 2
CLL = 1
CLZ = 1
NELECT = 252.0

       N       E                     dE             d eps       ncg     rms          rms(c)
DAV:   8    -0.370254715313E+03    0.77197E-04   -0.66397E-04  1888   0.287E-01    0.387E-02
DAV:   9    -0.370254716590E+03   -0.12764E-05   -0.17824E-04  1648   0.659E-02
   1 F= -.37025472E+03 E0= -.37025472E+03  d E =-.839243E-12
the core state eigenenergies are
  19-  1s  -2775.7611  2s   -253.7650  2p   -192.6570

       N       E                     dE             d eps       ncg     rms          rms(c)
DAV:  14    -0.458235536225E+03   -0.50913E-04   -0.95803E-04  3056   0.130E-01    0.567E-02
DAV:  15    -0.458235508213E+03    0.28012E-04   -0.15251E-04  1464   0.139E-01
   1 F= -.45823551E+03 E0= -.45823551E+03  d E =-.307257E-15
```

VASP's list of core levels for the supercell without the hole has it at -192.6570 eV. So the hole adds (-458.236) − (-370.255) + (-192.657) + 0.666 = -279.972 eV to the level's depth.

A hole in Cl24's 2p shell, on a 2×2×2 mesh. The settings with the hole are below, and then the last cycles without it and with it.

```
ENCUT = 450
LREAL = Auto
NBANDS = 134
ISMEAR = 0
SIGMA = 0.03
METAGGA = R2SCAN
ICORELEVEL = 2
CLNT = 3
CLN = 2
CLL = 1
CLZ = 1
NELECT = 252.0

       N       E                     dE             d eps       ncg     rms          rms(c)
DAV:   8    -0.370256190711E+03    0.62407E-04   -0.50089E-04  1768   0.239E-01    0.382E-02
DAV:   9    -0.370256186741E+03    0.39698E-05   -0.12928E-04  1432   0.553E-02
   1 F= -.37025619E+03 E0= -.37025619E+03  d E =-.962681E-12
the core state eigenenergies are
  19-  1s  -2775.6425  2s   -253.6937  2p   -192.5815

       N       E                     dE             d eps       ncg     rms          rms(c)
DAV:  11    -0.458064007958E+03   -0.45227E-04   -0.14446E-03  3184   0.180E-01    0.291E-01
DAV:  12    -0.458063961743E+03    0.46215E-04   -0.12280E-04  1608   0.125E-01
   1 F= -.45806396E+03 E0= -.45806396E+03  d E =-.114095E-11
```

VASP's list of core levels for the supercell without the hole has it at -192.5815 eV. So the hole adds (-458.064) − (-370.256) + (-192.582) + 0.666 = -279.723 eV to the level's depth.

A hole in Cu1's 2p shell, on a 2×2×2 mesh. The settings with the hole are below, and then the last cycles without it and with it.

```
ENCUT = 450
LREAL = Auto
NBANDS = 134
ISMEAR = 0
SIGMA = 0.03
METAGGA = R2SCAN
ICORELEVEL = 2
CLNT = 4
CLN = 2
CLL = 1
CLZ = 1
NELECT = 252.0

       N       E                     dE             d eps       ncg     rms          rms(c)
DAV:   7    -0.370271314010E+03    0.89979E-04   -0.48300E-04  1848   0.184E-01    0.321E-02
DAV:   8    -0.370271311489E+03    0.25209E-05   -0.10608E-04  1408   0.102E-01
   1 F= -.37027131E+03 E0= -.37027131E+03  d E =-.622225E-14
the core state eigenenergies are
  43-  1s  -8905.3264  2s  -1075.6454  2p   -931.2993  3s   -116.0145  3p    -72.6712

       N       E                     dE             d eps       ncg     rms          rms(c)
DAV:  14    -0.640164912133E+03   -0.21033E-04   -0.84513E-04  3040   0.113E-01    0.944E-02
DAV:  15    -0.640164919340E+03   -0.72072E-05   -0.72368E-05  1304   0.584E-02
   1 F= -.64016492E+03 E0= -.64016492E+03  d E =-.107816E-12
```

VASP's list of core levels for the supercell without the hole has it at -931.2993 eV. So the hole adds (-640.165) − (-370.271) + (-931.299) + 0.666 = -1200.527 eV to the level's depth.

A hole in Cu2's 2p shell, on a 2×2×2 mesh. The settings with the hole are below, and then the last cycles without it and with it.

```
ENCUT = 450
LREAL = Auto
NBANDS = 134
ISMEAR = 0
SIGMA = 0.03
METAGGA = R2SCAN
ICORELEVEL = 2
CLNT = 4
CLN = 2
CLL = 1
CLZ = 1
NELECT = 252.0

       N       E                     dE             d eps       ncg     rms          rms(c)
DAV:   8    -0.370266162811E+03    0.54432E-04   -0.76879E-04  2152   0.275E-01    0.282E-02
DAV:   9    -0.370266149366E+03    0.13444E-04   -0.17465E-04  1600   0.117E-01
   1 F= -.37026615E+03 E0= -.37026615E+03  d E =-.332715E-12
the core state eigenenergies are
  43-  1s  -8905.0183  2s  -1075.3190  2p   -930.9728  3s   -115.7647  3p    -72.4267

       N       E                     dE             d eps       ncg     rms          rms(c)
DAV:  18    -0.640426797758E+03    0.51652E-04   -0.14608E-04  1584   0.734E-02    0.934E-02
DAV:  19    -0.640426777179E+03    0.20579E-04   -0.58957E-05  1198   0.369E-02
   1 F= -.64042678E+03 E0= -.64042678E+03  d E =-.275242E-11
```

VASP's list of core levels for the supercell without the hole has it at -930.9728 eV. So the hole adds (-640.427) − (-370.266) + (-930.973) + 0.666 = -1200.467 eV to the level's depth.

A hole in Cu4's 2p shell, on a 2×2×2 mesh. The settings with the hole are below, and then the last cycles without it and with it.

```
ENCUT = 450
LREAL = Auto
NBANDS = 134
ISMEAR = 0
SIGMA = 0.03
METAGGA = R2SCAN
ICORELEVEL = 2
CLNT = 4
CLN = 2
CLL = 1
CLZ = 1
NELECT = 252.0

       N       E                     dE             d eps       ncg     rms          rms(c)
DAV:   7    -0.370268925133E+03    0.12425E-03   -0.10960E-03  3090   0.241E-01    0.533E-02
DAV:   8    -0.370268894454E+03    0.30678E-04   -0.14476E-04  1504   0.163E-01
   1 F= -.37026889E+03 E0= -.37026889E+03  d E =-.420842E-11
the core state eigenenergies are
  43-  1s  -8904.9264  2s  -1075.2386  2p   -930.8917  3s   -115.6759  3p    -72.3385

       N       E                     dE             d eps       ncg     rms          rms(c)
DAV:  14    -0.640429214130E+03    0.49771E-04   -0.14635E-03  3216   0.189E-01    0.456E-02
DAV:  15    -0.640429192094E+03    0.22035E-04   -0.13081E-04  1496   0.637E-02
   1 F= -.64042919E+03 E0= -.64042919E+03  d E =-.679195E-14
```

VASP's list of core levels for the supercell without the hole has it at -930.8917 eV. So the hole adds (-640.429) − (-370.269) + (-930.892) + 0.666 = -1200.386 eV to the level's depth.

A hole in Ag1's 3d shell, on a 2×2×2 mesh. The settings with the hole are below, and then the last cycles without it and with it.

```
ENCUT = 450
LREAL = Auto
NBANDS = 138
ISMEAR = 0
SIGMA = 0.03
NELECT = 260.0
METAGGA = R2SCAN
ICORELEVEL = 2
CLNT = 5
CLN = 3
CLL = 2
CLZ = 1

       N       E                     dE             d eps       ncg     rms          rms(c)
DAV:   8    -0.368147573263E+03    0.65872E-04   -0.56724E-04  1992   0.246E-01    0.315E-02
DAV:   9    -0.368147553362E+03    0.19901E-04   -0.36918E-04  2560   0.130E-01
   1 F= -.36814755E+03 E0= -.36814755E+03  d E =-.252848E-17
the core state eigenenergies are
  47-  1s -25427.9973  2s  -3761.4096  2p  -3379.0759  3s   -694.2184  3p   -567.3860
       3d   -367.3163

       N       E                     dE             d eps       ncg     rms          rms(c)
DAV:  14    -0.794500336307E+03    0.45065E-04   -0.10274E-03  3136   0.205E-01    0.839E-02
DAV:  15    -0.794500339833E+03   -0.35268E-05   -0.39852E-04  2048   0.168E-01
   1 F= -.79450034E+03 E0= -.79450034E+03  d E =-.264622E-20
```

VASP's list of core levels for the supercell without the hole has it at -367.3163 eV. So the hole adds (-794.500) − (-368.148) + (-367.316) + 0.666 = -793.003 eV to the level's depth.

A hole in Ag2's 3d shell, on a 2×2×2 mesh. The settings with the hole are below, and then the last cycles without it and with it.

```
ENCUT = 450
LREAL = Auto
NBANDS = 138
ISMEAR = 0
SIGMA = 0.03
NELECT = 260.0
METAGGA = R2SCAN
ICORELEVEL = 2
CLNT = 5
CLN = 3
CLL = 2
CLZ = 1

       N       E                     dE             d eps       ncg     rms          rms(c)
DAV:   8    -0.368148429907E+03    0.62909E-04   -0.49871E-04  1800   0.281E-01    0.387E-02
DAV:   9    -0.368148412441E+03    0.17466E-04   -0.42835E-04  2536   0.147E-01
   1 F= -.36814841E+03 E0= -.36814841E+03  d E =-.299591E-16
the core state eigenenergies are
  47-  1s -25427.8216  2s  -3761.2246  2p  -3378.8911  3s   -694.0370  3p   -567.2045
       3d   -367.1340

       N       E                     dE             d eps       ncg     rms          rms(c)
DAV:  14    -0.794602243180E+03    0.10005E-03   -0.15846E-03  3248   0.261E-01    0.123E-01
DAV:  15    -0.794602253842E+03   -0.10662E-04   -0.14392E-04  1512   0.107E-01
   1 F= -.79460225E+03 E0= -.79460225E+03  d E =-.200895E-23
```

VASP's list of core levels for the supercell without the hole has it at -367.1340 eV. So the hole adds (-794.602) − (-368.148) + (-367.134) + 0.666 = -792.922 eV to the level's depth.

| Site | Depth (eV) | Hole taken from | What it adds (eV) | Sum (eV) |
| --- | --- | --- | --- | --- |
| Li1 | 49.953 | Li1 | -39.733 | 10.220 |
| Li2 | 50.135 | Li2 | -39.614 | 10.521 |
| Li3 | 50.031 | Li3 | -39.692 | 10.338 |
| Li4 | 50.020 | Li4 | -39.733 | 10.288 |
| Li5 | 49.974 | Li1 | -39.733 | 10.241 |
| Na1 | 1047.437 | Na1 | -1228.086 | -180.649 |
| Na2 | 1047.538 | Na2 | -1228.086 | -180.547 |
| Na3 | 1047.572 | Na12 | -1228.031 | -180.459 |
| Na4 | 1047.460 | Na1 | -1228.086 | -180.626 |
| Na5 | 1047.502 | Na12 | -1228.031 | -180.530 |
| Na6 | 1047.580 | Na6 | -1228.074 | -180.494 |
| Na7 | 1047.517 | Na7 | -1228.059 | -180.542 |
| Na8 | 1047.529 | Na2 | -1228.086 | -180.557 |
| Na9 | 1047.594 | Na9 | -1228.058 | -180.464 |
| Na10 | 1047.516 | Na10 | -1228.026 | -180.510 |
| Na11 | 1047.528 | Na11 | -1228.071 | -180.544 |
| Na12 | 1047.643 | Na12 | -1228.031 | -180.388 |
| Na13 | 1047.549 | Na6 | -1228.074 | -180.525 |
| Cl1 | 195.557 | Cl22 | -279.972 | -84.415 |
| Cl2 | 195.211 | Cl5 | -279.662 | -84.451 |
| Cl3 | 195.284 | Cl5 | -279.662 | -84.378 |
| Cl4 | 195.599 | Cl15 | -279.784 | -84.184 |
| Cl5 | 195.021 | Cl5 | -279.662 | -84.641 |
| Cl6 | 195.291 | Cl20 | -279.808 | -84.517 |
| Cl7 | 195.731 | Cl7 | -280.082 | -84.351 |
| Cl8 | 195.269 | Cl8 | -279.472 | -84.203 |
| Cl9 | 195.025 | Cl5 | -279.662 | -84.637 |
| Cl10 | 195.322 | Cl13 | -279.995 | -84.673 |
| Cl11 | 195.625 | Cl15 | -279.784 | -84.159 |
| Cl12 | 195.511 | Cl7 | -280.082 | -84.571 |
| Cl13 | 195.347 | Cl13 | -279.995 | -84.648 |
| Cl14 | 195.293 | Cl5 | -279.662 | -84.369 |
| Cl15 | 195.568 | Cl15 | -279.784 | -84.216 |
| Cl16 | 195.213 | Cl8 | -279.472 | -84.258 |
| Cl17 | 195.034 | Cl5 | -279.662 | -84.628 |
| Cl18 | 195.097 | Cl5 | -279.662 | -84.565 |
| Cl19 | 195.409 | Cl15 | -279.784 | -84.375 |
| Cl20 | 195.646 | Cl20 | -279.808 | -84.163 |
| Cl21 | 195.589 | Cl22 | -279.972 | -84.382 |
| Cl22 | 195.403 | Cl22 | -279.972 | -84.568 |
| Cl23 | 195.346 | Cl15 | -279.784 | -84.438 |
| Cl24 | 195.320 | Cl24 | -279.723 | -84.403 |
| Cu1 | 934.051 | Cu1 | -1200.527 | -266.476 |
| Cu2 | 933.716 | Cu2 | -1200.467 | -266.751 |
| Cu3 | 933.655 | Cu4 | -1200.386 | -266.731 |
| Cu4 | 933.642 | Cu4 | -1200.386 | -266.744 |
| Ag1 | 370.136 | Ag1 | -793.003 | -422.867 |
| Ag2 | 369.956 | Ag2 | -792.922 | -422.966 |

### NaCl, a competing phase

Within 0.02 Å its space group is Fm-3m, and its cell of 2 atoms has these vectors in Å, which fix x, y and z: a₁ = (0.0000, 2.7758, 2.7758); a₂ = (2.7758, 0.0000, 2.7758); a₃ = (2.7758, 2.7758, 0.0000). Each atom's number in VASP's tables for this cell (a supercell has its own), its site and its fractional coordinates are:

```
  1 Na1   0.00000 0.00000 0.00000
  2 Cl1   0.50000 0.50000 0.50000
```

| Site | Atoms in the cell | Neighbours (within 1.2 times either atom's nearest, as they are or scaled by covalent radii, with no atom but hydrogen between; a cation among anions lists only those) |
| --- | --- | --- |
| Na1 | 1 | 6 Cl at 2.78 Å |
| Cl1 | 1 | 6 Na at 2.78 Å |

The ground state in r²SCAN, on a 7×7×7 mesh, where the highest filled level is at -1.0535 and the lowest empty one at 5.0819 eV. Its core levels, by atom, are:

```
       N       E                     dE             d eps       ncg     rms          rms(c)
DAV:   8    -0.137903108977E+02    0.25612E-06   -0.85061E-09   448   0.825E-04
   1 F= -.13790311E+02 E0= -.13790311E+02  d E =-.150093E-22

the core state eigenenergies are
   1-  1s  -1045.6525  2s    -54.8199
   2-  1s  -2776.3074  2s   -254.3676  2p   -193.2545
```

The ground state in LAK, on a 7×7×7 mesh, where the highest filled level is at -1.1450 and the lowest empty one at 5.1224 eV. Its core levels, by atom, are:

```
       N       E                     dE             d eps       ncg     rms          rms(c)
DAV:   9    -0.445222390008E+01    0.19438E-06   -0.21502E-09   416   0.276E-04
   1 F= -.44522239E+01 E0= -.44522239E+01  d E =-.216405E-33

the core state eigenenergies are
   1-  1s  -1047.3195  2s    -56.4705
   2-  1s  -2781.2465  2s   -257.1308  2p   -195.8700
```

A level's depth is the highest filled level less its own energy:

| Site | Shell | Depth in r²SCAN (eV) | Depth in LAK (eV) |
| --- | --- | --- | --- |
| Na1 | 1s | 1044.599 | 1046.175 |
| Cl1 | 2p | 192.201 | 194.725 |

Its holes are made in a supercell of 26 atoms, in which a hole's images lie at least 8.8 Å away. The electron leaves the cell, whose charge a uniform background cancels.

The charge's images are screened by the electrons' permittivity, which r²SCAN gives, for independent particles and at zero frequency, as:

```
  frequency dependent      REAL DIELECTRIC FUNCTION (independent particle, no local field effects) density-density
     E(ev)        X           Y           Z          XY          YZ          ZX
  --------------------------------------------------------------------------------------------------------------
    0.000000    2.571838    2.571838    2.571838    0.000000    0.000000    0.000000
```

With it, Ewald's sum for a point charge in this supercell gives 0.982 eV, which the images have taken off the hole's energy and is added back.

A hole in Na1's 1s shell, on a 3×3×3 mesh. The settings with the hole are below, and then the last cycles without it and with it.

```
ENCUT = 450
LREAL = Auto
NBANDS = 63
ISMEAR = 0
SIGMA = 0.03
NELECT = 110.0
METAGGA = R2SCAN
ICORELEVEL = 2
CLNT = 1
CLN = 1
CLL = 0
CLZ = 1

       N       E                     dE             d eps       ncg     rms          rms(c)
DAV:   5    -0.179694640227E+03    0.16753E-03   -0.94724E-05   736   0.379E-02    0.190E-02
DAV:   6    -0.179694621410E+03    0.18817E-04   -0.77873E-06   528   0.152E-02
   1 F= -.17969462E+03 E0= -.17969462E+03  d E =-.680204E-20
the core state eigenenergies are
   1-  1s  -1045.2796  2s    -54.4420

       N       E                     dE             d eps       ncg     rms          rms(c)
DAV:  15    -0.363232366553E+03    0.26494E-04   -0.50512E-05   648   0.211E-02    0.351E-02
DAV:  16    -0.363232384142E+03   -0.17589E-04   -0.23432E-05   648   0.220E-02
   1 F= -.36323238E+03 E0= -.36323238E+03  d E =-.748977E-33
```

VASP's list of core levels for the supercell without the hole has it at -1045.2796 eV. So the hole adds (-363.232) − (-179.695) + (-1045.280) + 0.982 = -1227.835 eV to the level's depth.

A hole in Cl1's 2p shell, on a 3×3×3 mesh. The settings with the hole are below, and then the last cycles without it and with it.

```
ENCUT = 450
LREAL = Auto
NBANDS = 60
ISMEAR = 0
SIGMA = 0.03
METAGGA = R2SCAN
ICORELEVEL = 2
CLNT = 2
CLN = 2
CLL = 1
CLZ = 1
NELECT = 104.0

       N       E                     dE             d eps       ncg     rms          rms(c)
DAV:   5    -0.179734262873E+03    0.99492E-04   -0.83039E-05   676   0.383E-02    0.284E-02
DAV:   6    -0.179734264776E+03   -0.19031E-05   -0.92024E-06   524   0.135E-02
   1 F= -.17973426E+03 E0= -.17973426E+03  d E =-.251355E-16
the core state eigenenergies are
  14-  1s  -2775.9370  2s   -253.9932  2p   -192.8804

       N       E                     dE             d eps       ncg     rms          rms(c)
DAV:  11    -0.267201953200E+03   -0.18214E-03   -0.29164E-04   872   0.697E-02    0.282E-02
DAV:  12    -0.267201963506E+03   -0.10306E-04   -0.64072E-05   616   0.326E-02
   1 F= -.26720196E+03 E0= -.26720196E+03  d E =-.376639E-18
```

VASP's list of core levels for the supercell without the hole has it at -192.8804 eV. So the hole adds (-267.202) − (-179.734) + (-192.880) + 0.982 = -279.366 eV to the level's depth.

| Site | Depth (eV) | Hole taken from | What it adds (eV) | Sum (eV) |
| --- | --- | --- | --- | --- |
| Na1 | 1044.599 | Na1 | -1227.835 | -183.236 |
| Cl1 | 192.201 | Cl1 | -279.366 | -87.165 |

### LiCl, a competing phase

Within 0.02 Å its space group is Fm-3m, and its cell of 2 atoms has these vectors in Å, which fix x, y and z: a₁ = (0.0000, 2.5422, 2.5422); a₂ = (2.5422, 0.0000, 2.5422); a₃ = (2.5422, 2.5422, 0.0000). Each atom's number in VASP's tables for this cell (a supercell has its own), its site and its fractional coordinates are:

```
  1 Li1   0.00000 0.00000 0.00000
  2 Cl1   0.50000 0.50000 0.50000
```

| Site | Atoms in the cell | Neighbours (within 1.2 times either atom's nearest, as they are or scaled by covalent radii, with no atom but hydrogen between; a cation among anions lists only those) |
| --- | --- | --- |
| Li1 | 1 | 6 Cl at 2.54 Å |
| Cl1 | 1 | 6 Li at 2.54 Å |

The ground state in r²SCAN, on a 8×8×8 mesh, where the highest filled level is at -1.1675 and the lowest empty one at 6.2244 eV. Its core levels, by atom, are:

```
       N       E                     dE             d eps       ncg     rms          rms(c)
DAV:   7    -0.125016927228E+02    0.13187E-06   -0.63246E-08   848   0.961E-04
   1 F= -.12501693E+02 E0= -.12501693E+02  d E =-.445134E-18

the core state eigenenergies are
   1-  1s    -48.3379
   2-  1s  -2776.7667  2s   -254.8446  2p   -193.7299
```

The ground state in LAK, on a 8×8×8 mesh, where the highest filled level is at -1.2216 and the lowest empty one at 6.5848 eV. Its core levels, by atom, are:

```
       N       E                     dE             d eps       ncg     rms          rms(c)
DAV:   7    -0.587343385503E+01    0.14573E-06   -0.12043E-07  1104   0.141E-03
   1 F= -.58734339E+01 E0= -.58734339E+01  d E =-.148664E-20

the core state eigenenergies are
   1-  1s    -48.1959
   2-  1s  -2781.5925  2s   -257.5057  2p   -196.2426
```

A level's depth is the highest filled level less its own energy:

| Site | Shell | Depth in r²SCAN (eV) | Depth in LAK (eV) |
| --- | --- | --- | --- |
| Li1 | 1s | 47.170 | 46.974 |
| Cl1 | 2p | 192.562 | 195.021 |

Its holes are made in a supercell of 32 atoms, in which a hole's images lie at least 8.8 Å away. The electron leaves the cell, whose charge a uniform background cancels.

The charge's images are screened by the electrons' permittivity, which r²SCAN gives, for independent particles and at zero frequency, as:

```
  frequency dependent      REAL DIELECTRIC FUNCTION (independent particle, no local field effects) density-density
     E(ev)        X           Y           Z          XY          YZ          ZX
  --------------------------------------------------------------------------------------------------------------
    0.000000    3.036769    3.036769    3.036769   -0.000000   -0.000000    0.000000
```

With it, Ewald's sum for a point charge in this supercell gives 0.849 eV, which the images have taken off the hole's energy and is added back.

A hole in Li1's 1s shell, on a 3×3×3 mesh. The settings with the hole are below, and then the last cycles without it and with it.

```
ENCUT = 450
LREAL = Auto
NBANDS = 72
ISMEAR = 0
SIGMA = 0.03
METAGGA = R2SCAN
ICORELEVEL = 2
CLNT = 1
CLN = 1
CLL = 0
CLZ = 1
NELECT = 128.0

       N       E                     dE             d eps       ncg     rms          rms(c)
DAV:   4    -0.200119726533E+03   -0.85984E-04   -0.28708E-04   640   0.101E-01    0.328E-02
DAV:   5    -0.200119749730E+03   -0.23196E-04   -0.43705E-05   384   0.289E-02
   1 F= -.20011975E+03 E0= -.20011975E+03  d E =-.965420E-21
the core state eigenenergies are
   1-  1s    -46.9861

       N       E                     dE             d eps       ncg     rms          rms(c)
DAV:  11    -0.193697114107E+03   -0.15751E-04   -0.13893E-03   632   0.127E-01    0.802E-02
DAV:  12    -0.193697117642E+03   -0.35353E-05   -0.22822E-04   608   0.634E-02
   1 F= -.19369712E+03 E0= -.19369712E+03  d E =-.183822E-19
```

VASP's list of core levels for the supercell without the hole has it at -46.9861 eV. So the hole adds (-193.697) − (-200.120) + (-46.986) + 0.849 = -39.715 eV to the level's depth.

A hole in Cl1's 2p shell, on a 3×3×3 mesh. The settings with the hole are below, and then the last cycles without it and with it.

```
ENCUT = 450
LREAL = Auto
NBANDS = 72
ISMEAR = 0
SIGMA = 0.03
METAGGA = R2SCAN
ICORELEVEL = 2
CLNT = 2
CLN = 2
CLL = 1
CLZ = 1
NELECT = 128.0

       N       E                     dE             d eps       ncg     rms          rms(c)
DAV:   4    -0.200130842188E+03   -0.11012E-03   -0.30477E-04   640   0.104E-01    0.334E-02
DAV:   5    -0.200130862290E+03   -0.20102E-04   -0.65606E-05   384   0.338E-02
   1 F= -.20013086E+03 E0= -.20013086E+03  d E =-.838468E-21
the core state eigenenergies are
  17-  1s  -2775.3541  2s   -253.4328  2p   -192.3181

       N       E                     dE             d eps       ncg     rms          rms(c)
DAV:  10    -0.288286154383E+03   -0.10533E-03   -0.14702E-03   640   0.118E-01    0.138E-01
DAV:  11    -0.288286181491E+03   -0.27108E-04   -0.10019E-04   472   0.371E-02
   1 F= -.28828618E+03 E0= -.28828618E+03  d E =-.219267E-20
```

VASP's list of core levels for the supercell without the hole has it at -192.3181 eV. So the hole adds (-288.286) − (-200.131) + (-192.318) + 0.849 = -279.625 eV to the level's depth.

| Site | Depth (eV) | Hole taken from | What it adds (eV) | Sum (eV) |
| --- | --- | --- | --- | --- |
| Li1 | 47.170 | Li1 | -39.715 | 7.455 |
| Cl1 | 192.562 | Cl1 | -279.625 | -87.063 |

### CuCl, a competing phase

Within 0.02 Å its space group is F-43m, and its cell of 2 atoms has these vectors in Å, which fix x, y and z: a₁ = (0.0000, 2.6607, 2.6607); a₂ = (2.6607, 0.0000, 2.6607); a₃ = (2.6607, 2.6607, 0.0000). Each atom's number in VASP's tables for this cell (a supercell has its own), its site and its fractional coordinates are:

```
  1 Cl1   0.75000 0.75000 0.75000
  2 Cu1   0.00000 0.00000 0.00000
```

| Site | Atoms in the cell | Neighbours (within 1.2 times either atom's nearest, as they are or scaled by covalent radii, with no atom but hydrogen between; a cation among anions lists only those) |
| --- | --- | --- |
| Cl1 | 1 | 4 Cu at 2.30 Å |
| Cu1 | 1 | 4 Cl at 2.30 Å |

The ground state in r²SCAN, on a 8×8×8 mesh, where the highest filled level is at 3.3381 and the lowest empty one at 4.3349 eV. Its core levels, by atom, are:

```
       N       E                     dE             d eps       ncg     rms          rms(c)
DAV:   9    -0.179840788084E+02    0.88485E-08   -0.96228E-08   664   0.614E-03
   1 F= -.17984079E+02 E0= -.17984079E+02  d E =-.350640E-29

the core state eigenenergies are
   1-  1s  -2776.7121  2s   -254.6261  2p   -193.5257
   2-  1s  -8904.8724  2s  -1075.2041  2p   -930.8551  3s   -115.6557  3p    -72.3187
```

The ground state in LAK, on a 8×8×8 mesh, where the highest filled level is at 3.6208 and the lowest empty one at 4.8231 eV. Its core levels, by atom, are:

```
       N       E                     dE             d eps       ncg     rms          rms(c)
DAV:   8     0.106681289897E+02   -0.28921E-06   -0.12985E-06  1200   0.167E-02
   1 F= 0.10668129E+02 E0= 0.10668129E+02  d E =-.362280E-11

the core state eigenenergies are
   1-  1s  -2781.3200  2s   -257.1057  2p   -195.8523
   2-  1s  -8915.7797  2s  -1080.1017  2p   -936.4633  3s   -117.9388  3p    -74.2306
```

A level's depth is the highest filled level less its own energy:

| Site | Shell | Depth in r²SCAN (eV) | Depth in LAK (eV) |
| --- | --- | --- | --- |
| Cl1 | 2p | 196.864 | 199.473 |
| Cu1 | 2p | 934.193 | 940.084 |

Its holes are made in a supercell of 26 atoms, in which a hole's images lie at least 8.4 Å away. The electron leaves the cell, whose charge a uniform background cancels.

The charge's images are screened by the electrons' permittivity, which r²SCAN gives, for independent particles and at zero frequency, as:

```
  frequency dependent      REAL DIELECTRIC FUNCTION (independent particle, no local field effects) density-density
     E(ev)        X           Y           Z
  ------------------------------------------------
    0.000000    4.703365    4.703365    4.703365
```

Only the diagonal is shown and used.

With it, Ewald's sum for a point charge in this supercell gives 0.560 eV, which the images have taken off the hole's energy and is added back.

A hole in Cl1's 2p shell, on a 3×3×3 mesh. The settings with the hole are below, and then the last cycles without it and with it.

```
ENCUT = 450
LREAL = Auto
NBANDS = 125
ISMEAR = 0
SIGMA = 0.03
METAGGA = R2SCAN
ICORELEVEL = 2
CLNT = 1
CLN = 2
CLL = 1
CLZ = 1
NELECT = 234.0

       N       E                     dE             d eps       ncg     rms          rms(c)
DAV:   9    -0.233463729823E+03    0.89235E-04   -0.11318E-03  2072   0.330E-01    0.318E-02
DAV:  10    -0.233463709680E+03    0.20143E-04   -0.15321E-04  1384   0.184E-01
   1 F= -.23346371E+03 E0= -.23346371E+03  d E =-.212825E-12
the core state eigenenergies are
   1-  1s  -2775.8229  2s   -253.7399  2p   -192.6392

       N       E                     dE             d eps       ncg     rms          rms(c)
DAV:  12    -0.321904379821E+03    0.36196E-04   -0.24983E-04  1552   0.256E-01    0.334E-02
DAV:  13    -0.321904371656E+03    0.81649E-05   -0.83808E-05  1224   0.166E-01
   1 F= -.32190437E+03 E0= -.32190437E+03  d E =-.119597E-11
```

VASP's list of core levels for the supercell without the hole has it at -192.6392 eV. So the hole adds (-321.904) − (-233.464) + (-192.639) + 0.560 = -280.520 eV to the level's depth.

A hole in Cu1's 2p shell, on a 3×3×3 mesh. The settings with the hole are below, and then the last cycles without it and with it.

```
ENCUT = 450
LREAL = Auto
NBANDS = 125
ISMEAR = 0
SIGMA = 0.03
METAGGA = R2SCAN
ICORELEVEL = 2
CLNT = 2
CLN = 2
CLL = 1
CLZ = 1
NELECT = 234.0

       N       E                     dE             d eps       ncg     rms          rms(c)
DAV:   9    -0.233486200917E+03    0.12936E-03   -0.13231E-03  1928   0.468E-01    0.393E-02
DAV:  10    -0.233486205595E+03   -0.46779E-05   -0.24058E-04  1816   0.180E-01
   1 F= -.23348621E+03 E0= -.23348621E+03  d E =-.312109E-11
the core state eigenenergies are
  14-  1s  -8904.0087  2s  -1074.3416  2p   -929.9923  3s   -114.8026  3p    -71.4660

       N       E                     dE             d eps       ncg     rms          rms(c)
DAV:  13    -0.504868397311E+03    0.23270E-04   -0.83392E-04  1936   0.619E-01    0.299E-02
DAV:  14    -0.504868390421E+03    0.68895E-05   -0.19397E-04  1600   0.119E-01
   1 F= -.50486839E+03 E0= -.50486839E+03  d E =-.269859E-23
```

VASP's list of core levels for the supercell without the hole has it at -929.9923 eV. So the hole adds (-504.868) − (-233.486) + (-929.992) + 0.560 = -1200.814 eV to the level's depth.

| Site | Depth (eV) | Hole taken from | What it adds (eV) | Sum (eV) |
| --- | --- | --- | --- | --- |
| Cl1 | 196.864 | Cl1 | -280.520 | -83.656 |
| Cu1 | 934.193 | Cu1 | -1200.814 | -266.621 |

### AgCl, a competing phase

Within 0.02 Å its space group is Fm-3m, and its cell of 2 atoms has these vectors in Å, which fix x, y and z: a₁ = (0.0000, 2.7515, 2.7515); a₂ = (2.7515, 0.0000, 2.7515); a₃ = (2.7515, 2.7515, 0.0000). Each atom's number in VASP's tables for this cell (a supercell has its own), its site and its fractional coordinates are:

```
  1 Cl1   0.00000 0.00000 0.00000
  2 Ag1   0.50000 0.50000 0.50000
```

| Site | Atoms in the cell | Neighbours (within 1.2 times either atom's nearest, as they are or scaled by covalent radii, with no atom but hydrogen between; a cation among anions lists only those) |
| --- | --- | --- |
| Cl1 | 1 | 6 Ag at 2.75 Å |
| Ag1 | 1 | 6 Cl at 2.75 Å |

The ground state in r²SCAN, on a 7×7×7 mesh, where the highest filled level is at 3.0691 and the lowest empty one at 4.6329 eV. Its core levels, by atom, are:

```
       N       E                     dE             d eps       ncg     rms          rms(c)
DAV:   8    -0.265514790389E+02   -0.11020E-06   -0.65774E-08  1216   0.156E-03
   1 F= -.26551479E+02 E0= -.26551479E+02  d E =-.318234E-64

the core state eigenenergies are
   1-  1s  -2774.8580  2s   -252.8349  2p   -191.7295
   2-  1s -25426.8053  2s  -3760.1765  2p  -3377.8481  3s   -692.9275  3p   -566.0951
       3d   -366.0295
```

The ground state in LAK, on a 7×7×7 mesh, where the highest filled level is at 3.1656 and the lowest empty one at 5.1815 eV. Its core levels, by atom, are:

```
       N       E                     dE             d eps       ncg     rms          rms(c)
DAV:   9     0.282450008467E+02    0.37916E-06   -0.63014E-08  1248   0.172E-03
   1 F= 0.28245001E+02 E0= 0.28245001E+02  d E =-.713996E-32

the core state eigenenergies are
   1-  1s  -2779.3997  2s   -255.2565  2p   -193.9976
   2-  1s -25447.9594  2s  -3771.7064  2p  -3390.4315  3s   -697.4529  3p   -570.6344
       3d   -370.8249
```

A level's depth is the highest filled level less its own energy:

| Site | Shell | Depth in r²SCAN (eV) | Depth in LAK (eV) |
| --- | --- | --- | --- |
| Cl1 | 2p | 194.799 | 197.163 |
| Ag1 | 3d | 369.099 | 373.990 |

Its holes are made in a supercell of 26 atoms, in which a hole's images lie at least 8.7 Å away. The electron leaves the cell, whose charge a uniform background cancels.

The charge's images are screened by the electrons' permittivity, which r²SCAN gives, for independent particles and at zero frequency, as:

```
  frequency dependent      REAL DIELECTRIC FUNCTION (independent particle, no local field effects) density-density
     E(ev)        X           Y           Z          XY          YZ          ZX
  --------------------------------------------------------------------------------------------------------------
    0.000000    4.706765    4.706765    4.706765   -0.000000   -0.000000    0.000000
```

With it, Ewald's sum for a point charge in this supercell gives 0.541 eV, which the images have taken off the hole's energy and is added back.

A hole in Cl1's 2p shell, on a 3×3×3 mesh. The settings with the hole are below, and then the last cycles without it and with it.

```
ENCUT = 450
LREAL = Auto
NBANDS = 125
ISMEAR = 0
SIGMA = 0.03
METAGGA = R2SCAN
ICORELEVEL = 2
CLNT = 1
CLN = 2
CLL = 1
CLZ = 1
NELECT = 234.0

       N       E                     dE             d eps       ncg     rms          rms(c)
DAV:   6    -0.372301563201E+03    0.16603E-03   -0.66178E-04  1568   0.710E-02    0.387E-02
DAV:   7    -0.372301551777E+03    0.11424E-04   -0.75024E-05  1112   0.390E-02
   1 F= -.37230155E+03 E0= -.37230155E+03  d E =-.339904E-15
the core state eigenenergies are
   1-  1s  -2774.2255  2s   -252.2004  2p   -191.0952

       N       E                     dE             d eps       ncg     rms          rms(c)
DAV:  11    -0.462468718433E+03   -0.37527E-04   -0.17811E-04  1547   0.533E-02    0.530E-02
DAV:  12    -0.462468718141E+03    0.29212E-06   -0.11045E-04  1027   0.461E-02
   1 F= -.46246872E+03 E0= -.46246872E+03  d E =-.580168E-18
```

VASP's list of core levels for the supercell without the hole has it at -191.0952 eV. So the hole adds (-462.469) − (-372.302) + (-191.095) + 0.541 = -280.721 eV to the level's depth.

A hole in Ag1's 3d shell, on a 3×3×3 mesh. The settings with the hole are below, and then the last cycles without it and with it.

```
ENCUT = 450
LREAL = Auto
NBANDS = 129
ISMEAR = 0
SIGMA = 0.03
NELECT = 242.0
METAGGA = R2SCAN
ICORELEVEL = 2
CLNT = 2
CLN = 3
CLL = 2
CLZ = 1

       N       E                     dE             d eps       ncg     rms          rms(c)
DAV:   7    -0.370197164590E+03    0.15776E-04   -0.54587E-04  2262   0.181E-01    0.287E-02
DAV:   8    -0.370197161689E+03    0.29011E-05   -0.20372E-05   912   0.639E-02
   1 F= -.37019716E+03 E0= -.37019716E+03  d E =-.928796E-28
the core state eigenenergies are
  14-  1s -25426.0182  2s  -3759.4214  2p  -3377.0882  3s   -692.2295  3p   -565.3970
       3d   -365.3270

       N       E                     dE             d eps       ncg     rms          rms(c)
DAV:  11    -0.798722298342E+03    0.32342E-04   -0.11388E-04  1224   0.585E-02    0.842E-02
DAV:  12    -0.798722303786E+03   -0.54437E-05   -0.18267E-04  1584   0.670E-02
   1 F= -.79872230E+03 E0= -.79872230E+03  d E =-.531470E-54
```

VASP's list of core levels for the supercell without the hole has it at -365.3270 eV. So the hole adds (-798.722) − (-370.197) + (-365.327) + 0.541 = -793.311 eV to the level's depth.

| Site | Depth (eV) | Hole taken from | What it adds (eV) | Sum (eV) |
| --- | --- | --- | --- | --- |
| Cl1 | 194.799 | Cl1 | -280.721 | -85.922 |
| Ag1 | 369.099 | Ag1 | -793.311 | -424.212 |

### Shifts

The mean of Li's sums in LiCl, weighted by atoms, is 7.455 eV. So Li1's line lies at 10.220 − (7.455) = +2.76 eV from it. The column without the hole is the same difference of the depths alone, and the error bar is how much that changes in LAK.

| Element | Reference | Mean of its sums (eV) |
| --- | --- | --- |
| Li | LiCl | 7.455 |
| Na | NaCl | -183.236 |
| Cl | NaCl | -87.165 |
| Cu | CuCl | -266.621 |
| Ag | AgCl | -424.212 |

| Line | Phase | Site | Atoms | Reference | Shift (eV) | That shell's level, without the hole (eV) | Own hole |
| --- | --- | --- | --- | --- | --- | --- | --- |
| Li 1s | F3-3 | Li1 | 1 | LiCl | +2.76 ± 0.19 | +2.78 | yes |
| Li 1s | F3-3 | Li2 | 1 | LiCl | +3.07 ± 0.19 | +2.96 | yes |
| Li 1s | F3-3 | Li3 | 1 | LiCl | +2.88 ± 0.19 | +2.86 | yes |
| Li 1s | F3-3 | Li4 | 1 | LiCl | +2.83 ± 0.17 | +2.85 | yes |
| Li 1s | F3-3 | Li5 | 1 | LiCl | +2.79 ± 0.19 | +2.80 | no |
| Na 1s | F3-3 | Na1 | 1 | NaCl | +2.59 ± 0.22 | +2.84 | yes |
| Na 1s | F3-3 | Na2 | 1 | NaCl | +2.69 ± 0.24 | +2.94 | yes |
| Na 1s | F3-3 | Na3 | 1 | NaCl | +2.78 ± 0.21 | +2.97 | no |
| Na 1s | F3-3 | Na4 | 1 | NaCl | +2.61 ± 0.24 | +2.86 | no |
| Na 1s | F3-3 | Na5 | 1 | NaCl | +2.71 ± 0.24 | +2.90 | no |
| Na 1s | F3-3 | Na6 | 1 | NaCl | +2.74 ± 0.25 | +2.98 | yes |
| Na 1s | F3-3 | Na7 | 1 | NaCl | +2.69 ± 0.23 | +2.92 | yes |
| Na 1s | F3-3 | Na8 | 1 | NaCl | +2.68 ± 0.23 | +2.93 | no |
| Na 1s | F3-3 | Na9 | 1 | NaCl | +2.77 ± 0.22 | +2.99 | yes |
| Na 1s | F3-3 | Na10 | 1 | NaCl | +2.73 ± 0.22 | +2.92 | yes |
| Na 1s | F3-3 | Na11 | 1 | NaCl | +2.69 ± 0.25 | +2.93 | yes |
| Na 1s | F3-3 | Na12 | 1 | NaCl | +2.85 ± 0.22 | +3.04 | yes |
| Na 1s | F3-3 | Na13 | 1 | NaCl | +2.71 ± 0.25 | +2.95 | no |
| Cl 2p | F3-3 | Cl1 | 1 | NaCl | +2.75 ± 0.14 | +3.36 | no |
| Cl 2p | F3-3 | Cl2 | 1 | NaCl | +2.71 ± 0.16 | +3.01 | no |
| Cl 2p | F3-3 | Cl3 | 1 | NaCl | +2.79 ± 0.16 | +3.08 | no |
| Cl 2p | F3-3 | Cl4 | 1 | NaCl | +2.98 ± 0.16 | +3.40 | no |
| Cl 2p | F3-3 | Cl5 | 1 | NaCl | +2.52 ± 0.17 | +2.82 | yes |
| Cl 2p | F3-3 | Cl6 | 1 | NaCl | +2.65 ± 0.19 | +3.09 | no |
| Cl 2p | F3-3 | Cl7 | 1 | NaCl | +2.81 ± 0.11 | +3.53 | yes |
| Cl 2p | F3-3 | Cl8 | 1 | NaCl | +2.96 ± 0.22 | +3.07 | yes |
| Cl 2p | F3-3 | Cl9 | 1 | NaCl | +2.53 ± 0.19 | +2.82 | no |
| Cl 2p | F3-3 | Cl10 | 1 | NaCl | +2.49 ± 0.14 | +3.12 | no |
| Cl 2p | F3-3 | Cl11 | 1 | NaCl | +3.01 ± 0.17 | +3.42 | no |
| Cl 2p | F3-3 | Cl12 | 1 | NaCl | +2.59 ± 0.12 | +3.31 | no |
| Cl 2p | F3-3 | Cl13 | 1 | NaCl | +2.52 ± 0.12 | +3.15 | yes |
| Cl 2p | F3-3 | Cl14 | 1 | NaCl | +2.80 ± 0.20 | +3.09 | no |
| Cl 2p | F3-3 | Cl15 | 1 | NaCl | +2.95 ± 0.17 | +3.37 | yes |
| Cl 2p | F3-3 | Cl16 | 1 | NaCl | +2.91 ± 0.21 | +3.01 | no |
| Cl 2p | F3-3 | Cl17 | 1 | NaCl | +2.54 ± 0.17 | +2.83 | no |
| Cl 2p | F3-3 | Cl18 | 1 | NaCl | +2.60 ± 0.19 | +2.90 | no |
| Cl 2p | F3-3 | Cl19 | 1 | NaCl | +2.79 ± 0.15 | +3.21 | no |
| Cl 2p | F3-3 | Cl20 | 1 | NaCl | +3.00 ± 0.17 | +3.44 | yes |
| Cl 2p | F3-3 | Cl21 | 1 | NaCl | +2.78 ± 0.14 | +3.39 | no |
| Cl 2p | F3-3 | Cl22 | 1 | NaCl | +2.60 ± 0.15 | +3.20 | yes |
| Cl 2p | F3-3 | Cl23 | 1 | NaCl | +2.73 ± 0.16 | +3.14 | no |
| Cl 2p | F3-3 | Cl24 | 1 | NaCl | +2.76 ± 0.17 | +3.12 | yes |
| Cl 2p | LiCl | Cl1 | 1 | NaCl | +0.10 ± 0.07 | +0.36 | yes |
| Cl 2p | CuCl | Cl1 | 1 | NaCl | +3.51 ± 0.09 | +4.66 | yes |
| Cl 2p | AgCl | Cl1 | 1 | NaCl | +1.24 ± 0.16 | +2.60 | yes |
| Cu 2p | F3-3 | Cu1 | 1 | CuCl | +0.15 ± 0.06 | -0.14 | yes |
| Cu 2p | F3-3 | Cu2 | 1 | CuCl | -0.13 ± 0.05 | -0.48 | yes |
| Cu 2p | F3-3 | Cu3 | 1 | CuCl | -0.11 ± 0.05 | -0.54 | no |
| Cu 2p | F3-3 | Cu4 | 1 | CuCl | -0.12 ± 0.05 | -0.55 | yes |
| Ag 3d | F3-3 | Ag1 | 1 | AgCl | +1.35 ± 0.18 | +1.04 | yes |
| Ag 3d | F3-3 | Ag2 | 1 | AgCl | +1.25 ± 0.19 | +0.86 | yes |

The spacing of two elements' lines needs no valence top, and no correction for images while both holes stay compact, so its change from a competing phase is the surer mark. Its error bar is how much the same change, taken from the depths alone, differs in LAK.

| Lines | Phase | Competing phase | Difference of the mean sums (eV) | The same in the competing phase (eV) | Change (eV) |
| --- | --- | --- | --- | --- | --- |
| Cl 2p − Li 1s | F3-3 | LiCl | -94.747 | -94.518 | -0.23 ± 0.04 |
| Cl 2p − Na 1s | F3-3 | NaCl | 96.101 | 96.071 | +0.03 ± 0.07 |
| Cu 2p − Cl 2p | F3-3 | CuCl | -182.251 | -182.965 | +0.71 ± 0.03 |
| Ag 3d − Cl 2p | F3-3 | AgCl | -338.492 | -338.290 | -0.20 ± 0.14 |

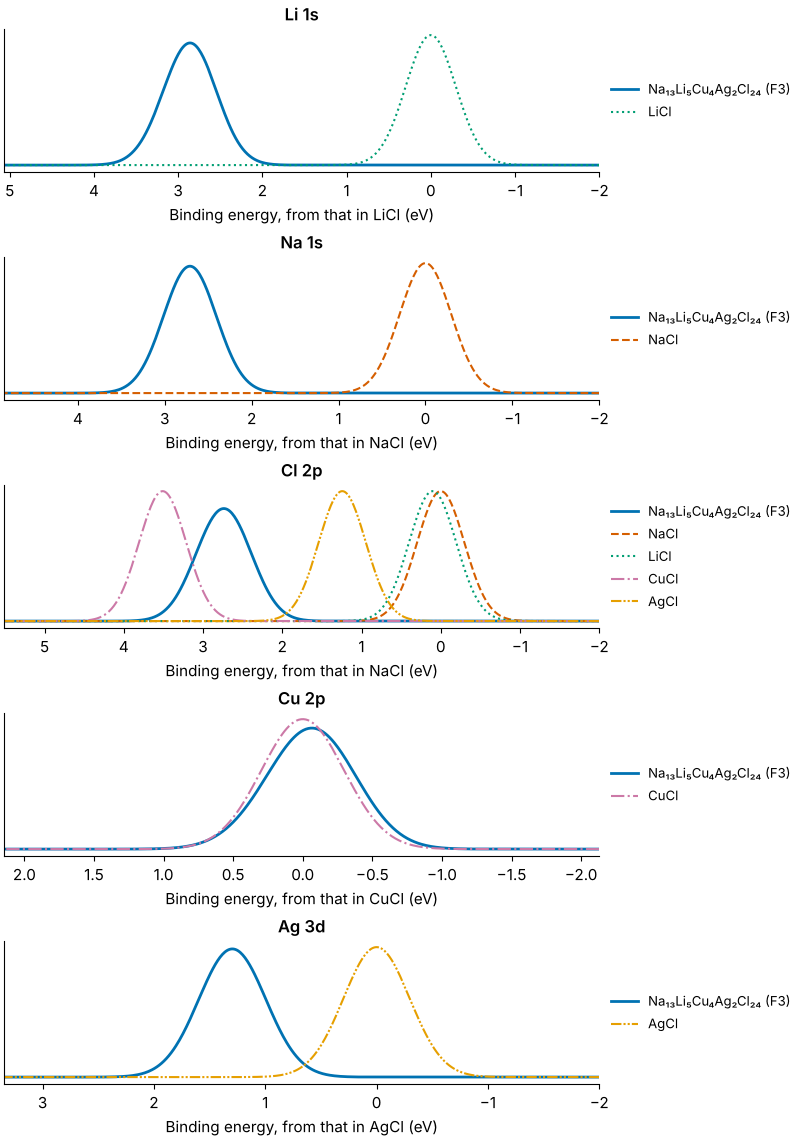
The core-level photoemission lines of Na13Li5Cu4Ag2Cl24 (F3) and of its competing phases, with a core hole, in r²SCAN. Each crystal's energies are counted from its own valence top, or Fermi level if it has no gap, so unless both are metals, an offset between two crystals' lines includes the difference between those zeros. Each panel's zero is the mean line of the phase that its axis names. Lines are drawn 0.7 eV wide, without spin–orbit partners or satellites.

### Wall times

Each is the whole time from the start to the converged result. Like runs can differ several times over from one machine to another.

```
VASP, r²SCAN, core levels, Na13Li5Cu4Ag2Cl24 (F3-3), 48 atoms, 500 eV, 3×3×3 k-points: 5.5 min on 60 virtual CPU cores (Intel(R) Xeon(R) Processor)
VASP, LAK, core levels, Na13Li5Cu4Ag2Cl24 (F3-3), 48 atoms, 500 eV, 3×3×3 k-points: 6.2 min on 60 virtual CPU cores (AMD EPYC)
VASP, r²SCAN, permittivity, Na13Li5Cu4Ag2Cl24 (F3-3), 48 atoms, 450 eV, 3×3×3 k-points: 9.3 min on 60 virtual CPU cores (Intel(R) Xeon(R) Processor)
VASP, r²SCAN, ground state, a hole in Li1's 1s and its K edge, Na13Li5Cu4Ag2Cl24 (F3-3), 48 atoms, 450 eV, 2×2×2 k-points, then 720 bands on 3×3×3: 5.2 min on 60 virtual CPU cores (Intel(R) Xeon(R) Processor)
VASP, r²SCAN, ground state, a hole in Li2's 1s and its K edge, Na13Li5Cu4Ag2Cl24 (F3-3), 48 atoms, 450 eV, 2×2×2 k-points, then 720 bands on 3×3×3: 14.2 min on 60 virtual CPU cores (Intel(R) Xeon(R) Processor)
VASP, r²SCAN, ground state, a hole in Li3's 1s and its K edge, Na13Li5Cu4Ag2Cl24 (F3-3), 48 atoms, 450 eV, 2×2×2 k-points, then 720 bands on 3×3×3: 6.9 min on 60 virtual CPU cores (Intel(R) Xeon(R) Processor)
VASP, r²SCAN, ground state, a hole in Li4's 1s and its K edge, Na13Li5Cu4Ag2Cl24 (F3-3), 48 atoms, 450 eV, 2×2×2 k-points, then 720 bands on 3×3×3: 9.9 min on 60 virtual CPU cores (AMD EPYC)
VASP, r²SCAN, ground state, a hole in Na1's 1s and its K edge, Na13Li5Cu4Ag2Cl24 (F3-3), 48 atoms, 450 eV, 2×2×2 k-points, then 720 bands on 3×3×3: 7.2 min on 60 virtual CPU cores (Intel(R) Xeon(R) Processor)
VASP, r²SCAN, ground state, a hole in Na2's 1s and its K edge, Na13Li5Cu4Ag2Cl24 (F3-3), 48 atoms, 450 eV, 2×2×2 k-points, then 720 bands on 3×3×3: 8.4 min on 60 virtual CPU cores (Intel(R) Xeon(R) Processor)
VASP, r²SCAN, ground state, a hole in Na6's 1s and its K edge, Na13Li5Cu4Ag2Cl24 (F3-3), 48 atoms, 450 eV, 2×2×2 k-points, then 720 bands on 3×3×3: 8.4 min on 60 virtual CPU cores (Intel(R) Xeon(R) Processor)
VASP, r²SCAN, ground state, a hole in Na7's 1s and its K edge, Na13Li5Cu4Ag2Cl24 (F3-3), 48 atoms, 450 eV, 2×2×2 k-points, then 720 bands on 3×3×3: 10.0 min on 60 virtual CPU cores (Intel(R) Xeon(R) Processor)
VASP, r²SCAN, ground state, a hole in Na9's 1s and its K edge, Na13Li5Cu4Ag2Cl24 (F3-3), 48 atoms, 450 eV, 2×2×2 k-points, then 720 bands on 3×3×3: 5.5 min on 60 virtual CPU cores (Intel(R) Xeon(R) Processor)
VASP, r²SCAN, ground state, a hole in Na10's 1s and its K edge, Na13Li5Cu4Ag2Cl24 (F3-3), 48 atoms, 450 eV, 2×2×2 k-points, then 720 bands on 3×3×3: 6.2 min on 60 virtual CPU cores (Intel(R) Xeon(R) Processor)
VASP, r²SCAN, ground state, a hole in Na11's 1s and its K edge, Na13Li5Cu4Ag2Cl24 (F3-3), 48 atoms, 450 eV, 2×2×2 k-points, then 720 bands on 3×3×3: 5.3 min on 60 virtual CPU cores (Intel(R) Xeon(R) Processor)
VASP, r²SCAN, ground state, a hole in Na12's 1s and its K edge, Na13Li5Cu4Ag2Cl24 (F3-3), 48 atoms, 450 eV, 2×2×2 k-points, then 720 bands on 3×3×3: 9.1 min on 60 virtual CPU cores (AMD EPYC)
VASP, r²SCAN, ground state and a hole in Cl5's 2p, Na13Li5Cu4Ag2Cl24 (F3-3), 48 atoms, 450 eV, 2×2×2 k-points: 5.9 min on 16 virtual CPU cores (AMD EPYC)
VASP, r²SCAN, ground state and a hole in Cl7's 2p, Na13Li5Cu4Ag2Cl24 (F3-3), 48 atoms, 450 eV, 2×2×2 k-points: 5.8 min on 16 virtual CPU cores (AMD EPYC)
VASP, r²SCAN, ground state and a hole in Cl8's 2p, Na13Li5Cu4Ag2Cl24 (F3-3), 48 atoms, 450 eV, 2×2×2 k-points: 5.9 min on 16 virtual CPU cores (Intel(R) Xeon(R) Processor @ 2.80GHz)
VASP, r²SCAN, ground state and a hole in Cl13's 2p, Na13Li5Cu4Ag2Cl24 (F3-3), 48 atoms, 450 eV, 2×2×2 k-points: 5.8 min on 16 virtual CPU cores (AMD EPYC)
VASP, r²SCAN, ground state and a hole in Cl15's 2p, Na13Li5Cu4Ag2Cl24 (F3-3), 48 atoms, 450 eV, 2×2×2 k-points: 6.3 min on 16 virtual CPU cores (Intel(R) Xeon(R) Processor @ 2.80GHz)
VASP, r²SCAN, ground state and a hole in Cl20's 2p, Na13Li5Cu4Ag2Cl24 (F3-3), 48 atoms, 450 eV, 2×2×2 k-points: 5.5 min on 16 virtual CPU cores (AMD EPYC)
VASP, r²SCAN, ground state and a hole in Cl22's 2p, Na13Li5Cu4Ag2Cl24 (F3-3), 48 atoms, 450 eV, 2×2×2 k-points: 5.4 min on 16 virtual CPU cores (AMD EPYC)
VASP, r²SCAN, ground state and a hole in Cl24's 2p, Na13Li5Cu4Ag2Cl24 (F3-3), 48 atoms, 450 eV, 2×2×2 k-points: 5.0 min on 16 virtual CPU cores (AMD EPYC)
VASP, r²SCAN, ground state and a hole in Cu1's 2p, Na13Li5Cu4Ag2Cl24 (F3-3), 48 atoms, 450 eV, 2×2×2 k-points: 6.0 min on 16 virtual CPU cores (AMD EPYC)
VASP, r²SCAN, ground state and a hole in Cu2's 2p, Na13Li5Cu4Ag2Cl24 (F3-3), 48 atoms, 450 eV, 2×2×2 k-points: 6.4 min on 16 virtual CPU cores (AMD EPYC)
VASP, r²SCAN, ground state and a hole in Cu4's 2p, Na13Li5Cu4Ag2Cl24 (F3-3), 48 atoms, 450 eV, 2×2×2 k-points: 6.4 min on 16 virtual CPU cores (AMD EPYC)
VASP, r²SCAN, ground state and a hole in Ag1's 3d, Na13Li5Cu4Ag2Cl24 (F3-3), 48 atoms, 450 eV, 2×2×2 k-points: 11.9 min on 16 virtual CPU cores (AMD EPYC)
VASP, r²SCAN, ground state and a hole in Ag2's 3d, Na13Li5Cu4Ag2Cl24 (F3-3), 48 atoms, 450 eV, 2×2×2 k-points: 5.6 min on 16 virtual CPU cores (AMD EPYC)
VASP, r²SCAN, core levels, NaCl, 2 atoms, 500 eV, 7×7×7 k-points: 0.23 min on 16 virtual CPU cores (AMD EPYC)
VASP, LAK, core levels, NaCl, 2 atoms, 500 eV, 7×7×7 k-points: 0.38 min on 16 virtual CPU cores (AMD EPYC)
VASP, r²SCAN, permittivity, NaCl, 2 atoms, 450 eV, 7×7×7 k-points: 0.18 min on 16 virtual CPU cores (AMD EPYC)
VASP, r²SCAN, ground state, a hole in Na1's 1s and its K edge, NaCl, 26 atoms, 450 eV, 3×3×3 k-points, then 384 bands on 4×4×4: 5.5 min on 16 virtual CPU cores (AMD EPYC)
VASP, r²SCAN, ground state and a hole in Cl1's 2p, NaCl, 26 atoms, 450 eV, 3×3×3 k-points: 2.0 min on 16 virtual CPU cores (AMD EPYC)
VASP, r²SCAN, core levels, LiCl, 2 atoms, 500 eV, 8×8×8 k-points: 0.23 min on 16 virtual CPU cores (AMD EPYC)
VASP, LAK, core levels, LiCl, 2 atoms, 500 eV, 8×8×8 k-points: 0.67 min on 16 virtual CPU cores (AMD EPYC)
VASP, r²SCAN, permittivity, LiCl, 2 atoms, 450 eV, 7×7×7 k-points: 0.18 min on 16 virtual CPU cores (Intel(R) Xeon(R) Processor @ 2.80GHz)
VASP, r²SCAN, ground state, a hole in Li1's 1s and its K edge, LiCl, 32 atoms, 450 eV, 3×3×3 k-points, then 368 bands on 4×4×4: 2.6 min on 16 virtual CPU cores (AMD EPYC)
VASP, r²SCAN, ground state and a hole in Cl1's 2p, LiCl, 32 atoms, 450 eV, 3×3×3 k-points: 1.4 min on 16 virtual CPU cores (AMD EPYC)
VASP, r²SCAN, core levels, CuCl, 2 atoms, 500 eV, 8×8×8 k-points: 0.28 min on 16 virtual CPU cores (Intel(R) Xeon(R) Processor @ 2.80GHz)
VASP, LAK, core levels, CuCl, 2 atoms, 500 eV, 8×8×8 k-points: 0.25 min on 16 virtual CPU cores (AMD EPYC)
VASP, r²SCAN, permittivity, CuCl, 2 atoms, 450 eV, 11×11×11 k-points: 0.28 min on 16 virtual CPU cores (Intel(R) Xeon(R) Processor)
VASP, r²SCAN, ground state and a hole in Cl1's 2p, CuCl, 26 atoms, 450 eV, 3×3×3 k-points: 3.1 min on 16 virtual CPU cores (AMD EPYC)
VASP, r²SCAN, ground state and a hole in Cu1's 2p, CuCl, 26 atoms, 450 eV, 3×3×3 k-points: 2.9 min on 16 virtual CPU cores (Intel(R) Xeon(R) Processor)
VASP, r²SCAN, core levels, AgCl, 2 atoms, 500 eV, 7×7×7 k-points: 0.28 min on 16 virtual CPU cores (AMD EPYC)
VASP, LAK, core levels, AgCl, 2 atoms, 500 eV, 7×7×7 k-points: 0.38 min on 16 virtual CPU cores (AMD EPYC)
VASP, r²SCAN, permittivity, AgCl, 2 atoms, 450 eV, 9×9×9 k-points: 0.23 min on 16 virtual CPU cores (AMD EPYC)
VASP, r²SCAN, ground state and a hole in Cl1's 2p, AgCl, 26 atoms, 450 eV, 3×3×3 k-points: 2.8 min on 16 virtual CPU cores (Intel(R) Xeon(R) Processor)
VASP, r²SCAN, ground state and a hole in Ag1's 3d, AgCl, 26 atoms, 450 eV, 3×3×3 k-points: 2.9 min on 16 virtual CPU cores (Intel(R) Xeon(R) Processor)
```

## Valence photoemission of Na13Li5Cu4Ag2Cl24, polymorph F3

An X-ray ejects a valence electron from close to a nucleus, where its orbital is much as in the free atom. So the spectrum is the density of filled states, with each element's s, p, d and f parts weighted by that atomic shell's cross-section: I(E) = Σ (σ/s) × D(E), with s the share that is explained below. The weights fall at different rates as the photons harden, so two photon energies tell the orbitals apart.

The states are from r²SCAN, at a cutoff of 500 eV, on the structure that r²SCAN+rVV10 relaxed, and are repeated in LAK, a meta-GGA of another design, for an error bar. Their energies are Kohn–Sham levels, which put localised bands at too small a binding energy. Spin–orbit splitting, satellites, lifetimes and the angle of emission are left out. Spectra are broadened to 0.6 eV at half height.

A cross-section is for a whole electron, while D(E) counts only the part of each state that lies inside the atoms' spheres. So each cross-section is divided by the share of the free atom's orbital that lies inside the same sphere. That is rough where the share is small, as for a cation's empty outer shells.

Nothing bound by more than 34 eV is shown.

Ordering of polymorph F3: F3-3, P1, 48 atoms, standing for orderings with 95% of the polymorph's weight at 300 K.

For reference, NaCl, LiCl, CuCl and AgCl are relaxed in the same way and put through the same calculation. They made up the lowest mixture of competing phases at 0 K in the learned potential of the structure search. DFT may favour another mixture, so a sample that split could hold other phases, with other spectra.

The cross-sections are calculated for free atoms in their ground configurations, in the Hartree–Fock–Slater model, without relativity. For each electron of a shell l they are σ = (4π²αω/3)[l R(l − 1)² + (l + 1) R(l + 1)²]/(2l + 1), with R the radial dipole integral to the continuum. Each orbital is given the cross-section of the element's outermost shell of that kind. Where the filled s or p shell beneath is in the valence too, states within 6 eV of that deep band's peak are given the deep shell's cross-section instead. A d or f part with no such shell in the valence is mostly the neighbours' tails, and gets no weight.

| Shell | Level in the free atom (eV) | Barns per electron at 1.5 keV | Barns per electron at 6 keV | Radius set for the sphere (Å) | Share inside it |
| --- | --- | --- | --- | --- | --- |
| Li 2s | -5.5 | 10.7 | 0.123 | 1.28 | 0.203 |
| Li 2p | -3.5 | 0.0302 | 0.0000921 | 1.28 | 0.132 |
| Na 3s | -5.1 | 85.5 | 2.13 | 1.45 | 0.228 |
| Na 3p | -3.0 | 5.25 | 0.0344 | 1.45 | 0.0663 |
| Na 2p | -36.3 | 423 | 2.74 | 1.45 | 0.999 |
| Cl 3s | -24.7 | 1230 | 44.4 | 1.1 | 0.851 |
| Cl 3p | -12.3 | 378 | 3.89 | 1.1 | 0.719 |
| Cu 4s | -6.9 | 288 | 15.4 | 1.32 | 0.382 |
| Cu 4p | -3.4 | 62.2 | 1.28 | 1.32 | 0.0978 |
| Cu 3d | -10.2 | 784 | 3.57 | 1.32 | 0.975 |
| Ag 5s | -6.4 | 271 | 18.3 | 1.45 | 0.375 |
| Ag 4d | -12.7 | 2100 | 24.3 | 1.45 | 0.969 |
| Ag 5p | -3.3 | 85 | 3.48 | 1.45 | 0.101 |

### Na13Li5Cu4Ag2Cl24, polymorph F3, ordering F3-3

In r²SCAN, on a 3×3×3 mesh, the highest filled level is at 2.7916 eV. The settings and the last cycles are below, and then, as a sample of VASP's projections, those of the highest filled band at the first k-point. The atoms are 5 Li, 13 Na, 24 Cl, 4 Cu, 2 Ag, in that order.

```
ENCUT = 500
ISMEAR = 0
SIGMA = 0.03
METAGGA = R2SCAN
LORBIT = 1
RWIGS = 1.28 1.45 1.1 1.32 1.45

       N       E                     dE             d eps       ncg     rms          rms(c)
DAV:  10    -0.374758531997E+03    0.48687E-04   -0.64493E-05  5610   0.597E-02    0.224E-02
DAV:  11    -0.374758505782E+03    0.26214E-04   -0.14947E-04  6240   0.494E-02
   1 F= -.37475851E+03 E0= -.37475851E+03  d E =-.104196E-13

band   178 # energy    2.75990863 # occ.  2.00000000
ion      s     py     pz     px    dxy    dyz    dz2    dxz  x2-y2  fy3x2   fxyz   fyz2    fz3   fxz2   fzx2    fx3    tot
    1  0.000  0.000  0.000  0.000  0.000  0.000  0.000  0.000  0.000  0.000  0.000  0.000  0.000  0.000  0.000  0.000  0.000
    2  0.000  0.000  0.000  0.000  0.000  0.000  0.000  0.000  0.000  0.000  0.000  0.000  0.000  0.000  0.000  0.000  0.000
    3  0.000  0.000  0.000  0.000  0.000  0.000  0.000  0.000  0.000  0.000  0.000  0.000  0.000  0.000  0.000  0.000  0.000
    4  0.000  0.000  0.000  0.000  0.000  0.000  0.000  0.000  0.000  0.000  0.000  0.000  0.000  0.000  0.000  0.000  0.000
    5  0.000  0.000  0.000  0.000  0.000  0.000  0.000  0.000  0.000  0.000  0.000  0.000  0.000  0.000  0.000  0.000  0.000
    6  0.000  0.000  0.000  0.000  0.000  0.000  0.000  0.000  0.000  0.000  0.000  0.000  0.000  0.000  0.000  0.000  0.000
    7  0.000  0.000  0.000  0.000  0.000  0.000  0.000  0.000  0.000  0.000  0.000  0.000  0.000  0.000  0.000  0.000  0.000
    8  0.000  0.000  0.000  0.000  0.000  0.000  0.000  0.000  0.000  0.000  0.000  0.000  0.000  0.000  0.000  0.000  0.000
    9  0.000  0.000  0.000  0.000  0.000  0.000  0.000  0.000  0.000  0.000  0.000  0.000  0.000  0.000  0.000  0.000  0.000
   10  0.000  0.000  0.000  0.000  0.000  0.000  0.000  0.000  0.000  0.000  0.000  0.000  0.000  0.000  0.000  0.000  0.000
   11  0.000  0.000  0.000  0.000  0.000  0.000  0.000  0.000  0.000  0.000  0.000  0.000  0.000  0.000  0.000  0.000  0.000
   12  0.000  0.000  0.000  0.000  0.000  0.000  0.000  0.000  0.000  0.000  0.000  0.000  0.000  0.000  0.000  0.000  0.000
   13  0.000  0.000  0.000  0.000  0.000  0.000  0.000  0.000  0.000  0.000  0.000  0.000  0.000  0.000  0.000  0.000  0.000
   14  0.000  0.000  0.000  0.000  0.000  0.000  0.000  0.000  0.000  0.000  0.000  0.000  0.000  0.000  0.000  0.000  0.000
   15  0.000  0.000  0.000  0.000  0.000  0.000  0.000  0.000  0.000  0.000  0.000  0.000  0.000  0.000  0.000  0.000  0.000
   16  0.000  0.000  0.000  0.000  0.000  0.000  0.000  0.000  0.000  0.000  0.000  0.000  0.000  0.000  0.000  0.000  0.000
   17  0.000  0.000  0.000  0.000  0.000  0.000  0.000  0.000  0.000  0.000  0.000  0.000  0.000  0.000  0.000  0.000  0.000
   18  0.000  0.000  0.000  0.000  0.000  0.000  0.000  0.000  0.000  0.000  0.000  0.000  0.000  0.000  0.000  0.000  0.000
   19  0.000  0.007  0.001  0.007  0.000  0.000  0.000  0.000  0.000  0.000  0.000  0.000  0.000  0.000  0.000  0.000  0.017
   20  0.000  0.000  0.000  0.000  0.000  0.000  0.000  0.000  0.000  0.000  0.000  0.000  0.000  0.000  0.000  0.000  0.000
   21  0.000  0.005  0.000  0.001  0.000  0.000  0.000  0.000  0.000  0.000  0.000  0.000  0.000  0.000  0.000  0.000  0.007
   22  0.000  0.001  0.001  0.001  0.000  0.000  0.000  0.000  0.000  0.000  0.000  0.000  0.000  0.000  0.000  0.000  0.003
   23  0.000  0.000  0.000  0.000  0.000  0.000  0.000  0.000  0.000  0.000  0.000  0.000  0.000  0.000  0.000  0.000  0.000
   24  0.000  0.000  0.000  0.000  0.000  0.000  0.000  0.000  0.000  0.000  0.000  0.000  0.000  0.000  0.000  0.000  0.000
   25  0.000  0.000  0.000  0.000  0.000  0.000  0.000  0.000  0.000  0.000  0.000  0.000  0.000  0.000  0.000  0.000  0.000
   26  0.000  0.000  0.000  0.000  0.000  0.000  0.000  0.000  0.000  0.000  0.000  0.000  0.000  0.000  0.000  0.000  0.000
   27  0.000  0.000  0.000  0.000  0.000  0.000  0.000  0.000  0.000  0.000  0.000  0.000  0.000  0.000  0.000  0.000  0.001
   28  0.000  0.000  0.000  0.000  0.000  0.000  0.000  0.000  0.000  0.000  0.000  0.000  0.000  0.000  0.000  0.000  0.000
   29  0.000  0.009  0.002  0.001  0.000  0.000  0.000  0.000  0.000  0.000  0.000  0.000  0.000  0.000  0.000  0.000  0.015
   30  0.000  0.012  0.018  0.015  0.000  0.000  0.000  0.000  0.000  0.000  0.000  0.000  0.000  0.000  0.000  0.000  0.045
   31  0.000  0.000  0.000  0.001  0.000  0.000  0.000  0.000  0.000  0.000  0.000  0.000  0.000  0.000  0.000  0.000  0.001
   32  0.000  0.000  0.000  0.000  0.000  0.000  0.000  0.000  0.000  0.000  0.000  0.000  0.000  0.000  0.000  0.000  0.000
   33  0.000  0.001  0.012  0.002  0.000  0.000  0.001  0.001  0.000  0.000  0.000  0.000  0.000  0.000  0.000  0.000  0.016
   34  0.000  0.000  0.000  0.000  0.000  0.000  0.000  0.000  0.000  0.000  0.000  0.000  0.000  0.000  0.000  0.000  0.000
   35  0.000  0.000  0.000  0.000  0.000  0.000  0.000  0.000  0.000  0.000  0.000  0.000  0.000  0.000  0.000  0.000  0.000
   36  0.000  0.000  0.000  0.000  0.000  0.000  0.000  0.000  0.000  0.000  0.000  0.000  0.000  0.000  0.000  0.000  0.000
   37  0.000  0.000  0.000  0.000  0.000  0.000  0.000  0.000  0.000  0.000  0.000  0.000  0.000  0.000  0.000  0.000  0.001
   38  0.000  0.000  0.001  0.000  0.000  0.000  0.000  0.000  0.000  0.000  0.000  0.000  0.000  0.000  0.000  0.000  0.002
   39  0.000  0.003  0.006  0.006  0.000  0.000  0.000  0.000  0.000  0.000  0.000  0.000  0.000  0.000  0.000  0.000  0.016
   40  0.000  0.000  0.000  0.000  0.000  0.000  0.000  0.000  0.000  0.000  0.000  0.000  0.000  0.000  0.000  0.000  0.001
   41  0.000  0.000  0.005  0.001  0.000  0.000  0.000  0.000  0.000  0.000  0.000  0.000  0.000  0.000  0.000  0.000  0.006
   42  0.000  0.000  0.000  0.000  0.000  0.000  0.000  0.000  0.000  0.000  0.000  0.000  0.000  0.000  0.000  0.000  0.000
   43  0.000  0.000  0.000  0.000  0.000  0.000  0.001  0.000  0.000  0.000  0.000  0.000  0.000  0.000  0.000  0.000  0.003
   44  0.000  0.000  0.000  0.000  0.001  0.000  0.000  0.004  0.000  0.000  0.000  0.000  0.000  0.000  0.000  0.000  0.006
   45  0.003  0.001  0.004  0.001  0.267  0.037  0.018  0.000  0.024  0.000  0.000  0.000  0.000  0.000  0.000  0.000  0.355
   46  0.005  0.003  0.001  0.001  0.006  0.062  0.022  0.294  0.001  0.000  0.000  0.000  0.000  0.000  0.000  0.000  0.396
   47  0.000  0.000  0.000  0.000  0.000  0.000  0.000  0.000  0.000  0.000  0.000  0.000  0.000  0.000  0.000  0.000  0.001
   48  0.000  0.000  0.000  0.000  0.000  0.000  0.000  0.000  0.000  0.000  0.000  0.000  0.000  0.000  0.000  0.000  0.000
tot    0.012  0.045  0.053  0.038  0.276  0.101  0.043  0.300  0.026  0.000  0.000  0.000  0.000  0.000  0.000  0.000  0.895
```

In LAK, on a 3×3×3 mesh, the highest filled level is at 2.9546 eV. The settings and the last cycles are below, and then, as a sample of VASP's projections, those of the highest filled band at the first k-point. The atoms are 5 Li, 13 Na, 24 Cl, 4 Cu, 2 Ag, in that order.

```
ENCUT = 500
ISMEAR = 0
SIGMA = 0.03
METAGGA = LAK
LORBIT = 1
RWIGS = 1.28 1.45 1.1 1.32 1.45

       N       E                     dE             d eps       ncg     rms          rms(c)
DAV:   9     0.400496209972E+01    0.18600E-03   -0.17376E-04  6960   0.903E-02    0.740E-02
DAV:  10     0.400496132458E+01   -0.77514E-06   -0.72566E-05  4845   0.452E-02
   1 F= 0.40049613E+01 E0= 0.40049613E+01  d E =-.270431E-63

band   178 # energy    2.92496458 # occ.  2.00000000
ion      s     py     pz     px    dxy    dyz    dz2    dxz  x2-y2  fy3x2   fxyz   fyz2    fz3   fxz2   fzx2    fx3    tot
    1  0.000  0.000  0.000  0.000  0.000  0.000  0.000  0.000  0.000  0.000  0.000  0.000  0.000  0.000  0.000  0.000  0.000
    2  0.000  0.000  0.000  0.000  0.000  0.000  0.000  0.000  0.000  0.000  0.000  0.000  0.000  0.000  0.000  0.000  0.000
    3  0.000  0.000  0.000  0.000  0.000  0.000  0.000  0.000  0.000  0.000  0.000  0.000  0.000  0.000  0.000  0.000  0.000
    4  0.000  0.000  0.000  0.000  0.000  0.000  0.000  0.000  0.000  0.000  0.000  0.000  0.000  0.000  0.000  0.000  0.000
    5  0.000  0.000  0.000  0.000  0.000  0.000  0.000  0.000  0.000  0.000  0.000  0.000  0.000  0.000  0.000  0.000  0.000
    6  0.000  0.000  0.000  0.000  0.000  0.000  0.000  0.000  0.000  0.000  0.000  0.000  0.000  0.000  0.000  0.000  0.000
    7  0.000  0.000  0.000  0.000  0.000  0.000  0.000  0.000  0.000  0.000  0.000  0.000  0.000  0.000  0.000  0.000  0.000
    8  0.000  0.000  0.000  0.000  0.000  0.000  0.000  0.000  0.000  0.000  0.000  0.000  0.000  0.000  0.000  0.000  0.000
    9  0.000  0.000  0.000  0.000  0.000  0.000  0.000  0.000  0.000  0.000  0.000  0.000  0.000  0.000  0.000  0.000  0.000
   10  0.000  0.000  0.000  0.000  0.000  0.000  0.000  0.000  0.000  0.000  0.000  0.000  0.000  0.000  0.000  0.000  0.000
   11  0.000  0.000  0.000  0.000  0.000  0.000  0.000  0.000  0.000  0.000  0.000  0.000  0.000  0.000  0.000  0.000  0.000
   12  0.000  0.000  0.000  0.000  0.000  0.000  0.000  0.000  0.000  0.000  0.000  0.000  0.000  0.000  0.000  0.000  0.000
   13  0.000  0.000  0.000  0.000  0.000  0.000  0.000  0.000  0.000  0.000  0.000  0.000  0.000  0.000  0.000  0.000  0.000
   14  0.000  0.000  0.000  0.000  0.000  0.000  0.000  0.000  0.000  0.000  0.000  0.000  0.000  0.000  0.000  0.000  0.000
   15  0.000  0.000  0.000  0.000  0.000  0.000  0.000  0.000  0.000  0.000  0.000  0.000  0.000  0.000  0.000  0.000  0.000
   16  0.000  0.000  0.000  0.000  0.000  0.000  0.000  0.000  0.000  0.000  0.000  0.000  0.000  0.000  0.000  0.000  0.000
   17  0.000  0.000  0.000  0.000  0.000  0.000  0.000  0.000  0.000  0.000  0.000  0.000  0.000  0.000  0.000  0.000  0.000
   18  0.000  0.000  0.000  0.000  0.000  0.000  0.000  0.000  0.000  0.000  0.000  0.000  0.000  0.000  0.000  0.000  0.000
   19  0.000  0.006  0.001  0.006  0.000  0.000  0.000  0.000  0.000  0.000  0.000  0.000  0.000  0.000  0.000  0.000  0.015
   20  0.000  0.000  0.000  0.000  0.000  0.000  0.000  0.000  0.000  0.000  0.000  0.000  0.000  0.000  0.000  0.000  0.000
   21  0.000  0.005  0.000  0.001  0.000  0.000  0.000  0.000  0.000  0.000  0.000  0.000  0.000  0.000  0.000  0.000  0.007
   22  0.000  0.001  0.001  0.001  0.000  0.000  0.000  0.000  0.000  0.000  0.000  0.000  0.000  0.000  0.000  0.000  0.003
   23  0.000  0.000  0.000  0.000  0.000  0.000  0.000  0.000  0.000  0.000  0.000  0.000  0.000  0.000  0.000  0.000  0.000
   24  0.000  0.000  0.000  0.000  0.000  0.000  0.000  0.000  0.000  0.000  0.000  0.000  0.000  0.000  0.000  0.000  0.000
   25  0.000  0.000  0.000  0.000  0.000  0.000  0.000  0.000  0.000  0.000  0.000  0.000  0.000  0.000  0.000  0.000  0.000
   26  0.000  0.000  0.000  0.000  0.000  0.000  0.000  0.000  0.000  0.000  0.000  0.000  0.000  0.000  0.000  0.000  0.000
   27  0.000  0.000  0.000  0.000  0.000  0.000  0.000  0.000  0.000  0.000  0.000  0.000  0.000  0.000  0.000  0.000  0.001
   28  0.000  0.000  0.000  0.000  0.000  0.000  0.000  0.000  0.000  0.000  0.000  0.000  0.000  0.000  0.000  0.000  0.000
   29  0.000  0.008  0.002  0.001  0.000  0.000  0.000  0.000  0.000  0.000  0.000  0.000  0.000  0.000  0.000  0.000  0.013
   30  0.000  0.011  0.017  0.013  0.000  0.000  0.000  0.000  0.000  0.000  0.000  0.000  0.000  0.000  0.000  0.000  0.041
   31  0.000  0.000  0.000  0.001  0.000  0.000  0.000  0.000  0.000  0.000  0.000  0.000  0.000  0.000  0.000  0.000  0.001
   32  0.000  0.000  0.000  0.000  0.000  0.000  0.000  0.000  0.000  0.000  0.000  0.000  0.000  0.000  0.000  0.000  0.000
   33  0.000  0.001  0.010  0.002  0.000  0.000  0.001  0.001  0.000  0.000  0.000  0.000  0.000  0.000  0.000  0.000  0.015
   34  0.000  0.000  0.000  0.000  0.000  0.000  0.000  0.000  0.000  0.000  0.000  0.000  0.000  0.000  0.000  0.000  0.000
   35  0.000  0.000  0.000  0.000  0.000  0.000  0.000  0.000  0.000  0.000  0.000  0.000  0.000  0.000  0.000  0.000  0.000
   36  0.000  0.000  0.000  0.000  0.000  0.000  0.000  0.000  0.000  0.000  0.000  0.000  0.000  0.000  0.000  0.000  0.000
   37  0.000  0.000  0.000  0.000  0.000  0.000  0.000  0.000  0.000  0.000  0.000  0.000  0.000  0.000  0.000  0.000  0.001
   38  0.000  0.000  0.001  0.000  0.000  0.000  0.000  0.000  0.000  0.000  0.000  0.000  0.000  0.000  0.000  0.000  0.002
   39  0.000  0.003  0.005  0.005  0.000  0.000  0.000  0.000  0.000  0.000  0.000  0.000  0.000  0.000  0.000  0.000  0.015
   40  0.000  0.000  0.000  0.000  0.000  0.000  0.000  0.000  0.000  0.000  0.000  0.000  0.000  0.000  0.000  0.000  0.000
   41  0.000  0.000  0.005  0.001  0.000  0.000  0.000  0.000  0.000  0.000  0.000  0.000  0.000  0.000  0.000  0.000  0.006
   42  0.000  0.000  0.000  0.000  0.000  0.000  0.000  0.000  0.000  0.000  0.000  0.000  0.000  0.000  0.000  0.000  0.000
   43  0.000  0.000  0.000  0.000  0.000  0.000  0.001  0.000  0.000  0.000  0.000  0.000  0.000  0.000  0.000  0.000  0.003
   44  0.000  0.000  0.000  0.000  0.001  0.000  0.000  0.004  0.000  0.000  0.000  0.000  0.000  0.000  0.000  0.000  0.006
   45  0.003  0.001  0.003  0.001  0.272  0.037  0.018  0.000  0.025  0.000  0.000  0.000  0.000  0.000  0.000  0.000  0.361
   46  0.006  0.003  0.001  0.001  0.007  0.062  0.023  0.300  0.001  0.000  0.000  0.000  0.000  0.000  0.000  0.000  0.404
   47  0.000  0.000  0.000  0.000  0.000  0.000  0.000  0.000  0.000  0.000  0.000  0.000  0.000  0.000  0.000  0.000  0.001
   48  0.000  0.000  0.000  0.000  0.000  0.000  0.000  0.000  0.000  0.000  0.000  0.000  0.000  0.000  0.000  0.000  0.000
tot    0.013  0.041  0.049  0.035  0.281  0.102  0.043  0.306  0.027  0.000  0.000  0.000  0.000  0.000  0.000  0.000  0.898
```

The filled states of r²SCAN, per eV and atom, summed from VASP's projections with a Gaussian of standard deviation 0.15 eV, and the two spectra in barns per eV and atom, are below. Rows with next to no filled states are left out.

| Binding energy (eV) | Li s | Li p | Na s | Na p | Na d | Cl s | Cl p | Cu s | Cu p | Cu d | Ag s | Ag d | At 1.5 keV | At 6 keV |
| --- | --- | --- | --- | --- | --- | --- | --- | --- | --- | --- | --- | --- | --- | --- |
| -0.4 | 0.000 | 0.000 | 0.000 | 0.000 | 0.000 | 0.000 | 0.000 | 0.000 | 0.000 | 0.002 | 0.000 | 0.000 | 16.4 | 0.101 |
| -0.2 | 0.000 | 0.000 | 0.000 | 0.000 | 0.000 | 0.000 | 0.005 | 0.000 | 0.000 | 0.032 | 0.000 | 0.000 | 56.7 | 0.346 |
| 0.0 | 0.000 | 0.000 | 0.000 | 0.000 | 0.000 | 0.001 | 0.021 | 0.002 | 0.001 | 0.140 | 0.000 | 0.001 | 128 | 0.775 |
| 0.2 | 0.000 | 0.000 | 0.000 | 0.000 | 0.000 | 0.001 | 0.030 | 0.004 | 0.002 | 0.225 | 0.000 | 0.001 | 226 | 1.33 |
| 0.4 | 0.000 | 0.000 | 0.000 | 0.000 | 0.000 | 0.001 | 0.033 | 0.005 | 0.002 | 0.336 | 0.000 | 0.002 | 377 | 2.1 |
| 0.6 | 0.000 | 0.000 | 0.000 | 0.000 | 0.000 | 0.001 | 0.049 | 0.003 | 0.002 | 0.715 | 0.001 | 0.005 | 570 | 3.01 |
| 0.8 | 0.000 | 0.000 | 0.001 | 0.000 | 0.000 | 0.001 | 0.055 | 0.002 | 0.002 | 1.027 | 0.001 | 0.007 | 651 | 3.35 |
| 1.0 | 0.000 | 0.000 | 0.000 | 0.000 | 0.000 | 0.001 | 0.033 | 0.001 | 0.001 | 0.650 | 0.000 | 0.003 | 514 | 2.62 |
| 1.2 | 0.000 | 0.000 | 0.000 | 0.000 | 0.000 | 0.000 | 0.013 | 0.000 | 0.000 | 0.206 | 0.000 | 0.001 | 302 | 1.67 |
| 1.4 | 0.000 | 0.000 | 0.000 | 0.000 | 0.000 | 0.000 | 0.010 | 0.001 | 0.000 | 0.095 | 0.000 | 0.013 | 216 | 1.68 |
| 1.6 | 0.000 | 0.000 | 0.000 | 0.001 | 0.000 | 0.001 | 0.044 | 0.001 | 0.001 | 0.079 | 0.000 | 0.087 | 266 | 2.68 |
| 1.8 | 0.000 | 0.000 | 0.001 | 0.001 | 0.001 | 0.002 | 0.079 | 0.001 | 0.001 | 0.032 | 0.000 | 0.165 | 304 | 3.33 |
| 2.0 | 0.000 | 0.000 | 0.000 | 0.000 | 0.000 | 0.001 | 0.041 | 0.000 | 0.000 | 0.011 | 0.000 | 0.087 | 253 | 2.86 |
| 2.2 | 0.000 | 0.000 | 0.000 | 0.000 | 0.000 | 0.000 | 0.030 | 0.000 | 0.000 | 0.005 | 0.000 | 0.064 | 193 | 2.21 |
| 2.4 | 0.000 | 0.000 | 0.000 | 0.000 | 0.000 | 0.000 | 0.017 | 0.000 | 0.000 | 0.002 | 0.000 | 0.041 | 236 | 2.71 |
| 2.6 | 0.000 | 0.001 | 0.000 | 0.001 | 0.000 | 0.000 | 0.051 | 0.000 | 0.000 | 0.002 | 0.000 | 0.158 | 426 | 4.88 |
| 2.8 | 0.000 | 0.001 | 0.001 | 0.002 | 0.001 | 0.000 | 0.143 | 0.000 | 0.001 | 0.005 | 0.000 | 0.344 | 632 | 7.2 |
| 3.0 | 0.000 | 0.003 | 0.001 | 0.003 | 0.003 | 0.000 | 0.326 | 0.000 | 0.001 | 0.009 | 0.000 | 0.259 | 681 | 7.64 |
| 3.2 | 0.001 | 0.005 | 0.001 | 0.007 | 0.008 | 0.001 | 0.620 | 0.001 | 0.001 | 0.014 | 0.000 | 0.098 | 624 | 6.83 |
| 3.4 | 0.001 | 0.006 | 0.002 | 0.012 | 0.013 | 0.001 | 0.829 | 0.001 | 0.002 | 0.022 | 0.000 | 0.055 | 595 | 6.38 |
| 3.6 | 0.002 | 0.007 | 0.004 | 0.016 | 0.013 | 0.001 | 0.910 | 0.001 | 0.003 | 0.029 | 0.001 | 0.054 | 592 | 6.33 |
| 3.8 | 0.002 | 0.007 | 0.005 | 0.016 | 0.009 | 0.002 | 0.801 | 0.001 | 0.005 | 0.033 | 0.001 | 0.056 | 562 | 6.04 |
| 4.0 | 0.002 | 0.006 | 0.006 | 0.014 | 0.006 | 0.002 | 0.644 | 0.001 | 0.007 | 0.034 | 0.001 | 0.050 | 511 | 5.53 |
| 4.2 | 0.002 | 0.006 | 0.007 | 0.013 | 0.004 | 0.002 | 0.585 | 0.002 | 0.009 | 0.037 | 0.001 | 0.047 | 475 | 5.2 |
| 4.4 | 0.003 | 0.006 | 0.009 | 0.012 | 0.004 | 0.003 | 0.564 | 0.002 | 0.011 | 0.038 | 0.001 | 0.055 | 465 | 5.15 |
| 4.6 | 0.004 | 0.006 | 0.011 | 0.011 | 0.003 | 0.003 | 0.528 | 0.002 | 0.010 | 0.032 | 0.001 | 0.062 | 466 | 5.24 |
| 4.8 | 0.006 | 0.007 | 0.016 | 0.011 | 0.003 | 0.003 | 0.561 | 0.002 | 0.011 | 0.026 | 0.002 | 0.068 | 462 | 5.29 |
| 5.0 | 0.007 | 0.006 | 0.017 | 0.011 | 0.002 | 0.002 | 0.545 | 0.002 | 0.012 | 0.020 | 0.003 | 0.065 | 420 | 4.93 |
| 5.2 | 0.005 | 0.004 | 0.013 | 0.007 | 0.002 | 0.002 | 0.374 | 0.004 | 0.008 | 0.014 | 0.006 | 0.044 | 327 | 4.06 |
| 5.4 | 0.002 | 0.002 | 0.007 | 0.003 | 0.001 | 0.002 | 0.225 | 0.012 | 0.003 | 0.014 | 0.009 | 0.023 | 223 | 3.08 |
| 5.6 | 0.001 | 0.001 | 0.003 | 0.002 | 0.001 | 0.002 | 0.143 | 0.017 | 0.002 | 0.011 | 0.005 | 0.010 | 145 | 2.29 |
| 5.8 | 0.000 | 0.000 | 0.001 | 0.001 | 0.000 | 0.002 | 0.095 | 0.020 | 0.001 | 0.006 | 0.001 | 0.005 | 96.6 | 1.74 |
| 6.0 | 0.000 | 0.000 | 0.000 | 0.000 | 0.000 | 0.002 | 0.081 | 0.019 | 0.001 | 0.004 | 0.001 | 0.005 | 63.6 | 1.24 |
| 6.2 | 0.000 | 0.000 | 0.000 | 0.000 | 0.000 | 0.001 | 0.025 | 0.006 | 0.000 | 0.001 | 0.001 | 0.001 | 33.2 | 0.671 |
| 6.4 | 0.000 | 0.000 | 0.000 | 0.000 | 0.000 | 0.000 | 0.002 | 0.000 | 0.000 | 0.000 | 0.000 | 0.000 | 11.2 | 0.229 |
| 15.4 | 0.000 | 0.000 | 0.000 | 0.000 | 0.000 | 0.015 | 0.000 | 0.000 | 0.000 | 0.000 | 0.000 | 0.000 | 120 | 4.32 |
| 15.6 | 0.000 | 0.001 | 0.000 | 0.001 | 0.000 | 0.164 | 0.000 | 0.000 | 0.000 | 0.000 | 0.000 | 0.000 | 377 | 13.6 |
| 15.8 | 0.000 | 0.002 | 0.001 | 0.003 | 0.001 | 0.540 | 0.000 | 0.000 | 0.000 | 0.000 | 0.000 | 0.000 | 785 | 28.2 |
| 16.0 | 0.001 | 0.002 | 0.002 | 0.006 | 0.002 | 0.958 | 0.000 | 0.001 | 0.002 | 0.002 | 0.000 | 0.001 | 1130 | 40.8 |
| 16.2 | 0.001 | 0.002 | 0.002 | 0.005 | 0.002 | 0.947 | 0.000 | 0.002 | 0.004 | 0.003 | 0.001 | 0.001 | 1180 | 42.3 |
| 16.4 | 0.001 | 0.001 | 0.002 | 0.003 | 0.001 | 0.651 | 0.000 | 0.004 | 0.005 | 0.003 | 0.001 | 0.000 | 913 | 32.8 |
| 16.6 | 0.000 | 0.000 | 0.001 | 0.001 | 0.000 | 0.328 | 0.000 | 0.004 | 0.002 | 0.002 | 0.000 | 0.000 | 538 | 19.3 |
| 16.8 | 0.000 | 0.000 | 0.001 | 0.000 | 0.000 | 0.088 | 0.000 | 0.001 | 0.000 | 0.001 | 0.000 | 0.000 | 233 | 8.39 |
| 17.0 | 0.000 | 0.000 | 0.000 | 0.000 | 0.000 | 0.007 | 0.000 | 0.000 | 0.000 | 0.000 | 0.000 | 0.000 | 69.5 | 2.5 |
| 23.8 | 0.000 | 0.000 | 0.000 | 0.003 | 0.000 | 0.000 | 0.000 | 0.000 | 0.000 | 0.000 | 0.000 | 0.000 | 73.2 | 0.476 |
| 24.0 | 0.000 | 0.000 | 0.000 | 0.166 | 0.000 | 0.000 | 0.000 | 0.000 | 0.000 | 0.000 | 0.000 | 0.000 | 322 | 2.1 |
| 24.2 | 0.000 | 0.000 | 0.000 | 1.844 | 0.000 | 0.001 | 0.000 | 0.000 | 0.000 | 0.000 | 0.000 | 0.000 | 783 | 5.09 |
| 24.4 | 0.000 | 0.000 | 0.000 | 4.065 | 0.000 | 0.001 | 0.000 | 0.000 | 0.000 | 0.000 | 0.000 | 0.000 | 1050 | 6.82 |
| 24.6 | 0.000 | 0.000 | 0.000 | 1.789 | 0.000 | 0.001 | 0.000 | 0.000 | 0.000 | 0.000 | 0.000 | 0.000 | 774 | 5.04 |
| 24.8 | 0.000 | 0.000 | 0.000 | 0.156 | 0.000 | 0.000 | 0.000 | 0.000 | 0.000 | 0.000 | 0.000 | 0.000 | 315 | 2.05 |
| 25.0 | 0.000 | 0.000 | 0.000 | 0.003 | 0.000 | 0.000 | 0.000 | 0.000 | 0.000 | 0.000 | 0.000 | 0.000 | 70.8 | 0.461 |

The peaks at 1.5 keV are below. A peak's place in LAK is the energy that has the same share of the electrons above it.

| Phase | Binding energy (eV) | In LAK (eV) | Height (b/eV per atom) | Made of |
| --- | --- | --- | --- | --- |
| F3-3 | 0.8 ± <0.1 | 0.8 | 651 | Cu d 94% |
| F3-3 | 1.8 ± 0.1 | 1.9 | 304 | Ag d 79%, Cu d 11% |
| F3-3 | 3.0 ± 0.2 | 3.2 | 681 | Ag d 70%, Cl p 28% |
| F3-3 | 16.1 ± 0.4 | 16.5 | 1200 | Cl s 99% |
| F3-3 | 24.4 ± 0.3 | 24.7 | 1050 | Na p 100% |

### NaCl, a competing phase

In r²SCAN, on a 9×9×9 mesh, the highest filled level is at -0.5687 eV. The settings and the last cycles are below, and then, as a sample of VASP's projections, those of the highest filled band at the first k-point. The atoms are 1 Na, 1 Cl, in that order.

```
ENCUT = 500
ISMEAR = 0
SIGMA = 0.03
METAGGA = R2SCAN
LORBIT = 1
RWIGS = 1.45 1.1

       N       E                     dE             d eps       ncg     rms          rms(c)
DAV:   6    -0.137932857873E+02    0.87029E-05   -0.96572E-07  1632   0.729E-03    0.323E-03
DAV:   7    -0.137932864531E+02   -0.66578E-06   -0.84789E-09   752   0.707E-04
   1 F= -.13793286E+02 E0= -.13793286E+02  d E =-.117829E-19

band     7 # energy   -0.56865812 # occ.  2.00000000
ion      s     py     pz     px    dxy    dyz    dz2    dxz  x2-y2    tot
    1  0.000  0.005  0.005  0.005  0.000  0.000  0.000  0.000  0.000  0.014
    2  0.000  0.218  0.218  0.218  0.000  0.000  0.000  0.000  0.000  0.653
tot    0.000  0.222  0.222  0.222  0.000  0.000  0.000  0.000  0.000  0.667
```

In LAK, on a 9×9×9 mesh, the highest filled level is at -0.6495 eV. The settings and the last cycles are below, and then, as a sample of VASP's projections, those of the highest filled band at the first k-point. The atoms are 1 Na, 1 Cl, in that order.

```
ENCUT = 500
ISMEAR = 0
SIGMA = 0.03
METAGGA = LAK
LORBIT = 1
RWIGS = 1.45 1.1

       N       E                     dE             d eps       ncg     rms          rms(c)
DAV:   8    -0.444307051715E+01    0.32822E-05   -0.13862E-08   816   0.952E-04    0.511E-04
DAV:   9    -0.444306903890E+01    0.14783E-05   -0.27457E-09   672   0.394E-04
   1 F= -.44430690E+01 E0= -.44430690E+01  d E =-.492862E-19

band     7 # energy   -0.64947159 # occ.  2.00000000
ion      s     py     pz     px    dxy    dyz    dz2    dxz  x2-y2    tot
    1  0.000  0.005  0.005  0.005  0.000  0.000  0.000  0.000  0.000  0.014
    2  0.000  0.218  0.218  0.218  0.000  0.000  0.000  0.000  0.000  0.653
tot    0.000  0.222  0.222  0.222  0.000  0.000  0.000  0.000  0.000  0.667
```

The filled states of r²SCAN, per eV and atom, summed from VASP's projections with a Gaussian of standard deviation 0.15 eV, and the two spectra in barns per eV and atom, are below. Rows with next to no filled states are left out.

| Binding energy (eV) | Na s | Na p | Na d | Cl s | Cl p | At 1.5 keV | At 6 keV |
| --- | --- | --- | --- | --- | --- | --- | --- |
| -0.4 | 0.000 | 0.000 | 0.000 | 0.000 | 0.001 | 18.6 | 0.192 |
| -0.2 | 0.000 | 0.001 | 0.000 | 0.000 | 0.040 | 86.7 | 0.893 |
| 0.0 | 0.000 | 0.005 | 0.006 | 0.000 | 0.326 | 257 | 2.65 |
| 0.2 | 0.001 | 0.015 | 0.024 | 0.000 | 1.032 | 504 | 5.21 |
| 0.4 | 0.004 | 0.032 | 0.038 | 0.001 | 1.589 | 682 | 7.06 |
| 0.6 | 0.008 | 0.042 | 0.027 | 0.001 | 1.431 | 671 | 6.98 |
| 0.8 | 0.010 | 0.035 | 0.014 | 0.002 | 0.934 | 523 | 5.48 |
| 1.0 | 0.011 | 0.027 | 0.007 | 0.002 | 0.587 | 375 | 4 |
| 1.2 | 0.016 | 0.020 | 0.006 | 0.002 | 0.460 | 312 | 3.41 |
| 1.4 | 0.030 | 0.022 | 0.007 | 0.003 | 0.557 | 333 | 3.7 |
| 1.6 | 0.050 | 0.036 | 0.009 | 0.004 | 0.821 | 352 | 3.93 |
| 1.8 | 0.041 | 0.022 | 0.006 | 0.002 | 0.562 | 279 | 3.12 |
| 2.0 | 0.018 | 0.004 | 0.002 | 0.000 | 0.184 | 150 | 1.68 |
| 2.2 | 0.004 | 0.000 | 0.000 | 0.000 | 0.031 | 53.4 | 0.603 |
| 2.4 | 0.000 | 0.000 | 0.000 | 0.000 | 0.002 | 12.6 | 0.143 |
| 12.4 | 0.000 | 0.000 | 0.000 | 0.004 | 0.000 | 169 | 6.07 |
| 12.6 | 0.000 | 0.001 | 0.001 | 0.163 | 0.000 | 629 | 22.7 |
| 12.8 | 0.002 | 0.010 | 0.006 | 1.124 | 0.000 | 1310 | 47.3 |
| 13.0 | 0.006 | 0.016 | 0.007 | 1.623 | 0.000 | 1560 | 56.3 |
| 13.2 | 0.005 | 0.006 | 0.002 | 0.669 | 0.000 | 1080 | 39 |
| 13.4 | 0.002 | 0.001 | 0.000 | 0.122 | 0.000 | 454 | 16.3 |
| 13.6 | 0.000 | 0.000 | 0.000 | 0.009 | 0.000 | 118 | 4.26 |
| 20.8 | 0.000 | 0.001 | 0.000 | 0.000 | 0.000 | 77.6 | 0.504 |
| 21.0 | 0.000 | 0.092 | 0.000 | 0.000 | 0.000 | 419 | 2.73 |
| 21.2 | 0.000 | 2.009 | 0.000 | 0.001 | 0.000 | 1220 | 7.96 |
| 21.4 | 0.000 | 7.473 | 0.000 | 0.002 | 0.001 | 1930 | 12.6 |
| 21.6 | 0.000 | 4.728 | 0.000 | 0.002 | 0.000 | 1650 | 10.7 |
| 21.8 | 0.000 | 0.509 | 0.000 | 0.000 | 0.000 | 760 | 4.94 |
| 22.0 | 0.000 | 0.009 | 0.000 | 0.000 | 0.000 | 189 | 1.23 |

The peaks at 1.5 keV are below. A peak's place in LAK is the energy that has the same share of the electrons above it.

| Phase | Binding energy (eV) | In LAK (eV) | Height (b/eV per atom) | Made of |
| --- | --- | --- | --- | --- |
| NaCl | 0.5 ± <0.1 | 0.5 | 701 | Cl p 99% |
| NaCl | 13.0 ± 0.2 | 13.2 | 1560 | Cl s 100% |
| NaCl | 21.4 ± 0.1 | 21.5 | 1930 | Na p 100% |

### LiCl, a competing phase

In r²SCAN, on a 9×9×9 mesh, the highest filled level is at 0.5385 eV. The settings and the last cycles are below, and then, as a sample of VASP's projections, those of the highest filled band at the first k-point. The atoms are 1 Li, 1 Cl, in that order.

```
ENCUT = 500
ISMEAR = 0
SIGMA = 0.03
METAGGA = R2SCAN
LORBIT = 1
RWIGS = 1.28 1.1

       N       E                     dE             d eps       ncg     rms          rms(c)
DAV:   5    -0.143195406820E+02   -0.42012E-04   -0.15118E-05  1856   0.367E-02    0.136E-02
DAV:   6    -0.143195407926E+02   -0.11054E-06   -0.59867E-07  1392   0.695E-03
   1 F= -.14319541E+02 E0= -.14319541E+02  d E =-.339147E-51

band     5 # energy    0.53847816 # occ.  2.00000000
ion      s     py     pz     px    dxy    dyz    dz2    dxz  x2-y2    tot
    1  0.000  0.012  0.000  0.012  0.000  0.000  0.000  0.000  0.000  0.024
    2  0.000  0.338  0.000  0.338  0.000  0.000  0.000  0.000  0.000  0.676
tot    0.000  0.350  0.000  0.350  0.000  0.000  0.000  0.000  0.000  0.701
```

In LAK, on a 9×9×9 mesh, the highest filled level is at 0.5016 eV. The settings and the last cycles are below, and then, as a sample of VASP's projections, those of the highest filled band at the first k-point. The atoms are 1 Li, 1 Cl, in that order.

```
ENCUT = 500
ISMEAR = 0
SIGMA = 0.03
METAGGA = LAK
LORBIT = 1
RWIGS = 1.28 1.1

       N       E                     dE             d eps       ncg     rms          rms(c)
DAV:   6    -0.768970705628E+01    0.18550E-04   -0.91682E-06  1952   0.130E-02    0.111E-02
DAV:   7    -0.768970604228E+01    0.10140E-05   -0.21213E-07   992   0.308E-03
   1 F= -.76897060E+01 E0= -.76897060E+01  d E =-.352073E-25

band     5 # energy    0.50155888 # occ.  2.00000000
ion      s     py     pz     px    dxy    dyz    dz2    dxz  x2-y2    tot
    1  0.000  0.012  0.000  0.012  0.000  0.000  0.000  0.000  0.000  0.024
    2  0.000  0.337  0.000  0.337  0.000  0.000  0.000  0.000  0.000  0.675
tot    0.000  0.349  0.000  0.349  0.000  0.000  0.000  0.000  0.000  0.699
```

The filled states of r²SCAN, per eV and atom, summed from VASP's projections with a Gaussian of standard deviation 0.15 eV, and the two spectra in barns per eV and atom, are below. Rows with next to no filled states are left out.

| Binding energy (eV) | Li s | Li p | Li d | Cl s | Cl p | At 1.5 keV | At 6 keV |
| --- | --- | --- | --- | --- | --- | --- | --- |
| -0.4 | 0.000 | 0.000 | 0.000 | 0.000 | 0.002 | 16.4 | 0.169 |
| -0.2 | 0.000 | 0.001 | 0.001 | 0.000 | 0.044 | 66.7 | 0.689 |
| 0.0 | 0.000 | 0.005 | 0.005 | 0.000 | 0.268 | 176 | 1.82 |
| 0.2 | 0.000 | 0.013 | 0.014 | 0.000 | 0.664 | 320 | 3.31 |
| 0.4 | 0.002 | 0.021 | 0.021 | 0.001 | 0.921 | 430 | 4.45 |
| 0.6 | 0.003 | 0.030 | 0.020 | 0.001 | 0.937 | 467 | 4.85 |
| 0.8 | 0.007 | 0.036 | 0.015 | 0.001 | 0.861 | 449 | 4.68 |
| 1.0 | 0.011 | 0.040 | 0.010 | 0.002 | 0.790 | 402 | 4.22 |
| 1.2 | 0.009 | 0.039 | 0.008 | 0.003 | 0.654 | 331 | 3.5 |
| 1.4 | 0.006 | 0.027 | 0.005 | 0.002 | 0.400 | 257 | 2.75 |
| 1.6 | 0.010 | 0.026 | 0.004 | 0.003 | 0.383 | 215 | 2.34 |
| 1.8 | 0.013 | 0.025 | 0.004 | 0.004 | 0.374 | 200 | 2.19 |
| 2.0 | 0.016 | 0.020 | 0.004 | 0.004 | 0.328 | 198 | 2.19 |
| 2.2 | 0.023 | 0.018 | 0.004 | 0.005 | 0.355 | 220 | 2.44 |
| 2.4 | 0.035 | 0.032 | 0.006 | 0.005 | 0.527 | 256 | 2.8 |
| 2.6 | 0.037 | 0.040 | 0.005 | 0.004 | 0.572 | 252 | 2.71 |
| 2.8 | 0.024 | 0.027 | 0.003 | 0.002 | 0.362 | 183 | 1.96 |
| 3.0 | 0.008 | 0.010 | 0.001 | 0.000 | 0.120 | 93.5 | 0.99 |
| 3.2 | 0.001 | 0.002 | 0.000 | 0.000 | 0.017 | 32.1 | 0.338 |
| 3.4 | 0.000 | 0.000 | 0.000 | 0.000 | 0.001 | 7.15 | 0.0749 |
| 12.8 | 0.000 | 0.000 | 0.000 | 0.009 | 0.000 | 158 | 5.7 |
| 13.0 | 0.000 | 0.001 | 0.001 | 0.188 | 0.000 | 539 | 19.4 |
| 13.2 | 0.002 | 0.008 | 0.006 | 0.906 | 0.000 | 1080 | 39.1 |
| 13.4 | 0.004 | 0.015 | 0.006 | 1.258 | 0.000 | 1350 | 48.5 |
| 13.6 | 0.006 | 0.010 | 0.002 | 0.787 | 0.001 | 1100 | 39.7 |
| 13.8 | 0.006 | 0.004 | 0.000 | 0.373 | 0.000 | 653 | 23.5 |
| 14.0 | 0.004 | 0.001 | 0.000 | 0.149 | 0.000 | 302 | 10.9 |
| 14.2 | 0.001 | 0.000 | 0.000 | 0.030 | 0.000 | 108 | 3.88 |
| 14.4 | 0.000 | 0.000 | 0.000 | 0.002 | 0.000 | 27.3 | 0.984 |

The peaks at 1.5 keV are below. A peak's place in LAK is the energy that has the same share of the electrons above it.

| Phase | Binding energy (eV) | In LAK (eV) | Height (b/eV per atom) | Made of |
| --- | --- | --- | --- | --- |
| LiCl | 0.6 ± <0.1 | 0.6 | 467 | Cl p 100% |
| LiCl | 2.5 ± 0.1 | 2.4 | 262 | Cl p 97% |
| LiCl | 13.4 ± 0.2 | 13.6 | 1350 | Cl s 100% |

### CuCl, a competing phase

In r²SCAN, on a 9×9×9 mesh, the highest filled level is at 3.8863 eV. The settings and the last cycles are below, and then, as a sample of VASP's projections, those of the highest filled band at the first k-point. The atoms are 1 Cl, 1 Cu, in that order.

```
ENCUT = 500
ISMEAR = 0
SIGMA = 0.03
METAGGA = R2SCAN
LORBIT = 1
RWIGS = 1.1 1.32

       N       E                     dE             d eps       ncg     rms          rms(c)
DAV:   5    -0.179880067487E+02   -0.35511E-04   -0.83377E-05  1504   0.171E-01    0.216E-02
DAV:   6    -0.179880086507E+02   -0.19021E-05   -0.89101E-06  1432   0.611E-02
   1 F= -.17988009E+02 E0= -.17988009E+02  d E =-.191844E-11

band     9 # energy    3.88627545 # occ.  2.00000000
ion      s     py     pz     px    dxy    dyz    dz2    dxz  x2-y2  fy3x2   fxyz   fyz2    fz3   fxz2   fzx2    fx3    tot
    1  0.000  0.092  0.000  0.092  0.000  0.001  0.000  0.001  0.000  0.000  0.000  0.000  0.000  0.000  0.000  0.000  0.185
    2  0.000  0.003  0.000  0.003  0.000  0.371  0.000  0.373  0.000  0.001  0.000  0.000  0.000  0.000  0.000  0.001  0.752
tot    0.000  0.095  0.000  0.095  0.000  0.372  0.000  0.373  0.000  0.001  0.000  0.000  0.000  0.000  0.000  0.001  0.938
```

In LAK, on a 9×9×9 mesh, the highest filled level is at 4.1665 eV. The settings and the last cycles are below, and then, as a sample of VASP's projections, those of the highest filled band at the first k-point. The atoms are 1 Cl, 1 Cu, in that order.

```
ENCUT = 500
ISMEAR = 0
SIGMA = 0.03
METAGGA = LAK
LORBIT = 1
RWIGS = 1.1 1.32

       N       E                     dE             d eps       ncg     rms          rms(c)
DAV:   8     0.106715348656E+02    0.46323E-05   -0.19215E-06   992   0.272E-02    0.213E-03
DAV:   9     0.106715354269E+02    0.56130E-06   -0.25298E-07   680   0.769E-03
   1 F= 0.10671535E+02 E0= 0.10671535E+02  d E =-.245375E-11

band     9 # energy    4.16649693 # occ.  2.00000000
ion      s     py     pz     px    dxy    dyz    dz2    dxz  x2-y2  fy3x2   fxyz   fyz2    fz3   fxz2   fzx2    fx3    tot
    1  0.000  0.010  0.150  0.010  0.001  0.000  0.000  0.000  0.000  0.000  0.000  0.000  0.000  0.000  0.000  0.000  0.172
    2  0.000  0.000  0.006  0.000  0.668  0.046  0.000  0.046  0.000  0.000  0.000  0.000  0.002  0.000  0.000  0.000  0.769
tot    0.000  0.011  0.156  0.011  0.669  0.046  0.000  0.046  0.000  0.000  0.000  0.000  0.002  0.000  0.000  0.000  0.941
```

The filled states of r²SCAN, per eV and atom, summed from VASP's projections with a Gaussian of standard deviation 0.15 eV, and the two spectra in barns per eV and atom, are below. Rows with next to no filled states are left out.

| Binding energy (eV) | Cl s | Cl p | Cl d | Cu s | Cu p | Cu d | Cu f | At 1.5 keV | At 6 keV |
| --- | --- | --- | --- | --- | --- | --- | --- | --- | --- |
| -0.4 | 0.000 | 0.000 | 0.000 | 0.000 | 0.000 | 0.001 | 0.000 | 16.3 | 0.0904 |
| -0.2 | 0.000 | 0.005 | 0.000 | 0.000 | 0.000 | 0.021 | 0.000 | 74.2 | 0.414 |
| 0.0 | 0.000 | 0.033 | 0.000 | 0.000 | 0.002 | 0.157 | 0.000 | 227 | 1.27 |
| 0.2 | 0.002 | 0.087 | 0.001 | 0.002 | 0.008 | 0.482 | 0.001 | 510 | 2.85 |
| 0.4 | 0.003 | 0.138 | 0.003 | 0.004 | 0.017 | 0.939 | 0.002 | 923 | 5.12 |
| 0.6 | 0.006 | 0.187 | 0.006 | 0.007 | 0.031 | 1.653 | 0.002 | 1400 | 7.64 |
| 0.8 | 0.008 | 0.186 | 0.009 | 0.009 | 0.038 | 2.249 | 0.002 | 1770 | 9.52 |
| 1.0 | 0.010 | 0.121 | 0.009 | 0.011 | 0.031 | 2.330 | 0.001 | 1970 | 10.4 |
| 1.2 | 0.009 | 0.062 | 0.011 | 0.012 | 0.020 | 2.281 | 0.001 | 2210 | 11.3 |
| 1.4 | 0.005 | 0.036 | 0.021 | 0.016 | 0.015 | 3.278 | 0.001 | 2640 | 13 |
| 1.6 | 0.002 | 0.020 | 0.037 | 0.011 | 0.011 | 4.397 | 0.001 | 2810 | 13.5 |
| 1.8 | 0.001 | 0.010 | 0.035 | 0.005 | 0.010 | 3.133 | 0.000 | 2200 | 10.4 |
| 2.0 | 0.000 | 0.003 | 0.012 | 0.001 | 0.005 | 0.906 | 0.000 | 1140 | 5.36 |
| 2.2 | 0.000 | 0.000 | 0.001 | 0.000 | 0.000 | 0.074 | 0.000 | 371 | 1.74 |
| 2.4 | 0.000 | 0.000 | 0.000 | 0.000 | 0.000 | 0.001 | 0.000 | 72.9 | 0.344 |
| 5.0 | 0.000 | 0.020 | 0.000 | 0.000 | 0.001 | 0.007 | 0.000 | 170 | 1.56 |
| 5.2 | 0.000 | 0.390 | 0.001 | 0.001 | 0.026 | 0.130 | 0.003 | 527 | 4.9 |
| 5.4 | 0.000 | 1.590 | 0.003 | 0.004 | 0.118 | 0.487 | 0.012 | 940 | 8.93 |
| 5.6 | 0.001 | 1.631 | 0.004 | 0.014 | 0.136 | 0.436 | 0.012 | 1020 | 10 |
| 5.8 | 0.001 | 0.788 | 0.002 | 0.023 | 0.069 | 0.177 | 0.006 | 751 | 7.9 |
| 6.0 | 0.002 | 0.518 | 0.001 | 0.029 | 0.045 | 0.100 | 0.003 | 478 | 5.58 |
| 6.2 | 0.002 | 0.379 | 0.001 | 0.026 | 0.032 | 0.070 | 0.002 | 337 | 4.53 |
| 6.4 | 0.003 | 0.272 | 0.001 | 0.036 | 0.018 | 0.046 | 0.002 | 316 | 5.17 |
| 6.6 | 0.005 | 0.468 | 0.001 | 0.104 | 0.021 | 0.049 | 0.005 | 392 | 7.4 |
| 6.8 | 0.005 | 0.733 | 0.002 | 0.175 | 0.034 | 0.058 | 0.007 | 448 | 8.92 |
| 7.0 | 0.003 | 0.528 | 0.001 | 0.129 | 0.026 | 0.036 | 0.005 | 365 | 7.41 |
| 7.2 | 0.001 | 0.168 | 0.000 | 0.042 | 0.009 | 0.009 | 0.002 | 195 | 4 |
| 7.4 | 0.000 | 0.020 | 0.000 | 0.005 | 0.001 | 0.001 | 0.000 | 66.9 | 1.38 |
| 7.6 | 0.000 | 0.001 | 0.000 | 0.000 | 0.000 | 0.000 | 0.000 | 14.4 | 0.3 |
| 17.0 | 0.004 | 0.000 | 0.000 | 0.000 | 0.000 | 0.000 | 0.000 | 138 | 4.89 |
| 17.2 | 0.128 | 0.000 | 0.000 | 0.001 | 0.004 | 0.003 | 0.000 | 526 | 18.7 |
| 17.4 | 0.883 | 0.000 | 0.000 | 0.008 | 0.025 | 0.020 | 0.003 | 1150 | 41.1 |
| 17.6 | 1.454 | 0.000 | 0.000 | 0.022 | 0.037 | 0.029 | 0.006 | 1490 | 53.3 |
| 17.8 | 0.831 | 0.000 | 0.000 | 0.024 | 0.017 | 0.013 | 0.004 | 1200 | 42.8 |
| 18.0 | 0.297 | 0.000 | 0.000 | 0.014 | 0.004 | 0.003 | 0.002 | 631 | 22.7 |
| 18.2 | 0.066 | 0.000 | 0.000 | 0.004 | 0.000 | 0.000 | 0.001 | 233 | 8.42 |
| 18.4 | 0.005 | 0.000 | 0.000 | 0.000 | 0.000 | 0.000 | 0.000 | 60.7 | 2.2 |

The peaks at 1.5 keV are below. A peak's place in LAK is the energy that has the same share of the electrons above it.

| Phase | Binding energy (eV) | In LAK (eV) | Height (b/eV per atom) | Made of |
| --- | --- | --- | --- | --- |
| CuCl | 1.6 ± 0.1 | 1.5 | 2810 | Cu d 99% |
| CuCl | 5.5 ± 0.2 | 5.7 | 1040 | Cl p 65%, Cu d 28% |
| CuCl | 17.6 ± 0.4 | 18.0 | 1490 | Cl s 97% |

### AgCl, a competing phase

In r²SCAN, on a 9×9×9 mesh, the highest filled level is at 3.5960 eV. The settings and the last cycles are below, and then, as a sample of VASP's projections, those of the highest filled band at the first k-point. The atoms are 1 Cl, 1 Ag, in that order.

```
ENCUT = 500
ISMEAR = 0
SIGMA = 0.03
METAGGA = R2SCAN
LORBIT = 1
RWIGS = 1.1 1.45

       N       E                     dE             d eps       ncg     rms          rms(c)
DAV:   6    -0.265583301598E+02   -0.40153E-05   -0.19047E-05  2656   0.416E-02    0.752E-03
DAV:   7    -0.265583320392E+02   -0.18794E-05   -0.40437E-07  1336   0.106E-02
   1 F= -.26558332E+02 E0= -.26558332E+02  d E =-.564394E-66

band    13 # energy    1.15291112 # occ.  2.00000000
ion      s     py     pz     px    dxy    dyz    dz2    dxz  x2-y2  fy3x2   fxyz   fyz2    fz3   fxz2   fzx2    fx3    tot
    1  0.000  0.000  0.000  0.000  0.000  0.000  0.008  0.000  0.002  0.000  0.000  0.000  0.000  0.000  0.000  0.000  0.010
    2  0.000  0.000  0.000  0.000  0.000  0.000  0.741  0.000  0.170  0.000  0.000  0.000  0.000  0.000  0.000  0.000  0.911
tot    0.000  0.000  0.000  0.000  0.000  0.000  0.749  0.000  0.172  0.000  0.000  0.000  0.000  0.000  0.000  0.000  0.921
```

In LAK, on a 9×9×9 mesh, the highest filled level is at 3.6910 eV. The settings and the last cycles are below, and then, as a sample of VASP's projections, those of the highest filled band at the first k-point. The atoms are 1 Cl, 1 Ag, in that order.

```
ENCUT = 500
ISMEAR = 0
SIGMA = 0.03
METAGGA = LAK
LORBIT = 1
RWIGS = 1.1 1.45

       N       E                     dE             d eps       ncg     rms          rms(c)
DAV:   8     0.282469548066E+02   -0.31963E-05   -0.14805E-06  1584   0.157E-02    0.146E-03
DAV:   9     0.282469567421E+02    0.19354E-05   -0.58439E-07  1136   0.899E-03
   1 F= 0.28246957E+02 E0= 0.28246957E+02  d E =-.217954E-18

band    13 # energy    1.32493980 # occ.  2.00000000
ion      s     py     pz     px    dxy    dyz    dz2    dxz  x2-y2  fy3x2   fxyz   fyz2    fz3   fxz2   fzx2    fx3    tot
    1  0.000  0.000  0.000  0.000  0.000  0.000  0.000  0.000  0.009  0.000  0.000  0.000  0.000  0.000  0.000  0.000  0.010
    2  0.000  0.000  0.000  0.000  0.000  0.000  0.028  0.000  0.885  0.000  0.000  0.000  0.000  0.000  0.000  0.000  0.914
tot    0.000  0.000  0.000  0.000  0.000  0.000  0.029  0.000  0.895  0.000  0.000  0.000  0.000  0.000  0.000  0.000  0.924
```

The filled states of r²SCAN, per eV and atom, summed from VASP's projections with a Gaussian of standard deviation 0.15 eV, and the two spectra in barns per eV and atom, are below. Rows with next to no filled states are left out.

| Binding energy (eV) | Cl s | Cl p | Cl d | Ag s | Ag p | Ag d | Ag f | At 1.5 keV | At 6 keV |
| --- | --- | --- | --- | --- | --- | --- | --- | --- | --- |
| -0.4 | 0.000 | 0.002 | 0.000 | 0.000 | 0.000 | 0.003 | 0.000 | 76.7 | 0.88 |
| -0.2 | 0.000 | 0.034 | 0.000 | 0.000 | 0.000 | 0.055 | 0.000 | 269 | 3.09 |
| 0.0 | 0.000 | 0.139 | 0.000 | 0.000 | 0.001 | 0.234 | 0.000 | 612 | 7.09 |
| 0.2 | 0.002 | 0.249 | 0.001 | 0.001 | 0.005 | 0.449 | 0.001 | 974 | 11.3 |
| 0.4 | 0.003 | 0.291 | 0.002 | 0.002 | 0.007 | 0.542 | 0.001 | 1170 | 13.7 |
| 0.6 | 0.003 | 0.203 | 0.002 | 0.005 | 0.007 | 0.426 | 0.001 | 1250 | 14.9 |
| 0.8 | 0.007 | 0.239 | 0.003 | 0.008 | 0.012 | 0.602 | 0.002 | 1400 | 16.8 |
| 1.0 | 0.009 | 0.264 | 0.004 | 0.012 | 0.013 | 0.690 | 0.002 | 1540 | 18.6 |
| 1.2 | 0.007 | 0.183 | 0.004 | 0.013 | 0.010 | 0.585 | 0.002 | 1720 | 20.9 |
| 1.4 | 0.013 | 0.188 | 0.004 | 0.013 | 0.012 | 0.830 | 0.002 | 2350 | 28.3 |
| 1.6 | 0.013 | 0.231 | 0.004 | 0.020 | 0.012 | 1.333 | 0.003 | 3800 | 45.3 |
| 1.8 | 0.011 | 0.306 | 0.004 | 0.033 | 0.012 | 2.786 | 0.004 | 5860 | 69.2 |
| 2.0 | 0.008 | 0.206 | 0.005 | 0.022 | 0.007 | 3.860 | 0.003 | 7330 | 85.9 |
| 2.2 | 0.005 | 0.083 | 0.007 | 0.006 | 0.003 | 3.868 | 0.002 | 6970 | 81.2 |
| 2.4 | 0.002 | 0.058 | 0.007 | 0.002 | 0.002 | 2.196 | 0.001 | 4860 | 56.5 |
| 2.6 | 0.001 | 0.034 | 0.003 | 0.001 | 0.001 | 0.756 | 0.001 | 2460 | 28.6 |
| 2.8 | 0.000 | 0.024 | 0.001 | 0.000 | 0.001 | 0.182 | 0.000 | 964 | 11.2 |
| 3.0 | 0.000 | 0.066 | 0.000 | 0.000 | 0.003 | 0.077 | 0.001 | 431 | 5.07 |
| 3.2 | 0.000 | 0.165 | 0.001 | 0.001 | 0.008 | 0.120 | 0.002 | 432 | 5.16 |
| 3.4 | 0.001 | 0.291 | 0.001 | 0.002 | 0.015 | 0.209 | 0.004 | 648 | 7.8 |
| 3.6 | 0.001 | 0.425 | 0.002 | 0.004 | 0.022 | 0.310 | 0.004 | 958 | 11.5 |
| 3.8 | 0.001 | 0.550 | 0.002 | 0.007 | 0.026 | 0.440 | 0.004 | 1360 | 16.3 |
| 4.0 | 0.002 | 0.772 | 0.002 | 0.010 | 0.035 | 0.649 | 0.004 | 1790 | 21.5 |
| 4.2 | 0.002 | 1.020 | 0.002 | 0.015 | 0.043 | 0.889 | 0.004 | 1920 | 23.3 |
| 4.4 | 0.002 | 0.689 | 0.001 | 0.019 | 0.033 | 0.527 | 0.002 | 1550 | 19.4 |
| 4.6 | 0.002 | 0.465 | 0.000 | 0.043 | 0.027 | 0.200 | 0.001 | 1040 | 14.1 |
| 4.8 | 0.003 | 0.503 | 0.000 | 0.072 | 0.022 | 0.192 | 0.001 | 730 | 11.1 |
| 5.0 | 0.002 | 0.384 | 0.000 | 0.071 | 0.011 | 0.142 | 0.001 | 527 | 8.6 |
| 5.2 | 0.001 | 0.190 | 0.000 | 0.043 | 0.003 | 0.063 | 0.000 | 315 | 5.38 |
| 5.4 | 0.000 | 0.064 | 0.000 | 0.016 | 0.001 | 0.020 | 0.000 | 142 | 2.52 |
| 5.6 | 0.000 | 0.011 | 0.000 | 0.003 | 0.000 | 0.003 | 0.000 | 46.6 | 0.855 |
| 15.0 | 0.035 | 0.000 | 0.000 | 0.000 | 0.000 | 0.001 | 0.000 | 360 | 12.8 |
| 15.2 | 0.535 | 0.000 | 0.000 | 0.001 | 0.004 | 0.007 | 0.001 | 991 | 35.4 |
| 15.4 | 1.591 | 0.000 | 0.000 | 0.006 | 0.014 | 0.018 | 0.003 | 1540 | 55 |
| 15.6 | 1.132 | 0.000 | 0.000 | 0.010 | 0.010 | 0.009 | 0.002 | 1390 | 49.7 |
| 15.8 | 0.327 | 0.000 | 0.000 | 0.006 | 0.002 | 0.001 | 0.000 | 753 | 27.1 |
| 16.0 | 0.053 | 0.000 | 0.000 | 0.001 | 0.000 | 0.000 | 0.000 | 259 | 9.35 |
| 16.2 | 0.003 | 0.000 | 0.000 | 0.000 | 0.000 | 0.000 | 0.000 | 58.5 | 2.12 |

The peaks at 1.5 keV are below. A peak's place in LAK is the energy that has the same share of the electrons above it.

| Phase | Binding energy (eV) | In LAK (eV) | Height (b/eV per atom) | Made of |
| --- | --- | --- | --- | --- |
| AgCl | 2.1 ± <0.1 | 2.1 | 7420 | Ag d 99% |
| AgCl | 4.2 ± 0.1 | 4.1 | 1920 | Ag d 75%, Cl p 22% |
| AgCl | 15.5 ± 0.2 | 15.7 | 1560 | Cl s 98% |

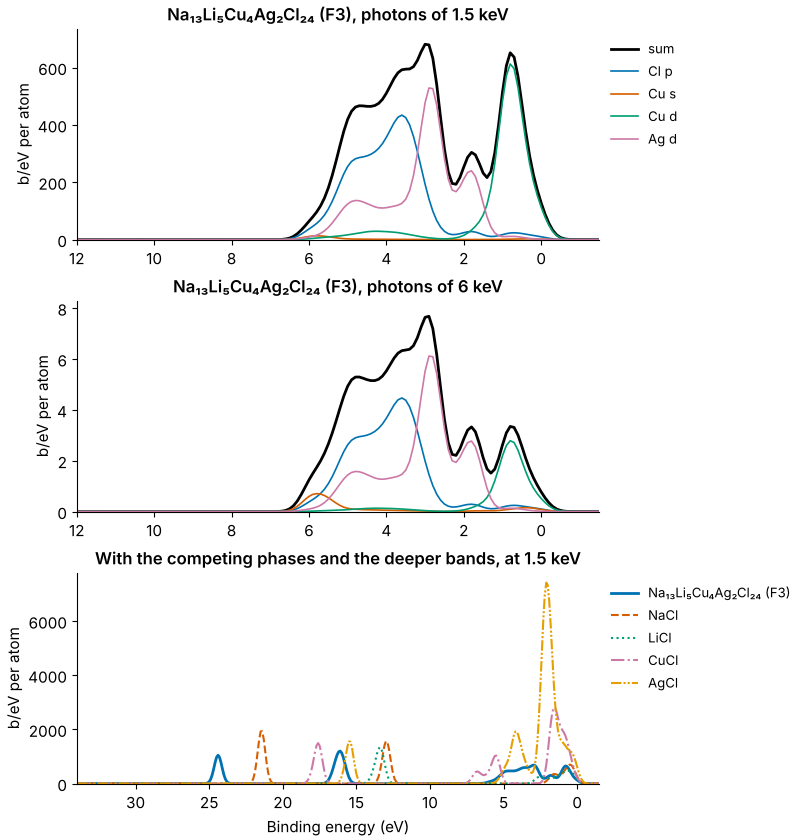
The valence photoemission of Na13Li5Cu4Ag2Cl24 (F3) in r²SCAN without spin–orbit coupling, by orbital at two photon energies, and beside its competing phases. Each crystal's energies are counted from its own valence top, or Fermi level if it has no gap, and lines are drawn 0.6 eV wide. The first two panels are scaled to the upper band, so a deeper peak may run off them.

### Wall times

Each is the whole time from the start to the converged result. Like runs can differ several times over from one machine to another.

```
VASP, r²SCAN, valence states, Na13Li5Cu4Ag2Cl24 (F3-3), 48 atoms, 500 eV, 3×3×3 k-points: 5.2 min on 60 virtual CPU cores (Intel(R) Xeon(R) Processor)
VASP, LAK, valence states, Na13Li5Cu4Ag2Cl24 (F3-3), 48 atoms, 500 eV, 3×3×3 k-points: 5.0 min on 60 virtual CPU cores (Intel(R) Xeon(R) Processor)
VASP, r²SCAN, valence states, NaCl, 2 atoms, 500 eV, 9×9×9 k-points: 0.33 min on 16 virtual CPU cores (Intel(R) Xeon(R) Processor @ 2.80GHz)
VASP, LAK, valence states, NaCl, 2 atoms, 500 eV, 9×9×9 k-points: 0.17 min on 16 virtual CPU cores (Intel(R) Xeon(R) Processor)
VASP, r²SCAN, valence states, LiCl, 2 atoms, 500 eV, 9×9×9 k-points: 0.20 min on 16 virtual CPU cores (AMD EPYC)
VASP, LAK, valence states, LiCl, 2 atoms, 500 eV, 9×9×9 k-points: 0.25 min on 16 virtual CPU cores (Intel(R) Xeon(R) Processor @ 2.80GHz)
VASP, r²SCAN, valence states, CuCl, 2 atoms, 500 eV, 9×9×9 k-points: 0.20 min on 16 virtual CPU cores (Intel(R) Xeon(R) Processor @ 2.80GHz)
VASP, LAK, valence states, CuCl, 2 atoms, 500 eV, 9×9×9 k-points: 0.50 min on 16 virtual CPU cores (Intel(R) Xeon(R) Processor @ 2.80GHz)
VASP, r²SCAN, valence states, AgCl, 2 atoms, 500 eV, 9×9×9 k-points: 0.40 min on 16 virtual CPU cores (Intel(R) Xeon(R) Processor @ 2.80GHz)
VASP, LAK, valence states, AgCl, 2 atoms, 500 eV, 9×9×9 k-points: 0.50 min on 16 virtual CPU cores (Intel(R) Xeon(R) Processor @ 2.80GHz)
```

## X-ray absorption at the K edges of Na13Li5Cu4Ag2Cl24, polymorph F3

At a K edge an X-ray lifts a 1s electron into the empty states that have p character at the same atom. The edge's place follows the atom's charge, and its shape the neighbours' arrangement, so it is a fingerprint of the site that needs no long-range order. An electron-loss spectrum at small angles has the same shape.

The hole pulls those states down, so it is put in. For each absorbing site a supercell is converged in r²SCAN at a cutoff of 450 eV, with the atoms held and one electron taken from that atom's 1s shell. With that density held, many more bands are found on a mesh at least as fine, and VASP sums the dipole transitions into the imaginary permittivity ε₂. It prints that multiplied by the factor CH_AMPLIFICATION, and the cross-section is σ = ωε₂V/c, with V the supercell's volume.

A transition's energy is the cost of making the hole, plus the empty level's own energy, which in a metal is counted from the Fermi level. That holds a constant of the absorber's PAW file, so only differences between crystals have meaning. The absorbing atom can have a fuller PAW file than the others, with its hole or without, so one supercell's energy and count of electrons can differ from one absorbing element to the next. The holes are made on sites that are picked to differ in the ground state's core levels and in neighbours, and each stands for the sites that are most like it in both. Quadrupole transitions, spin–orbit coupling, vibrations, multiplets and the hole's lifetime are left out.

Ordering of polymorph F3: F3-3, P1, 48 atoms, standing for orderings with 95% of the polymorph's weight at 300 K.

For reference, NaCl, LiCl, CuCl and AgCl are relaxed in the same way and put through the same calculation. They made up the lowest mixture of competing phases at 0 K in the learned potential of the structure search. DFT may favour another mixture, so a sample that split could hold other phases, with other spectra.

### Na13Li5Cu4Ag2Cl24, polymorph F3, ordering F3-3

Within 0.02 Å its space group is P1, and its cell of 48 atoms has these vectors in Å, which fix x, y and z: a₁ = (9.4283, 0.0042, 0.0225); a₂ = (-0.0097, 10.1579, 0.0029); a₃ = (-0.0070, -1.4824, 10.0730). Each atom's number in VASP's tables for this cell (a supercell has its own), its site and its fractional coordinates are:

(This output is printed above, under “Core-level photoemission of Na13Li5Cu4Ag2Cl24, polymorph F3”.)

(This table is printed above, under “NMR shieldings of Na13Li5Cu4Ag2Cl24, polymorph F3”.)

Its holes are made in a supercell of 48 atoms, in which a hole's images lie at least 9.4 Å away. The electron leaves the cell, whose charge a uniform background cancels.

With this electronic permittivity, from r²SCAN for independent particles, the images' energy is 0.666 eV.

```
  frequency dependent      REAL DIELECTRIC FUNCTION (independent particle, no local field effects) density-density
     E(ev)        X           Y           Z
  ------------------------------------------------
    0.000000    3.108259    3.089743    3.106639
```

Only the diagonal is shown and used.

A hole in Li1's 1s shell, on a 2×2×2 mesh. The settings with the hole are below, and then the last cycles without it and with it.

(This output is printed above, under “Core-level photoemission of Na13Li5Cu4Ag2Cl24, polymorph F3”.)

The transitions use 720 bands on a 3×3×3 mesh, and are amplified 90 times. These are VASP's rows round the strongest, with the energy in eV on its own scale and ε₂ along xx, yy and zz, cut of the off-diagonal columns, which aren't used:

```
     58.260352295182      0.200803618306      0.322694102539      0.113727588081
     58.277322987833      0.504973026282      0.766665567503      0.288190830551
     58.294293680484      1.050376661148      1.511142614914      0.601226215077
     58.311264373135      1.813738147072      2.486065589034      1.037251091159
     58.328235065785      2.609157098277      3.428878068724      1.489585880447
     58.345205758436      3.142278755614      3.976470086593      1.800697674115
     58.362176451087      3.198717112217      3.891274016982      1.870722870174
     58.379147143738      2.809644152499      3.245190280231      1.733857355920
     58.396117836389      2.215545652814      2.372444236092      1.517233875976
     58.413088529040      1.661930754312      1.621257345838      1.325698518088
     58.430059221690      1.246377641077      1.144670317349      1.172812891796
     58.447029914341      0.942411899455      0.898402640516      1.011962539838
     58.464000606992      0.705912253509      0.772180105157      0.811813458427
```

In the strongest row the mean of xx, yy and zz is 2.99, so before any further broadening σ = 58.4 eV × (2.99/90) × 965 Å³/(ħc = 1973.3 eV Å) = 94.7 Mb, as 1 Å² is 100 Mb. The table's scale differs from the bands' by a constant, and on theirs that row is at 6.15 eV.

With the PAW file's arbitrary constant, the hole changes the energy by (-363.415) − (-370.247) = 6.832 eV, and the lowest empty level is at 4.764 eV. So on the scale with that constant, which isn't the photon's energy, the transitions begin at 11.596 eV. This site stands for Li1, Li5.

A hole in Li2's 1s shell, on a 2×2×2 mesh. The settings with the hole are below, and then the last cycles without it and with it.

(This output is printed above, under “Core-level photoemission of Na13Li5Cu4Ag2Cl24, polymorph F3”.)

The transitions use 720 bands on a 3×3×3 mesh, and are amplified 90 times. These are VASP's rows round the strongest, with the energy in eV on its own scale and ε₂ along xx, yy and zz, cut of the off-diagonal columns, which aren't used:

```
     58.633570298197      2.358422731836      1.955916594056      4.508265025371
     58.650491457969      2.719757517560      2.296566266021      4.494873638306
     58.667412617741      2.895720362391      2.781014246955      3.999651536478
     58.684333777513      2.955862840250      3.661315497997      3.269250390862
     58.701254937285      2.977741877819      5.024910147469      2.586699154335
     58.718176097057      2.942238717894      6.560026919542      2.094245375305
     58.735097256829      2.749872847642      7.615062519876      1.753049380762
     58.752018416601      2.365603710106      7.637640095538      1.447307265779
     58.768939576373      1.920487224303      6.612283744788      1.116783346341
     58.785860736145      1.629351912837      5.045164652741      0.797679705653
     58.802781895917      1.610248524972      3.551808918625      0.563687527450
     58.819703055689      1.800998500342      2.484531312099      0.449578115616
     58.836624215461      2.035951929303      1.860120418990      0.426099014109
```

In the strongest row the mean of xx, yy and zz is 4.04, so before any further broadening σ = 58.7 eV × (4.04/90) × 965 Å³/(ħc = 1973.3 eV Å) = 129 Mb, as 1 Å² is 100 Mb. The table's scale differs from the bands' by a constant, and on theirs that row is at 6.52 eV.

With the PAW file's arbitrary constant, the hole changes the energy by (-363.107) − (-370.247) = 7.139 eV, and the lowest empty level is at 4.738 eV. So on the scale with that constant, which isn't the photon's energy, the transitions begin at 11.877 eV. This site stands for Li2.

A hole in Li3's 1s shell, on a 2×2×2 mesh. The settings with the hole are below, and then the last cycles without it and with it.

(This output is printed above, under “Core-level photoemission of Na13Li5Cu4Ag2Cl24, polymorph F3”.)

The transitions use 720 bands on a 3×3×3 mesh, and are amplified 90 times. These are VASP's rows round the strongest, with the energy in eV on its own scale and ε₂ along xx, yy and zz, cut of the off-diagonal columns, which aren't used:

```
     58.748227047637      1.706925024727      1.969926745216      1.172480188569
     58.765118448029      1.764574952659      2.024711934591      0.985818683982
     58.782009848421      1.778186985806      1.981552371675      0.821115555364
     58.798901248812      1.857679446083      1.953751768414      0.762684335746
     58.815792649204      2.100941545552      1.993488781342      0.828694173498
     58.832684049596      2.487161578869      2.036762182277      0.952982807066
     58.849575449987      2.868666434813      1.982446694413      1.036565567367
     58.866466850379      3.067776712572      1.796326220465      1.020820656933
     58.883358250771      2.988433387902      1.525842938716      0.915424130568
     58.900249651162      2.648038300063      1.237155183735      0.765452827710
     58.917141051554      2.130027280535      0.960885497774      0.604584596087
     58.934032451946      1.535868700316      0.697240952098      0.443834462919
     58.950923852338      0.970699520686      0.452877545221      0.291449411667
```

In the strongest row the mean of xx, yy and zz is 1.96, so before any further broadening σ = 58.8 eV × (1.96/90) × 965 Å³/(ħc = 1973.3 eV Å) = 62.7 Mb, as 1 Å² is 100 Mb. The table's scale differs from the bands' by a constant, and on theirs that row is at 6.64 eV.

With the PAW file's arbitrary constant, the hole changes the energy by (-363.300) − (-370.247) = 6.947 eV, and the lowest empty level is at 4.759 eV. So on the scale with that constant, which isn't the photon's energy, the transitions begin at 11.706 eV. This site stands for Li3.

A hole in Li4's 1s shell, on a 2×2×2 mesh. The settings with the hole are below, and then the last cycles without it and with it.

(This output is printed above, under “Core-level photoemission of Na13Li5Cu4Ag2Cl24, polymorph F3”.)

The transitions use 720 bands on a 3×3×3 mesh, and are amplified 90 times. These are VASP's rows round the strongest, with the energy in eV on its own scale and ε₂ along xx, yy and zz, cut of the off-diagonal columns, which aren't used:

```
     58.788355990822      0.083480233569      0.262075593572      0.162952633143
     58.805329434873      0.183794057835      0.554488693412      0.295292214856
     58.822302878925      0.350310721329      1.000924016373      0.458618300980
     58.839276322976      0.578006011167      1.553973421153      0.631568186736
     58.856249767028      0.824412541548      2.088176931107      0.798886679886
     58.873223211079      1.016163654318      2.437854220464      0.951001407987
     58.890196655131      1.086010865980      2.473196703326      1.068470396957
     58.907170099182      1.012870901334      2.171911298454      1.112501662883
     58.924143543234      0.829092579595      1.639053191808      1.041849129022
     58.941116987285      0.596014285009      1.053828139133      0.850714026527
     58.958090431337      0.376231341534      0.574581524747      0.590430599045
     58.975063875388      0.217210745587      0.272356477002      0.343334961742
     58.992037319440      0.143925174811      0.134929050590      0.170481864540
```

In the strongest row the mean of xx, yy and zz is 1.54, so before any further broadening σ = 58.9 eV × (1.54/90) × 965 Å³/(ħc = 1973.3 eV Å) = 49.3 Mb, as 1 Å² is 100 Mb. The table's scale differs from the bands' by a constant, and on theirs that row is at 6.68 eV.

With the PAW file's arbitrary constant, the hole changes the energy by (-363.345) − (-370.247) = 6.902 eV, and the lowest empty level is at 4.639 eV. So on the scale with that constant, which isn't the photon's energy, the transitions begin at 11.542 eV. This site stands for Li4.

A hole in Na1's 1s shell, on a 2×2×2 mesh. The settings with the hole are below, and then the last cycles without it and with it.

(This output is printed above, under “Core-level photoemission of Na13Li5Cu4Ag2Cl24, polymorph F3”.)

The transitions use 720 bands on a 3×3×3 mesh, and are amplified 40000 times. These are VASP's rows round the strongest, with the energy in eV on its own scale and ε₂ along xx, yy and zz, cut of the off-diagonal columns, which aren't used:

```
   1040.988685196487      0.098349368710      0.314576210069      0.075628322615
   1041.014213874498      0.072675598953      0.338895835702      0.083526804772
   1041.039742552509      0.064579666261      0.392986135760      0.113087418140
   1041.065271230519      0.096898595432      0.483304630728      0.184478276933
   1041.090799908530      0.168741377699      0.526222435473      0.318832566032
   1041.116328586541      0.267999748956      0.487811286672      0.538128600783
   1041.141857264552      0.354594502784      0.420192275803      0.759911984310
   1041.167385942563      0.364847772939      0.348586115831      0.816121299164
   1041.192914620573      0.288178857951      0.286177405484      0.664172403897
   1041.218443298584      0.197510768120      0.282009429426      0.436107576224
   1041.243971976595      0.167474332228      0.328080781837      0.300236333549
   1041.269500654606      0.203001969993      0.333383670562      0.311649681418
   1041.295029332617      0.275719922956      0.272578313440      0.391180260550
```

In the strongest row the mean of xx, yy and zz is 0.512, so before any further broadening σ = 1041.1 eV × (0.512/40000) × 965 Å³/(ħc = 1973.3 eV Å) = 0.651 Mb, as 1 Å² is 100 Mb. The table's scale differs from the bands' by a constant, and on theirs that row is at 7.39 eV.

With the PAW file's arbitrary constant, the hole changes the energy by (-554.268) − (-370.210) = -184.058 eV, and the lowest empty level is at 4.689 eV. So on the scale with that constant, which isn't the photon's energy, the transitions begin at -179.368 eV. This site stands for Na1, Na4.

A hole in Na2's 1s shell, on a 2×2×2 mesh. The settings with the hole are below, and then the last cycles without it and with it.

(This output is printed above, under “Core-level photoemission of Na13Li5Cu4Ag2Cl24, polymorph F3”.)

The transitions use 720 bands on a 3×3×3 mesh, and are amplified 40000 times. These are VASP's rows round the strongest, with the energy in eV on its own scale and ε₂ along xx, yy and zz, cut of the off-diagonal columns, which aren't used:

```
   1041.392569261640      0.250097706513      0.323439274377      0.261291802730
   1041.418120388427      0.194639477046      0.407131427984      0.226263274151
   1041.443671515213      0.170679167879      0.524603980765      0.224196215292
   1041.469222641999      0.184281156148      0.615485039574      0.283370755305
   1041.494773768785      0.212461817712      0.634688376885      0.441831814034
   1041.520324895571      0.229803984195      0.589016553642      0.651702375017
   1041.545876022358      0.237471876175      0.527464769343      0.773297656103
   1041.571427149144      0.260117248013      0.489734894334      0.703940624836
   1041.596978275930      0.310787266090      0.469895273304      0.514588349517
   1041.622529402716      0.355721166094      0.474340201999      0.360148972442
   1041.648080529503      0.342857748923      0.524356670039      0.284316070489
   1041.673631656289      0.282266892898      0.572608522841      0.231693505922
   1041.699182783075      0.237442730824      0.563537384474      0.180828617376
```

In the strongest row the mean of xx, yy and zz is 0.513, so before any further broadening σ = 1041.5 eV × (0.513/40000) × 965 Å³/(ħc = 1973.3 eV Å) = 0.653 Mb, as 1 Å² is 100 Mb. The table's scale differs from the bands' by a constant, and on theirs that row is at 7.80 eV.

With the PAW file's arbitrary constant, the hole changes the energy by (-554.163) − (-370.210) = -183.953 eV, and the lowest empty level is at 4.600 eV. So on the scale with that constant, which isn't the photon's energy, the transitions begin at -179.353 eV. This site stands for Na2, Na8.

A hole in Na6's 1s shell, on a 2×2×2 mesh. The settings with the hole are below, and then the last cycles without it and with it.

(This output is printed above, under “Core-level photoemission of Na13Li5Cu4Ag2Cl24, polymorph F3”.)

The transitions use 720 bands on a 3×3×3 mesh, and are amplified 40000 times. These are VASP's rows round the strongest, with the energy in eV on its own scale and ε₂ along xx, yy and zz, cut of the off-diagonal columns, which aren't used:

```
   1040.970770446819      0.163974790876      0.276364345906      0.207458705118
   1040.996330383743      0.207619639776      0.395230008390      0.333056068096
   1041.021890320667      0.233992221125      0.594725222566      0.495795887209
   1041.047450257591      0.241757332068      0.761222071096      0.648036429716
   1041.073010194516      0.227703795592      0.752772520722      0.730550632191
   1041.098570131440      0.242045605729      0.642795594903      0.788399105586
   1041.124130068364      0.327574266959      0.595409570271      0.838930413514
   1041.149690005288      0.396014318284      0.555259616903      0.756701998338
   1041.175249942213      0.345468118939      0.430096504389      0.529138647076
   1041.200809879137      0.254833728639      0.322961457245      0.334159155135
   1041.226369816061      0.269149433165      0.322825359428      0.271732261901
   1041.251929752985      0.414915909971      0.381817732228      0.317842178377
   1041.277489689910      0.584790573347      0.405236953853      0.404791447823
```

In the strongest row the mean of xx, yy and zz is 0.587, so before any further broadening σ = 1041.1 eV × (0.587/40000) × 965 Å³/(ħc = 1973.3 eV Å) = 0.747 Mb, as 1 Å² is 100 Mb. The table's scale differs from the bands' by a constant, and on theirs that row is at 7.38 eV.

With the PAW file's arbitrary constant, the hole changes the energy by (-554.114) − (-370.211) = -183.902 eV, and the lowest empty level is at 4.535 eV. So on the scale with that constant, which isn't the photon's energy, the transitions begin at -179.368 eV. This site stands for Na6, Na13.

A hole in Na7's 1s shell, on a 2×2×2 mesh. The settings with the hole are below, and then the last cycles without it and with it.

(This output is printed above, under “Core-level photoemission of Na13Li5Cu4Ag2Cl24, polymorph F3”.)

The transitions use 720 bands on a 3×3×3 mesh, and are amplified 40000 times. These are VASP's rows round the strongest, with the energy in eV on its own scale and ε₂ along xx, yy and zz, cut of the off-diagonal columns, which aren't used:

```
   1041.253206366063      0.252580907371      0.606820121317      0.409817805701
   1041.278737170344      0.266386048379      0.428692254384      0.367365571306
   1041.304267974625      0.245883098716      0.260064090693      0.358165861421
   1041.329798778905      0.271803897157      0.206969690568      0.455566133833
   1041.355329583185      0.369096976153      0.296016812876      0.619184379656
   1041.380860387466      0.416877593860      0.475522447295      0.687404727890
   1041.406391191747      0.344836593798      0.660184970650      0.577183271209
   1041.431921996027      0.250278296060      0.732568316116      0.387697919446
   1041.457452800308      0.258512614244      0.637975989314      0.247363384662
   1041.482983604588      0.396295491123      0.483335395244      0.200047237082
   1041.508514408869      0.554588733135      0.405376870703      0.224473193107
   1041.534045213150      0.613061945584      0.410139657460      0.252895283919
   1041.559576017430      0.629732557298      0.400445251625      0.238162736345
```

In the strongest row the mean of xx, yy and zz is 0.527, so before any further broadening σ = 1041.4 eV × (0.527/40000) × 965 Å³/(ħc = 1973.3 eV Å) = 0.671 Mb, as 1 Å² is 100 Mb. The table's scale differs from the bands' by a constant, and on theirs that row is at 7.66 eV.

With the PAW file's arbitrary constant, the hole changes the energy by (-554.165) − (-370.213) = -183.951 eV, and the lowest empty level is at 4.598 eV. So on the scale with that constant, which isn't the photon's energy, the transitions begin at -179.353 eV. This site stands for Na7.

A hole in Na9's 1s shell, on a 2×2×2 mesh. The settings with the hole are below, and then the last cycles without it and with it.

(This output is printed above, under “Core-level photoemission of Na13Li5Cu4Ag2Cl24, polymorph F3”.)

The transitions use 720 bands on a 3×3×3 mesh, and are amplified 40000 times. These are VASP's rows round the strongest, with the energy in eV on its own scale and ε₂ along xx, yy and zz, cut of the off-diagonal columns, which aren't used:

```
   1040.932662663078      0.067435844508      0.064098698296      0.132068156432
   1040.958213793027      0.040643160361      0.032497081464      0.057198894568
   1040.983764922975      0.062665023555      0.041402080369      0.052757041989
   1041.009316052924      0.178825552212      0.127081065733      0.155370182906
   1041.034867182872      0.392213185838      0.299622844853      0.383097716673
   1041.060418312821      0.625205745230      0.470360011036      0.630602757886
   1041.085969442770      0.765121288880      0.504045474079      0.707134569510
   1041.111520572718      0.747117555274      0.392275608137      0.575549995866
   1041.137071702667      0.627112721027      0.261783516327      0.402435214525
   1041.162622832615      0.523009957850      0.212414911163      0.346615990214
   1041.188173962564      0.483507749487      0.241326140210      0.430740607518
   1041.213725092513      0.483812149401      0.287233699414      0.561214844104
   1041.239276222461      0.510704404260      0.316845479727      0.619903304079
```

In the strongest row the mean of xx, yy and zz is 0.659, so before any further broadening σ = 1041.1 eV × (0.659/40000) × 965 Å³/(ħc = 1973.3 eV Å) = 0.838 Mb, as 1 Å² is 100 Mb. The table's scale differs from the bands' by a constant, and on theirs that row is at 7.34 eV.

With the PAW file's arbitrary constant, the hole changes the energy by (-554.088) − (-370.216) = -183.872 eV, and the lowest empty level is at 4.495 eV. So on the scale with that constant, which isn't the photon's energy, the transitions begin at -179.377 eV. This site stands for Na9.

A hole in Na10's 1s shell, on a 2×2×2 mesh. The settings with the hole are below, and then the last cycles without it and with it.

(This output is printed above, under “Core-level photoemission of Na13Li5Cu4Ag2Cl24, polymorph F3”.)

The transitions use 720 bands on a 3×3×3 mesh, and are amplified 40000 times. These are VASP's rows round the strongest, with the energy in eV on its own scale and ε₂ along xx, yy and zz, cut of the off-diagonal columns, which aren't used:

```
   1041.305979252685      0.710315452171      0.383384582671      0.282516824042
   1041.331528090980      0.841006763240      0.301892065676      0.221761934933
   1041.357076929275      0.836996605656      0.230918182500      0.262190914134
   1041.382625767570      0.717583031714      0.229843667993      0.390947299842
   1041.408174605865      0.636350209776      0.335510356606      0.559088721299
   1041.433723444160      0.661007797575      0.527509797015      0.683995621105
   1041.459272282455      0.712203784774      0.705236652243      0.683945404968
   1041.484821120750      0.715912752048      0.743465245880      0.554298829896
   1041.510369959045      0.698107971171      0.662937569228      0.405828472215
   1041.535918797340      0.696104457886      0.578299120335      0.325287493256
   1041.561467635635      0.638669786312      0.491463908339      0.276470415176
   1041.587016473930      0.494056491450      0.377303990790      0.217035314185
   1041.612565312226      0.356381389207      0.290994476906      0.171090089746
```

In the strongest row the mean of xx, yy and zz is 0.7, so before any further broadening σ = 1041.5 eV × (0.7/40000) × 965 Å³/(ħc = 1973.3 eV Å) = 0.892 Mb, as 1 Å² is 100 Mb. The table's scale differs from the bands' by a constant, and on theirs that row is at 7.71 eV.

With the PAW file's arbitrary constant, the hole changes the energy by (-554.135) − (-370.214) = -183.921 eV, and the lowest empty level is at 4.614 eV. So on the scale with that constant, which isn't the photon's energy, the transitions begin at -179.306 eV. This site stands for Na10.

A hole in Na11's 1s shell, on a 2×2×2 mesh. The settings with the hole are below, and then the last cycles without it and with it.

(This output is printed above, under “Core-level photoemission of Na13Li5Cu4Ag2Cl24, polymorph F3”.)

The transitions use 720 bands on a 3×3×3 mesh, and are amplified 40000 times. These are VASP's rows round the strongest, with the energy in eV on its own scale and ε₂ along xx, yy and zz, cut of the off-diagonal columns, which aren't used:

```
   1041.141818663965      0.358379651031      0.179528443987      0.460115616046
   1041.167364995904      0.356214227236      0.263423777333      0.394020321684
   1041.192911327843      0.359496505509      0.317562310638      0.355052089676
   1041.218457659782      0.387522338922      0.303966460160      0.365222580949
   1041.244003991721      0.517027765033      0.281068043199      0.423307261454
   1041.269550323661      0.738803596370      0.299360016483      0.489969670929
   1041.295096655600      0.893435041461      0.316611741637      0.513501163372
   1041.320642987539      0.842429453382      0.282976108004      0.480200383336
   1041.346189319478      0.653667317595      0.231623061458      0.428422654264
   1041.371735651418      0.493736990405      0.236551808975      0.408280319157
   1041.397281983357      0.408805076642      0.286633939356      0.414168490185
   1041.422828315296      0.364642964616      0.302482032163      0.397536146284
   1041.448374647235      0.355901813514      0.278623611969      0.340776023372
```

In the strongest row the mean of xx, yy and zz is 0.575, so before any further broadening σ = 1041.3 eV × (0.575/40000) × 965 Å³/(ħc = 1973.3 eV Å) = 0.731 Mb, as 1 Å² is 100 Mb. The table's scale differs from the bands' by a constant, and on theirs that row is at 7.55 eV.

With the PAW file's arbitrary constant, the hole changes the energy by (-554.158) − (-370.211) = -183.947 eV, and the lowest empty level is at 4.575 eV. So on the scale with that constant, which isn't the photon's energy, the transitions begin at -179.372 eV. This site stands for Na11.

A hole in Na12's 1s shell, on a 2×2×2 mesh. The settings with the hole are below, and then the last cycles without it and with it.

(This output is printed above, under “Core-level photoemission of Na13Li5Cu4Ag2Cl24, polymorph F3”.)

The transitions use 720 bands on a 3×3×3 mesh, and are amplified 40000 times. These are VASP's rows round the strongest, with the energy in eV on its own scale and ε₂ along xx, yy and zz, cut of the off-diagonal columns, which aren't used:

```
   1041.024310177225      0.155889896742      0.367342386010      0.323641673879
   1041.049882487556      0.227884812895      0.297375478750      0.245132235536
   1041.075454797887      0.278472859162      0.232277074105      0.188896153428
   1041.101027108218      0.355452929805      0.205930468693      0.166071274074
   1041.126599418549      0.539606530541      0.265225130003      0.213103508550
   1041.152171728879      0.746243134919      0.378061414403      0.306397272990
   1041.177744039210      0.800551343385      0.440606687719      0.349247291170
   1041.203316349541      0.717165138355      0.429167838134      0.313678573191
   1041.228888659872      0.655594257875      0.410259435956      0.264189972968
   1041.254460970203      0.621497330172      0.395642709598      0.239550547138
   1041.280033280534      0.528898972496      0.361861872555      0.242560191396
   1041.305605590865      0.414175336425      0.331443086265      0.295337881401
   1041.331177901196      0.376584501383      0.306386485356      0.406484499733
```

In the strongest row the mean of xx, yy and zz is 0.53, so before any further broadening σ = 1041.2 eV × (0.53/40000) × 965 Å³/(ħc = 1973.3 eV Å) = 0.675 Mb, as 1 Å² is 100 Mb. The table's scale differs from the bands' by a constant, and on theirs that row is at 7.43 eV.

With the PAW file's arbitrary constant, the hole changes the energy by (-554.012) − (-370.216) = -183.796 eV, and the lowest empty level is at 4.475 eV. So on the scale with that constant, which isn't the photon's energy, the transitions begin at -179.321 eV. This site stands for Na3, Na5, Na12.

A hole in Cl5's 1s shell, on a 2×2×2 mesh. The settings with the hole are below, and then the last cycles without it and with it.

```
ENCUT = 450
LREAL = Auto
NBANDS = 134
ISMEAR = 0
SIGMA = 0.03
METAGGA = R2SCAN
ICORELEVEL = 2
CLNT = 3
CLN = 1
CLL = 0
CLZ = 1
NELECT = 252.0

       N       E                     dE             d eps       ncg     rms          rms(c)
DAV:   7    -0.370256269287E+03    0.12055E-03   -0.11273E-03  3240   0.198E-01    0.525E-02
DAV:   8    -0.370256233962E+03    0.35325E-04   -0.11873E-04  1605   0.128E-01
   1 F= -.37025623E+03 E0= -.37025623E+03  d E =-.309226E-20
the core state eigenenergies are
  19-  1s  -2775.3174  2s   -253.3765  2p   -192.2635

       N       E                     dE             d eps       ncg     rms          rms(c)
DAV:  14    -0.345461752993E+03    0.11675E-04   -0.20338E-03  2850   0.133E-01    0.595E-02
DAV:  15    -0.345461787444E+03   -0.34452E-04   -0.19491E-04  1830   0.653E-02
   1 F= -.34546179E+03 E0= -.34546179E+03  d E =-.173082E-24
```

The transitions use 720 bands on a 3×3×3 mesh, and are amplified 300000 times. These are VASP's rows round the strongest, with the energy in eV on its own scale and ε₂ along xx, yy and zz, cut of the off-diagonal columns, which aren't used:

```
   2760.806725128381      0.625353461001      0.603151308427      0.769412769305
   2760.829810447355      0.525155405286      0.536226203374      0.711826474803
   2760.852895766329      0.450115461258      0.503089037816      0.670688014821
   2760.875981085303      0.469462200495      0.502350480385      0.668720695796
   2760.899066404277      0.614696364598      0.518618360909      0.711670170790
   2760.922151723251      0.827987099408      0.533843380211      0.777151980402
   2760.945237042225      0.958391228378      0.517557101012      0.822380732914
   2760.968322361199      0.900543348169      0.470660203068      0.822554840906
   2760.991407680173      0.720865195580      0.438129836031      0.762176271175
   2761.014492999147      0.558761521191      0.438599217040      0.658220161967
   2761.037578318121      0.468947706081      0.443300100961      0.603609763946
   2761.060663637095      0.435046779710      0.438334990062      0.672005394866
   2761.083748956069      0.443754452195      0.446621122978      0.827637193679
```

In the strongest row the mean of xx, yy and zz is 0.766, so before any further broadening σ = 2760.9 eV × (0.766/300000) × 965 Å³/(ħc = 1973.3 eV Å) = 0.345 Mb, as 1 Å² is 100 Mb. The table's scale differs from the bands' by a constant, and on theirs that row is at 9.73 eV.

With the PAW file's arbitrary constant, the hole changes the energy by (-345.462) − (-370.256) = 24.794 eV, and the lowest empty level is at 5.141 eV. So on the scale with that constant, which isn't the photon's energy, the transitions begin at 29.935 eV. This site stands for Cl2, Cl3, Cl5, Cl9, Cl14, Cl17, Cl18.

A hole in Cl7's 1s shell, on a 2×2×2 mesh. The settings with the hole are below, and then the last cycles without it and with it.

```
ENCUT = 450
LREAL = Auto
NBANDS = 134
ISMEAR = 0
SIGMA = 0.03
METAGGA = R2SCAN
ICORELEVEL = 2
CLNT = 3
CLN = 1
CLL = 0
CLZ = 1
NELECT = 252.0

       N       E                     dE             d eps       ncg     rms          rms(c)
DAV:   7    -0.370254081742E+03    0.12838E-03   -0.11463E-03  3240   0.192E-01    0.566E-02
DAV:   8    -0.370254044054E+03    0.37688E-04   -0.10809E-04  1590   0.123E-01
   1 F= -.37025404E+03 E0= -.37025404E+03  d E =-.137781E-19
the core state eigenenergies are
  19-  1s  -2776.0830  2s   -254.0960  2p   -192.9871

       N       E                     dE             d eps       ncg     rms          rms(c)
DAV:  14    -0.345104596856E+03    0.11291E-03   -0.92201E-04  3240   0.175E-01    0.747E-02
DAV:  15    -0.345104597760E+03   -0.90318E-06   -0.23591E-04  2130   0.731E-02
   1 F= -.34510460E+03 E0= -.34510460E+03  d E =-.199196E-11
```

The transitions use 720 bands on a 3×3×3 mesh, and are amplified 300000 times. These are VASP's rows round the strongest, with the energy in eV on its own scale and ε₂ along xx, yy and zz, cut of the off-diagonal columns, which aren't used:

```
   2756.691838303325      0.037993846982      0.000782976456      0.022805394639
   2756.714896595057      0.166015695855      0.003353465567      0.099287788146
   2756.737954886788      0.505426322185      0.009822324669      0.303058221412
   2756.761013178520      1.127710182319      0.020542686002      0.684691473602
   2756.784071470252      1.971095377836      0.032960060067      1.223306026967
   2756.807129761983      2.829428059269      0.043707202574      1.797822232138
   2756.830188053715      3.325508322527      0.048914572159      2.154763017057
   2756.853246345446      3.138996446195      0.044873058184      2.084211788192
   2756.876304637178      2.462354549984      0.033679544002      1.719831843665
   2756.899362928909      1.814237728213      0.022530818232      1.375500170058
   2756.922421220641      1.426299643317      0.016160649373      1.152394262614
   2756.945479512372      1.218545809614      0.015356179573      0.979997036459
   2756.968537804104      1.096407143679      0.018279887711      0.829238185464
```

In the strongest row the mean of xx, yy and zz is 1.84, so before any further broadening σ = 2756.8 eV × (1.84/300000) × 965 Å³/(ħc = 1973.3 eV Å) = 0.828 Mb, as 1 Å² is 100 Mb. The table's scale differs from the bands' by a constant, and on theirs that row is at 5.61 eV.

With the PAW file's arbitrary constant, the hole changes the energy by (-345.105) − (-370.254) = 25.149 eV, and the lowest empty level is at 4.580 eV. So on the scale with that constant, which isn't the photon's energy, the transitions begin at 29.729 eV. This site stands for Cl7, Cl12.

A hole in Cl8's 1s shell, on a 2×2×2 mesh. The settings with the hole are below, and then the last cycles without it and with it.

```
ENCUT = 450
LREAL = Auto
NBANDS = 134
ISMEAR = 0
SIGMA = 0.03
METAGGA = R2SCAN
ICORELEVEL = 2
CLNT = 3
CLN = 1
CLL = 0
CLZ = 1
NELECT = 252.0

       N       E                     dE             d eps       ncg     rms          rms(c)
DAV:   7    -0.370256922357E+03    0.12198E-03   -0.11822E-03  3240   0.194E-01    0.566E-02
DAV:   8    -0.370256881546E+03    0.40811E-04   -0.12463E-04  1620   0.130E-01
   1 F= -.37025688E+03 E0= -.37025688E+03  d E =-.820150E-20
the core state eigenenergies are
  19-  1s  -2775.5801  2s   -253.6485  2p   -192.5347

       N       E                     dE             d eps       ncg     rms          rms(c)
DAV:  12    -0.345007059714E+03    0.45995E-04   -0.65615E-04  2700   0.895E-02    0.740E-02
DAV:  13    -0.345007049282E+03    0.10433E-04   -0.24096E-04  2145   0.492E-02
   1 F= -.34500705E+03 E0= -.34500705E+03  d E =-.272214E-11
```

The transitions use 720 bands on a 3×3×3 mesh, and are amplified 300000 times. These are VASP's rows round the strongest, with the energy in eV on its own scale and ε₂ along xx, yy and zz, cut of the off-diagonal columns, which aren't used:

```
   2759.390654676555      0.769871647260      0.825470385877      0.485681433273
   2759.413786477687      0.847457274574      0.710016681527      0.508346569126
   2759.436918278818      0.943890640590      0.672759448977      0.508473268887
   2759.460050079949      1.055857805067      0.735823325940      0.518854780466
   2759.483181881080      1.159688766945      0.856473293589      0.531031578038
   2759.506313682212      1.255275312126      0.977867131625      0.532380126878
   2759.529445483343      1.307224223225      1.053047113080      0.547734256015
   2759.552577284474      1.222673094392      1.022915749006      0.580078320262
   2759.575709085605      1.019162004075      0.896280155870      0.625029058263
   2759.598840886737      0.859991104760      0.799170226680      0.735953913534
   2759.621972687868      0.820862232348      0.804847362090      0.909358615454
   2759.645104489000      0.798266468759      0.816110792285      0.990843803899
   2759.668236290131      0.699369809676      0.720468588296      0.879265568428
```

In the strongest row the mean of xx, yy and zz is 0.969, so before any further broadening σ = 2759.5 eV × (0.969/300000) × 965 Å³/(ħc = 1973.3 eV Å) = 0.436 Mb, as 1 Å² is 100 Mb. The table's scale differs from the bands' by a constant, and on theirs that row is at 8.31 eV.

With the PAW file's arbitrary constant, the hole changes the energy by (-345.007) − (-370.257) = 25.250 eV, and the lowest empty level is at 5.081 eV. So on the scale with that constant, which isn't the photon's energy, the transitions begin at 30.331 eV. This site stands for Cl8, Cl16.

A hole in Cl13's 1s shell, on a 2×2×2 mesh. The settings with the hole are below, and then the last cycles without it and with it.

```
ENCUT = 450
LREAL = Auto
NBANDS = 134
ISMEAR = 0
SIGMA = 0.03
METAGGA = R2SCAN
ICORELEVEL = 2
CLNT = 3
CLN = 1
CLL = 0
CLZ = 1
NELECT = 252.0

       N       E                     dE             d eps       ncg     rms          rms(c)
DAV:   7    -0.370254618412E+03    0.12658E-03   -0.11706E-03  3240   0.189E-01    0.574E-02
DAV:   8    -0.370254578363E+03    0.40049E-04   -0.11339E-04  1590   0.125E-01
   1 F= -.37025458E+03 E0= -.37025458E+03  d E =-.940729E-20
the core state eigenenergies are
  19-  1s  -2775.6912  2s   -253.7169  2p   -192.6070

       N       E                     dE             d eps       ncg     rms          rms(c)
DAV:  16    -0.345421242531E+03    0.11683E-03   -0.74223E-04  3615   0.118E-01    0.551E-02
DAV:  17    -0.345421285142E+03   -0.42611E-04   -0.40735E-04  2280   0.703E-02
   1 F= -.34542129E+03 E0= -.34542129E+03  d E =-.504775E-12
```

The transitions use 720 bands on a 3×3×3 mesh, and are amplified 300000 times. These are VASP's rows round the strongest, with the energy in eV on its own scale and ε₂ along xx, yy and zz, cut of the off-diagonal columns, which aren't used:

```
   2756.766514813365      0.003466480155      0.002217253385      0.000214515151
   2756.789564088932      0.024442381944      0.015716990714      0.001424745673
   2756.812613364501      0.118642403213      0.077284640261      0.006461509121
   2756.835662640069      0.401534772653      0.267139357675      0.020268244953
   2756.858711915636      0.960060008967      0.655755378274      0.044568003333
   2756.881761191205      1.641561269069      1.149177455026      0.069568614145
   2756.904810466773      2.029798592446      1.440187374579      0.077967225546
   2756.927859742340      1.841558559607      1.297979950623      0.063684198903
   2756.950909017909      1.272437693437      0.869833085135      0.039645684682
   2756.973958293477      0.756109160020      0.496129024980      0.022159444543
   2756.997007569044      0.489469564236      0.318120205123      0.014999555478
   2757.020056844613      0.357670934378      0.237090323957      0.011779280970
   2757.043106120181      0.225702568665      0.151410559039      0.007646263729
```

In the strongest row the mean of xx, yy and zz is 1.18, so before any further broadening σ = 2756.9 eV × (1.18/300000) × 965 Å³/(ħc = 1973.3 eV Å) = 0.531 Mb, as 1 Å² is 100 Mb. The table's scale differs from the bands' by a constant, and on theirs that row is at 5.69 eV.

With the PAW file's arbitrary constant, the hole changes the energy by (-345.421) − (-370.255) = 24.833 eV, and the lowest empty level is at 4.668 eV. So on the scale with that constant, which isn't the photon's energy, the transitions begin at 29.501 eV. This site stands for Cl10, Cl13.

A hole in Cl15's 1s shell, on a 2×2×2 mesh. The settings with the hole are below, and then the last cycles without it and with it.

```
ENCUT = 450
LREAL = Auto
NBANDS = 134
ISMEAR = 0
SIGMA = 0.03
METAGGA = R2SCAN
ICORELEVEL = 2
CLNT = 3
CLN = 1
CLL = 0
CLZ = 1
NELECT = 252.0

       N       E                     dE             d eps       ncg     rms          rms(c)
DAV:   7    -0.370254600314E+03    0.12463E-03   -0.12401E-03  3240   0.186E-01    0.606E-02
DAV:   8    -0.370254558120E+03    0.42193E-04   -0.12545E-04  1650   0.127E-01
   1 F= -.37025456E+03 E0= -.37025456E+03  d E =-.115237E-19
the core state eigenenergies are
  19-  1s  -2775.9116  2s   -253.9287  2p   -192.8194

       N       E                     dE             d eps       ncg     rms          rms(c)
DAV:  16    -0.344966624373E+03   -0.62181E-04   -0.47298E-04  2700   0.774E-02    0.466E-02
DAV:  17    -0.344966621053E+03    0.33201E-05   -0.35208E-05  1500   0.462E-02
   1 F= -.34496662E+03 E0= -.34496662E+03  d E =-.948482E-16
```

The transitions use 720 bands on a 3×3×3 mesh, and are amplified 300000 times. These are VASP's rows round the strongest, with the energy in eV on its own scale and ε₂ along xx, yy and zz, cut of the off-diagonal columns, which aren't used:

```
   2758.529931887748      0.484527666149      0.458127907624      0.153101268815
   2758.553029241826      0.508693171656      0.349418065278      0.130845516708
   2758.576126595904      0.580213749676      0.289947013518      0.110519690240
   2758.599223949982      0.719530715385      0.316926744741      0.104589535417
   2758.622321304060      0.888757188058      0.402240306221      0.116861489676
   2758.645418658138      1.000744921922      0.516889079383      0.145633919538
   2758.668516012216      0.988820028345      0.621383859970      0.189537146291
   2758.691613366294      0.893481526564      0.659510402763      0.243601617202
   2758.714710720372      0.803828399944      0.603600983228      0.283403277658
   2758.737808074450      0.755189744923      0.480779565385      0.275684014752
   2758.760905428528      0.764382111276      0.366076703247      0.224350911517
   2758.784002782606      0.857259067579      0.356383904199      0.175122002660
   2758.807100136684      0.974363006145      0.483983321428      0.156569108978
```

In the strongest row the mean of xx, yy and zz is 0.6, so before any further broadening σ = 2758.7 eV × (0.6/300000) × 965 Å³/(ħc = 1973.3 eV Å) = 0.27 Mb, as 1 Å² is 100 Mb. The table's scale differs from the bands' by a constant, and on theirs that row is at 7.45 eV.

With the PAW file's arbitrary constant, the hole changes the energy by (-344.967) − (-370.255) = 25.288 eV, and the lowest empty level is at 4.880 eV. So on the scale with that constant, which isn't the photon's energy, the transitions begin at 30.168 eV. This site stands for Cl4, Cl11, Cl15, Cl19, Cl23.

A hole in Cl20's 1s shell, on a 2×2×2 mesh. The settings with the hole are below, and then the last cycles without it and with it.

```
ENCUT = 450
LREAL = Auto
NBANDS = 134
ISMEAR = 0
SIGMA = 0.03
METAGGA = R2SCAN
ICORELEVEL = 2
CLNT = 3
CLN = 1
CLL = 0
CLZ = 1
NELECT = 252.0

       N       E                     dE             d eps       ncg     rms          rms(c)
DAV:   7    -0.370253393737E+03    0.12692E-03   -0.12533E-03  3240   0.200E-01    0.612E-02
DAV:   8    -0.370253352330E+03    0.41406E-04   -0.13091E-04  1635   0.132E-01
   1 F= -.37025335E+03 E0= -.37025335E+03  d E =-.126892E-19
the core state eigenenergies are
  19-  1s  -2775.9825  2s   -254.0088  2p   -192.8986

       N       E                     dE             d eps       ncg     rms          rms(c)
DAV:  16    -0.344910184056E+03    0.52517E-04   -0.10833E-03  3135   0.134E-01    0.351E-02
DAV:  17    -0.344910189272E+03   -0.52154E-05   -0.10039E-04  1620   0.398E-02
   1 F= -.34491019E+03 E0= -.34491019E+03  d E =-.117430E-12
```

The transitions use 720 bands on a 3×3×3 mesh, and are amplified 300000 times. These are VASP's rows round the strongest, with the energy in eV on its own scale and ε₂ along xx, yy and zz, cut of the off-diagonal columns, which aren't used:

```
   2757.969208270489      0.112989705476      0.076264707569      0.196766447562
   2757.992308886949      0.104649557158      0.046732294650      0.219386759869
   2758.015409503409      0.141277846850      0.042978945481      0.318009560487
   2758.038510119869      0.238315899576      0.056126271945      0.506998587221
   2758.061610736330      0.410958666007      0.081547476241      0.812682322917
   2758.084711352790      0.614185043774      0.111020585112      1.139917831061
   2758.107811969250      0.747837054075      0.129939499854      1.278975148496
   2758.130912585711      0.757998321238      0.130565410159      1.140978809702
   2758.154013202171      0.657421666446      0.113294782450      0.840672403532
   2758.177113818631      0.475391181297      0.080921902206      0.524356027771
   2758.200214435092      0.280763498375      0.045717749391      0.281792617311
   2758.223315051552      0.163583045175      0.024538747519      0.163212674353
   2758.246415668012      0.141560696535      0.022863461794      0.159525073425
```

In the strongest row the mean of xx, yy and zz is 0.719, so before any further broadening σ = 2758.1 eV × (0.719/300000) × 965 Å³/(ħc = 1973.3 eV Å) = 0.323 Mb, as 1 Å² is 100 Mb. The table's scale differs from the bands' by a constant, and on theirs that row is at 6.89 eV.

With the PAW file's arbitrary constant, the hole changes the energy by (-344.910) − (-370.253) = 25.343 eV, and the lowest empty level is at 4.731 eV. So on the scale with that constant, which isn't the photon's energy, the transitions begin at 30.074 eV. This site stands for Cl6, Cl20.

A hole in Cl22's 1s shell, on a 2×2×2 mesh. The settings with the hole are below, and then the last cycles without it and with it.

```
ENCUT = 450
LREAL = Auto
NBANDS = 134
ISMEAR = 0
SIGMA = 0.03
METAGGA = R2SCAN
ICORELEVEL = 2
CLNT = 3
CLN = 1
CLL = 0
CLZ = 1
NELECT = 252.0

       N       E                     dE             d eps       ncg     rms          rms(c)
DAV:   7    -0.370254762555E+03    0.12479E-03   -0.11604E-03  3240   0.190E-01    0.569E-02
DAV:   8    -0.370254723878E+03    0.38677E-04   -0.11182E-04  1605   0.123E-01
   1 F= -.37025472E+03 E0= -.37025472E+03  d E =-.649768E-20
the core state eigenenergies are
  19-  1s  -2775.7634  2s   -253.7669  2p   -192.6589

       N       E                     dE             d eps       ncg     rms          rms(c)
DAV:  13    -0.345323627841E+03    0.61346E-04   -0.88006E-04  3315   0.166E-01    0.147E-01
DAV:  14    -0.345323597013E+03    0.30828E-04   -0.10171E-04  1560   0.442E-02
   1 F= -.34532360E+03 E0= -.34532360E+03  d E =-.145139E-18
```

The transitions use 720 bands on a 3×3×3 mesh, and are amplified 300000 times. These are VASP's rows round the strongest, with the energy in eV on its own scale and ε₂ along xx, yy and zz, cut of the off-diagonal columns, which aren't used:

```
   2756.804942672076      0.002894269886      0.000741406358      0.001480765535
   2756.827996996687      0.020476595184      0.005335723108      0.010597470393
   2756.851051321296      0.098388376437      0.026248417932      0.051638301677
   2756.874105645906      0.325316370621      0.089572046394      0.173541128621
   2756.897159970516      0.753047086392      0.216203151568      0.408824227974
   2756.920214295126      1.247208139721      0.378556975434      0.688445270056
   2756.943268619736      1.514766909290      0.494718006181      0.846520320125
   2756.966322944346      1.379406758834      0.493483428133      0.775013680559
   2756.989377268956      0.960107604222      0.379068395393      0.540734713514
   2757.012431593566      0.541584796428      0.229434486592      0.313393518752
   2757.035485918176      0.312003372171      0.126151068146      0.198772310347
   2757.058540242786      0.244372129210      0.084045706394      0.166697124442
   2757.081594567395      0.217799152121      0.067952403956      0.139746259043
```

In the strongest row the mean of xx, yy and zz is 0.952, so before any further broadening σ = 2756.9 eV × (0.952/300000) × 965 Å³/(ħc = 1973.3 eV Å) = 0.428 Mb, as 1 Å² is 100 Mb. The table's scale differs from the bands' by a constant, and on theirs that row is at 5.73 eV.

With the PAW file's arbitrary constant, the hole changes the energy by (-345.324) − (-370.255) = 24.931 eV, and the lowest empty level is at 4.782 eV. So on the scale with that constant, which isn't the photon's energy, the transitions begin at 29.713 eV. This site stands for Cl1, Cl21, Cl22.

A hole in Cl24's 1s shell, on a 2×2×2 mesh. The settings with the hole are below, and then the last cycles without it and with it.

```
ENCUT = 450
LREAL = Auto
NBANDS = 134
ISMEAR = 0
SIGMA = 0.03
METAGGA = R2SCAN
ICORELEVEL = 2
CLNT = 3
CLN = 1
CLL = 0
CLZ = 1
NELECT = 252.0

       N       E                     dE             d eps       ncg     rms          rms(c)
DAV:   7    -0.370256236445E+03    0.12230E-03   -0.11913E-03  3240   0.199E-01    0.572E-02
DAV:   8    -0.370256195559E+03    0.40885E-04   -0.12584E-04  1605   0.132E-01
   1 F= -.37025620E+03 E0= -.37025620E+03  d E =-.890300E-20
the core state eigenenergies are
  19-  1s  -2775.6444  2s   -253.6952  2p   -192.5829

       N       E                     dE             d eps       ncg     rms          rms(c)
DAV:  12    -0.345195768037E+03    0.50022E-05   -0.87946E-04  2910   0.117E-01    0.132E-01
DAV:  13    -0.345195764316E+03    0.37209E-05   -0.12561E-04  1725   0.536E-02
   1 F= -.34519576E+03 E0= -.34519576E+03  d E =-.234574E-15
```

The transitions use 720 bands on a 3×3×3 mesh, and are amplified 300000 times. These are VASP's rows round the strongest, with the energy in eV on its own scale and ε₂ along xx, yy and zz, cut of the off-diagonal columns, which aren't used:

```
   2759.528182934256      0.634434827741      0.760517187029      0.682014087931
   2759.551276937084      0.702115909906      0.848558853202      0.722743891331
   2759.574370939913      0.746223631426      0.834435698270      0.809386646771
   2759.597464942741      0.811585849975      0.779610424537      0.928464462377
   2759.620558945569      0.909676681313      0.775570245244      1.022975513405
   2759.643652948398      1.015850848730      0.882668179363      1.030947027261
   2759.666746951226      1.093463228455      1.067316125094      0.926817607728
   2759.689840954054      1.086975771586      1.203020761690      0.745537719747
   2759.712934956883      0.979483058594      1.185987402582      0.560034348045
   2759.736028959711      0.834947709172      1.039201002716      0.430922529870
   2759.759122962539      0.703527222182      0.867640315949      0.386240560747
   2759.782216965368      0.573031548577      0.739736505473      0.409530540000
   2759.805310968196      0.449781318753      0.650697662867      0.435133218236
```

In the strongest row the mean of xx, yy and zz is 1.03, so before any further broadening σ = 2759.7 eV × (1.03/300000) × 965 Å³/(ħc = 1973.3 eV Å) = 0.463 Mb, as 1 Å² is 100 Mb. The table's scale differs from the bands' by a constant, and on theirs that row is at 8.45 eV.

With the PAW file's arbitrary constant, the hole changes the energy by (-345.196) − (-370.256) = 25.060 eV, and the lowest empty level is at 4.891 eV. So on the scale with that constant, which isn't the photon's energy, the transitions begin at 29.952 eV. This site stands for Cl24.

A hole in Cu1's 1s shell, on a 2×2×2 mesh. The settings with the hole are below, and then the last cycles without it and with it.

```
ENCUT = 450
LREAL = Auto
NBANDS = 134
ISMEAR = 0
SIGMA = 0.03
METAGGA = R2SCAN
ICORELEVEL = 2
CLNT = 4
CLN = 1
CLL = 0
CLZ = 1
NELECT = 252.0

       N       E                     dE             d eps       ncg     rms          rms(c)
DAV:   7    -0.370271329726E+03    0.60898E-04   -0.54163E-04  2445   0.150E-01    0.353E-02
DAV:   8    -0.370271311189E+03    0.18537E-04   -0.74613E-05  1680   0.750E-02
   1 F= -.37027131E+03 E0= -.37027131E+03  d E =-.302555E-16
the core state eigenenergies are
  43-  1s  -8905.3312  2s  -1075.6500  2p   -931.3040  3s   -116.0176  3p    -72.6742

       N       E                     dE             d eps       ncg     rms          rms(c)
DAV:  14    -0.428733238148E+03   -0.57819E-04   -0.59335E-04  2745   0.811E-02    0.369E-02
DAV:  15    -0.428733241174E+03   -0.30261E-05   -0.29124E-05  1440   0.402E-02
   1 F= -.42873324E+03 E0= -.42873324E+03  d E =-.768005E-15
```

The transitions use 720 bands on a 3×3×3 mesh, and are amplified 3e+06 times. These are VASP's rows round the strongest, with the energy in eV on its own scale and ε₂ along xx, yy and zz, cut of the off-diagonal columns, which aren't used:

```
   8856.366627960224      0.166231577789      0.724212327489      0.846544308009
   8856.390641351991      0.135352978823      0.525309762118      0.474856013925
   8856.414654743758      0.189158283130      0.675666369508      0.312752598528
   8856.438668135523      0.385661163096      1.345951753564      0.372972291968
   8856.462681527290      0.738186445971      2.421711648447      0.544551067689
   8856.486694919056      1.097232819654      3.381541216428      0.657521300913
   8856.510708310823      1.193060290795      3.672554331490      0.658393439039
   8856.534721702588      0.964350591002      3.306057031984      0.613157153162
   8856.558735094355      0.641104770856      2.681917811929      0.537334100656
   8856.582748486122      0.399116221290      1.962331919236      0.393586208558
   8856.606761877889      0.227630032872      1.166052837824      0.215887262603
   8856.630775269654      0.102412265762      0.503842712887      0.084604257210
   8856.654788661421      0.038267274779      0.150078547602      0.030663293942
```

In the strongest row the mean of xx, yy and zz is 1.84, so before any further broadening σ = 8856.5 eV × (1.84/3e+06) × 965 Å³/(ħc = 1973.3 eV Å) = 0.266 Mb, as 1 Å² is 100 Mb. The table's scale differs from the bands' by a constant, and on theirs that row is at 6.07 eV.

With the PAW file's arbitrary constant, the hole changes the energy by (-428.733) − (-370.271) = -58.462 eV, and the lowest empty level is at 4.283 eV. So on the scale with that constant, which isn't the photon's energy, the transitions begin at -54.179 eV. This site stands for Cu1.

A hole in Cu2's 1s shell, on a 2×2×2 mesh. The settings with the hole are below, and then the last cycles without it and with it.

```
ENCUT = 450
LREAL = Auto
NBANDS = 134
ISMEAR = 0
SIGMA = 0.03
METAGGA = R2SCAN
ICORELEVEL = 2
CLNT = 4
CLN = 1
CLL = 0
CLZ = 1
NELECT = 252.0

       N       E                     dE             d eps       ncg     rms          rms(c)
DAV:   6    -0.370266209602E+03    0.94490E-04   -0.11071E-03  3150   0.272E-01    0.902E-02
DAV:   7    -0.370266169483E+03    0.40119E-04   -0.41681E-04  2370   0.143E-01
   1 F= -.37026617E+03 E0= -.37026617E+03  d E =-.837075E-19
the core state eigenenergies are
  43-  1s  -8905.0128  2s  -1075.3140  2p   -930.9677  3s   -115.7622  3p    -72.4243

       N       E                     dE             d eps       ncg     rms          rms(c)
DAV:  14    -0.428980516278E+03    0.37961E-04   -0.12325E-03  3240   0.138E-01    0.853E-02
DAV:  15    -0.428980475121E+03    0.41156E-04   -0.75756E-05  1440   0.324E-02
   1 F= -.42898048E+03 E0= -.42898048E+03  d E =-.151229E-12
```

The transitions use 720 bands on a 3×3×3 mesh, and are amplified 3e+06 times. These are VASP's rows round the strongest, with the energy in eV on its own scale and ε₂ along xx, yy and zz, cut of the off-diagonal columns, which aren't used:

```
   8857.836922240698      0.632562627537      0.259073982742      0.412318124854
   8857.860928674296      0.759993001690      0.256897145334      0.458877187244
   8857.884935107892      0.818831913480      0.234932371341      0.489275961931
   8857.908941541489      0.885328611723      0.262459955864      0.572278212870
   8857.932947975087      1.009735015415      0.363229792044      0.694064414185
   8857.956954408684      1.160040905457      0.491548246286      0.790258148612
   8857.980960842282      1.229355475181      0.552691853615      0.810078298264
   8858.004967275880      1.175358881981      0.497664056721      0.750071965751
   8858.028973709477      1.096024043499      0.399903943655      0.645932810188
   8858.052980143075      1.062098648163      0.360532988738      0.529327613209
   8858.076986576672      0.996771754246      0.381935006350      0.435185183601
   8858.100993010270      0.810850664525      0.402825029432      0.390905426986
   8858.124999443868      0.599538698534      0.422667569707      0.384455074956
```

In the strongest row the mean of xx, yy and zz is 0.864, so before any further broadening σ = 8858.0 eV × (0.864/3e+06) × 965 Å³/(ħc = 1973.3 eV Å) = 0.125 Mb, as 1 Å² is 100 Mb. The table's scale differs from the bands' by a constant, and on theirs that row is at 7.54 eV.

With the PAW file's arbitrary constant, the hole changes the energy by (-428.980) − (-370.266) = -58.714 eV, and the lowest empty level is at 4.395 eV. So on the scale with that constant, which isn't the photon's energy, the transitions begin at -54.319 eV. This site stands for Cu2.

A hole in Cu4's 1s shell, on a 2×2×2 mesh. The settings with the hole are below, and then the last cycles without it and with it.

```
ENCUT = 450
LREAL = Auto
NBANDS = 134
ISMEAR = 0
SIGMA = 0.03
METAGGA = R2SCAN
ICORELEVEL = 2
CLNT = 4
CLN = 1
CLL = 0
CLZ = 1
NELECT = 252.0

       N       E                     dE             d eps       ncg     rms          rms(c)
DAV:   8    -0.370268906077E+03    0.51338E-04   -0.15887E-04  1680   0.112E-01    0.267E-02
DAV:   9    -0.370268886108E+03    0.19969E-04   -0.62736E-05  1560   0.715E-02
   1 F= -.37026889E+03 E0= -.37026889E+03  d E =-.281414E-19
the core state eigenenergies are
  43-  1s  -8904.9229  2s  -1075.2352  2p   -930.8883  3s   -115.6739  3p    -72.3365

       N       E                     dE             d eps       ncg     rms          rms(c)
DAV:  14    -0.428992447793E+03   -0.27651E-04   -0.93759E-04  2925   0.861E-02    0.608E-02
DAV:  15    -0.428992418979E+03    0.28814E-04   -0.36540E-05  1440   0.307E-02
   1 F= -.42899242E+03 E0= -.42899242E+03  d E =-.169394E-17
```

The transitions use 720 bands on a 3×3×3 mesh, and are amplified 3e+06 times. These are VASP's rows round the strongest, with the energy in eV on its own scale and ε₂ along xx, yy and zz, cut of the off-diagonal columns, which aren't used:

```
   8857.159375540585      0.026406053973      0.350980800888      0.171718948508
   8857.183385707847      0.092522491336      0.497499954682      0.262500037685
   8857.207395875110      0.245822836542      0.840208528444      0.459482839003
   8857.231406042372      0.460975263327      1.490090253990      0.740854168487
   8857.255416209633      0.631684892486      2.476043617585      0.981531121899
   8857.279426376896      0.709569834825      3.520285633996      1.059724174863
   8857.303436544158      0.773354821763      4.019594722011      0.960958583648
   8857.327446711421      0.932743839824      3.749011502147      0.763668438814
   8857.351456878683      1.250889696408      3.245909795410      0.581781328938
   8857.375467045946      1.638756514649      2.941801881001      0.491790348611
   8857.399477213208      1.959417939832      2.670118058551      0.499320337151
   8857.423487380469      2.217310127457      2.323134555320      0.564734938579
   8857.447497547731      2.294428900316      1.963976554591      0.596430357282
```

In the strongest row the mean of xx, yy and zz is 1.92, so before any further broadening σ = 8857.3 eV × (1.92/3e+06) × 965 Å³/(ħc = 1973.3 eV Å) = 0.277 Mb, as 1 Å² is 100 Mb. The table's scale differs from the bands' by a constant, and on theirs that row is at 6.86 eV.

With the PAW file's arbitrary constant, the hole changes the energy by (-428.992) − (-370.269) = -58.724 eV, and the lowest empty level is at 4.607 eV. So on the scale with that constant, which isn't the photon's energy, the transitions begin at -54.117 eV. This site stands for Cu3, Cu4.

A hole in Ag1's 1s shell, on a 2×2×2 mesh. The settings with the hole are below, and then the last cycles without it and with it.

```
ENCUT = 450
LREAL = Auto
NBANDS = 138
ISMEAR = 0
SIGMA = 0.03
NELECT = 260.0
METAGGA = R2SCAN
ICORELEVEL = 2
CLNT = 5
CLN = 1
CLL = 0
CLZ = 1

       N       E                     dE             d eps       ncg     rms          rms(c)
DAV:   8    -0.368147568626E+03    0.63141E-04   -0.28382E-04  2955   0.111E-01    0.368E-02
DAV:   9    -0.368147556792E+03    0.11833E-04   -0.38622E-05  1575   0.821E-02
   1 F= -.36814756E+03 E0= -.36814756E+03  d E =-.214770E-50
the core state eigenenergies are
  47-  1s -25428.0030  2s  -3761.4149  2p  -3379.0813  3s   -694.2228  3p   -567.3903
       3d   -367.3208

       N       E                     dE             d eps       ncg     rms          rms(c)
DAV:  15    -0.356697286856E+03    0.17602E-04   -0.56162E-04  3570   0.159E-01    0.408E-02
DAV:  16    -0.356697303271E+03   -0.16414E-04   -0.16576E-04  2160   0.440E-02
   1 F= -.35669730E+03 E0= -.35669730E+03  d E =-.397257E-87
```

The transitions use 720 bands on a 3×3×3 mesh, and are amplified 2e+07 times. These are VASP's rows round the strongest, with the energy in eV on its own scale and ε₂ along xx, yy and zz, cut of the off-diagonal columns, which aren't used:

```
  25328.697247458760      0.041279248386      0.193221240508      0.057562379974
  25328.722820000250      0.031942433922      0.140524799114      0.049120436922
  25328.748392541740      0.042468074832      0.154229640742      0.094528322700
  25328.773965083234      0.099391124762      0.339392709245      0.289662950644
  25328.799537624724      0.242447374705      0.770376356492      0.727894327830
  25328.825110166214      0.445413154937      1.307017816342      1.287688664485
  25328.850682707704      0.560603261596      1.553989920850      1.556722696085
  25328.876255249197      0.486092118517      1.304146074466      1.285342701621
  25328.901827790687      0.333860046293      0.855742445408      0.779241653187
  25328.927400332177      0.254347953628      0.560634754143      0.454909976721
  25328.952972873671      0.274096446925      0.428847426462      0.365082777325
  25328.978545415161      0.391178950130      0.345948312556      0.387113126953
  25329.004117956651      0.572352534548      0.288084892442      0.467205032355
```

In the strongest row the mean of xx, yy and zz is 1.22, so before any further broadening σ = 25328.9 eV × (1.22/2e+07) × 965 Å³/(ħc = 1973.3 eV Å) = 0.0758 Mb, as 1 Å² is 100 Mb. The table's scale differs from the bands' by a constant, and on theirs that row is at 7.13 eV.

With the PAW file's arbitrary constant, the hole changes the energy by (-356.697) − (-368.148) = 11.450 eV, and the lowest empty level is at 3.992 eV. So on the scale with that constant, which isn't the photon's energy, the transitions begin at 15.442 eV. This site stands for Ag1.

A hole in Ag2's 1s shell, on a 2×2×2 mesh. The settings with the hole are below, and then the last cycles without it and with it.

```
ENCUT = 450
LREAL = Auto
NBANDS = 138
ISMEAR = 0
SIGMA = 0.03
NELECT = 260.0
METAGGA = R2SCAN
ICORELEVEL = 2
CLNT = 5
CLN = 1
CLL = 0
CLZ = 1

       N       E                     dE             d eps       ncg     rms          rms(c)
DAV:   7    -0.368148464751E+03    0.10436E-03   -0.91814E-04  3555   0.159E-01    0.386E-02
DAV:   8    -0.368148422788E+03    0.41963E-04   -0.13710E-04  2055   0.118E-01
   1 F= -.36814842E+03 E0= -.36814842E+03  d E =-.201744E-55
the core state eigenenergies are
  47-  1s -25427.8321  2s  -3761.2345  2p  -3378.9011  3s   -694.0453  3p   -567.2128
       3d   -367.1425

       N       E                     dE             d eps       ncg     rms          rms(c)
DAV:  14    -0.356790806883E+03    0.22702E-03   -0.20074E-03  3600   0.438E-01    0.872E-02
DAV:  15    -0.356790813109E+03   -0.62256E-05   -0.31635E-04  2385   0.121E-01
   1 F= -.35679081E+03 E0= -.35679081E+03  d E =-.751694E-66
```

The transitions use 720 bands on a 3×3×3 mesh, and are amplified 2e+07 times. These are VASP's rows round the strongest, with the energy in eV on its own scale and ε₂ along xx, yy and zz, cut of the off-diagonal columns, which aren't used:

```
  25329.062709721202      0.864746928104      0.541157890762      1.333769589854
  25329.088282852717      0.813843846563      0.522453802614      1.312068169751
  25329.113855984233      0.749880958840      0.505131520038      1.099477551040
  25329.139429115748      0.739643098318      0.641942532074      0.905798563750
  25329.165002247264      0.889833185780      0.954141965278      0.910006060191
  25329.190575378780      1.227637123384      1.207287199990      0.984911912298
  25329.216148510295      1.586425954981      1.156047784570      0.907082253335
  25329.241721641811      1.659700715694      0.856006579559      0.686783677455
  25329.267294773326      1.299770219011      0.520432566752      0.449343157385
  25329.292867904842      0.787077698512      0.288318793003      0.256654930904
  25329.318441036357      0.471192090401      0.208339337497      0.142435287504
  25329.344014167873      0.421819381372      0.262523255725      0.133242003663
  25329.369587299389      0.498804293025      0.357214654550      0.206234390142
```

In the strongest row the mean of xx, yy and zz is 1.22, so before any further broadening σ = 25329.2 eV × (1.22/2e+07) × 965 Å³/(ħc = 1973.3 eV Å) = 0.0753 Mb, as 1 Å² is 100 Mb. The table's scale differs from the bands' by a constant, and on theirs that row is at 7.50 eV.

With the PAW file's arbitrary constant, the hole changes the energy by (-356.791) − (-368.148) = 11.358 eV, and the lowest empty level is at 4.113 eV. So on the scale with that constant, which isn't the photon's energy, the transitions begin at 15.470 eV. This site stands for Ag2.

### NaCl, a competing phase

Within 0.02 Å its space group is Fm-3m, and its cell of 2 atoms has these vectors in Å, which fix x, y and z: a₁ = (0.0000, 2.7758, 2.7758); a₂ = (2.7758, 0.0000, 2.7758); a₃ = (2.7758, 2.7758, 0.0000). Each atom's number in VASP's tables for this cell (a supercell has its own), its site and its fractional coordinates are:

```
  1 Na1   0.00000 0.00000 0.00000
  2 Cl1   0.50000 0.50000 0.50000
```

| Site | Atoms in the cell | Neighbours (within 1.2 times either atom's nearest, as they are or scaled by covalent radii, with no atom but hydrogen between; a cation among anions lists only those) |
| --- | --- | --- |
| Na1 | 1 | 6 Cl at 2.78 Å |
| Cl1 | 1 | 6 Na at 2.78 Å |

Its holes are made in a supercell of 26 atoms, in which a hole's images lie at least 8.8 Å away. The electron leaves the cell, whose charge a uniform background cancels.

With this electronic permittivity, from r²SCAN for independent particles, the images' energy is 0.982 eV.

(This output is printed above, under “Core-level photoemission of Na13Li5Cu4Ag2Cl24, polymorph F3”.)

A hole in Na1's 1s shell, on a 3×3×3 mesh. The settings with the hole are below, and then the last cycles without it and with it.

(This output is printed above, under “Core-level photoemission of Na13Li5Cu4Ag2Cl24, polymorph F3”.)

The transitions use 384 bands on a 4×4×4 mesh, and are amplified 40000 times. These are VASP's rows round the strongest, with the energy in eV on its own scale and ε₂ along xx, yy and zz, cut of the off-diagonal columns, which aren't used:

```
   1041.106528747930      0.840177121410      0.840177121410      0.840177121410
   1041.131833502357      0.529174374477      0.529174374477      0.529174374477
   1041.157138256784      0.506020636195      0.506020636195      0.506020636195
   1041.182443011211      0.784274292909      0.784274292909      0.784274292909
   1041.207747765638      1.141422339567      1.141422339567      1.141422339567
   1041.233052520065      1.394254403267      1.394254403267      1.394254403267
   1041.258357274492      1.462695832903      1.462695832903      1.462695832903
   1041.283662028919      1.297448169993      1.297448169993      1.297448169993
   1041.308966783346      0.973107719498      0.973107719498      0.973107719498
   1041.334271537773      0.718936393244      0.718936393244      0.718936393244
   1041.359576292200      0.597758874958      0.597758874958      0.597758874958
   1041.384881046627      0.449161763975      0.449161763975      0.449161763975
   1041.410185801054      0.248741564035      0.248741564035      0.248741564035
```

In the strongest row the mean of xx, yy and zz is 1.46, so before any further broadening σ = 1041.3 eV × (1.46/40000) × 556 Å³/(ħc = 1973.3 eV Å) = 1.07 Mb, as 1 Å² is 100 Mb. The table's scale differs from the bands' by a constant, and on theirs that row is at 7.51 eV.

With the PAW file's arbitrary constant, the hole changes the energy by (-363.232) − (-179.695) = -183.538 eV, and the lowest empty level is at 4.192 eV. So on the scale with that constant, which isn't the photon's energy, the transitions begin at -179.346 eV. This site stands for Na1.

A hole in Cl1's 1s shell, on a 3×3×3 mesh. The settings with the hole are below, and then the last cycles without it and with it.

```
ENCUT = 450
LREAL = Auto
NBANDS = 60
ISMEAR = 0
SIGMA = 0.03
METAGGA = R2SCAN
ICORELEVEL = 2
CLNT = 2
CLN = 1
CLL = 0
CLZ = 1
NELECT = 104.0

       N       E                     dE             d eps       ncg     rms          rms(c)
DAV:   5    -0.179734262873E+03    0.99492E-04   -0.83039E-05   676   0.383E-02    0.284E-02
DAV:   6    -0.179734264777E+03   -0.19036E-05   -0.92024E-06   524   0.135E-02
   1 F= -.17973426E+03 E0= -.17973426E+03  d E =-.251355E-16
the core state eigenenergies are
  14-  1s  -2775.9370  2s   -253.9932  2p   -192.8804

       N       E                     dE             d eps       ncg     rms          rms(c)
DAV:  11    -0.154331591179E+03    0.30800E-04   -0.57358E-04   864   0.874E-02    0.217E-02
DAV:  12    -0.154331587342E+03    0.38369E-05   -0.70506E-05   648   0.334E-02
   1 F= -.15433159E+03 E0= -.15433159E+03  d E =-.437587E-15
```

The transitions use 368 bands on a 4×4×4 mesh, and are amplified 300000 times. These are VASP's rows round the strongest, with the energy in eV on its own scale and ε₂ along xx, yy and zz, cut of the off-diagonal columns, which aren't used:

```
   2758.863964634663      0.847716721701      0.847716721701      0.847716721701
   2758.886807229252      0.869189518509      0.869189518509      0.869189518509
   2758.909649823841      1.185384502550      1.185384502550      1.185384502550
   2758.932492418429      1.783697272687      1.783697272687      1.783697272687
   2758.955335013018      2.307102853734      2.307102853734      2.307102853734
   2758.978177607607      2.554413444201      2.554413444201      2.554413444201
   2759.001020202195      2.649317175959      2.649317175959      2.649317175959
   2759.023862796784      2.639715813068      2.639715813068      2.639715813068
   2759.046705391373      2.403866045451      2.403866045451      2.403866045451
   2759.069547985961      1.943143843444      1.943143843444      1.943143843444
   2759.092390580550      1.477621117934      1.477621117934      1.477621117934
   2759.115233175139      1.248947003115      1.248947003115      1.248947003115
   2759.138075769727      1.282729902777      1.282729902777      1.282729902777
```

In the strongest row the mean of xx, yy and zz is 2.65, so before any further broadening σ = 2759.0 eV × (2.65/300000) × 556 Å³/(ħc = 1973.3 eV Å) = 0.687 Mb, as 1 Å² is 100 Mb. The table's scale differs from the bands' by a constant, and on theirs that row is at 7.78 eV.

With the PAW file's arbitrary constant, the hole changes the energy by (-154.332) − (-179.734) = 25.403 eV, and the lowest empty level is at 5.141 eV. So on the scale with that constant, which isn't the photon's energy, the transitions begin at 30.544 eV. This site stands for Cl1.

### LiCl, a competing phase

Within 0.02 Å its space group is Fm-3m, and its cell of 2 atoms has these vectors in Å, which fix x, y and z: a₁ = (0.0000, 2.5422, 2.5422); a₂ = (2.5422, 0.0000, 2.5422); a₃ = (2.5422, 2.5422, 0.0000). Each atom's number in VASP's tables for this cell (a supercell has its own), its site and its fractional coordinates are:

```
  1 Li1   0.00000 0.00000 0.00000
  2 Cl1   0.50000 0.50000 0.50000
```

| Site | Atoms in the cell | Neighbours (within 1.2 times either atom's nearest, as they are or scaled by covalent radii, with no atom but hydrogen between; a cation among anions lists only those) |
| --- | --- | --- |
| Li1 | 1 | 6 Cl at 2.54 Å |
| Cl1 | 1 | 6 Li at 2.54 Å |

Its holes are made in a supercell of 32 atoms, in which a hole's images lie at least 8.8 Å away. The electron leaves the cell, whose charge a uniform background cancels.

With this electronic permittivity, from r²SCAN for independent particles, the images' energy is 0.849 eV.

(This output is printed above, under “Core-level photoemission of Na13Li5Cu4Ag2Cl24, polymorph F3”.)

A hole in Li1's 1s shell, on a 3×3×3 mesh. The settings with the hole are below, and then the last cycles without it and with it.

(This output is printed above, under “Core-level photoemission of Na13Li5Cu4Ag2Cl24, polymorph F3”.)

The transitions use 368 bands on a 4×4×4 mesh, and are amplified 80 times. These are VASP's rows round the strongest, with the energy in eV on its own scale and ε₂ along xx, yy and zz, cut of the off-diagonal columns, which aren't used:

```
     59.383218582388      5.826990955605      5.826990955605      5.826990955605
     59.399851342398      7.215558419848      7.215558419848      7.215558419848
     59.416484102408      8.634383066666      8.634383066666      8.634383066666
     59.433116862418     10.044657469193     10.044657469193     10.044657469193
     59.449749622428     11.451272475559     11.451272475559     11.451272475559
     59.466382382437     12.635202900494     12.635202900494     12.635202900494
     59.483015142447     13.129718759443     13.129718759443     13.129718759443
     59.499647902457     12.536579078355     12.536579078355     12.536579078355
     59.516280662467     10.835591163125     10.835591163125     10.835591163125
     59.532913422477      8.398860702945      8.398860702945      8.398860702945
     59.549546182487      5.780097372892      5.780097372892      5.780097372892
     59.566178942497      3.483442671085      3.483442671085      3.483442671085
     59.582811702507      1.808040262507      1.808040262507      1.808040262507
```

In the strongest row the mean of xx, yy and zz is 13.1, so before any further broadening σ = 59.5 eV × (13.1/80) × 526 Å³/(ħc = 1973.3 eV Å) = 260 Mb, as 1 Å² is 100 Mb. The table's scale differs from the bands' by a constant, and on theirs that row is at 7.27 eV.

With the PAW file's arbitrary constant, the hole changes the energy by (-193.697) − (-200.120) = 6.423 eV, and the lowest empty level is at 5.956 eV. So on the scale with that constant, which isn't the photon's energy, the transitions begin at 12.379 eV. This site stands for Li1.

A hole in Cl1's 1s shell, on a 3×3×3 mesh. The settings with the hole are below, and then the last cycles without it and with it.

```
ENCUT = 450
LREAL = Auto
NBANDS = 72
ISMEAR = 0
SIGMA = 0.03
METAGGA = R2SCAN
ICORELEVEL = 2
CLNT = 2
CLN = 1
CLL = 0
CLZ = 1
NELECT = 128.0

       N       E                     dE             d eps       ncg     rms          rms(c)
DAV:   4    -0.200130842188E+03   -0.11012E-03   -0.30477E-04   640   0.104E-01    0.334E-02
DAV:   5    -0.200130862289E+03   -0.20101E-04   -0.65606E-05   384   0.338E-02
   1 F= -.20013086E+03 E0= -.20013086E+03  d E =-.838468E-21
the core state eigenenergies are
  17-  1s  -2775.3541  2s   -253.4328  2p   -192.3181

       N       E                     dE             d eps       ncg     rms          rms(c)
DAV:  13    -0.175424024574E+03   -0.13512E-03   -0.24039E-04   552   0.536E-02    0.220E-02
DAV:  14    -0.175424024341E+03    0.23214E-06   -0.65588E-06   384   0.101E-02
   1 F= -.17542402E+03 E0= -.17542402E+03  d E =-.342403E-25
```

The transitions use 368 bands on a 4×4×4 mesh, and are amplified 300000 times. These are VASP's rows round the strongest, with the energy in eV on its own scale and ε₂ along xx, yy and zz, cut of the off-diagonal columns, which aren't used:

```
   2761.417637924274      0.890466008480      0.890466008480      0.890466008480
   2761.440638500792      0.857710067954      0.857710067954      0.857710067954
   2761.463639077310      1.209454879781      1.209454879781      1.209454879781
   2761.486639653827      1.983664971559      1.983664971559      1.983664971559
   2761.509640230345      2.722274983461      2.722274983461      2.722274983461
   2761.532640806863      3.069377667590      3.069377667590      3.069377667590
   2761.555641383381      3.087539562669      3.087539562669      3.087539562669
   2761.578641959899      2.773260411791      2.773260411791      2.773260411791
   2761.601642536416      2.153630649448      2.153630649448      2.153630649448
   2761.624643112934      1.672467495317      1.672467495317      1.672467495317
   2761.647643689452      1.617857724744      1.617857724744      1.617857724744
   2761.670644265969      1.678714917033      1.678714917033      1.678714917033
   2761.693644842487      1.502017030929      1.502017030929      1.502017030929
```

In the strongest row the mean of xx, yy and zz is 3.09, so before any further broadening σ = 2761.6 eV × (3.09/300000) × 526 Å³/(ħc = 1973.3 eV Å) = 0.757 Mb, as 1 Å² is 100 Mb. The table's scale differs from the bands' by a constant, and on theirs that row is at 10.34 eV.

With the PAW file's arbitrary constant, the hole changes the energy by (-175.424) − (-200.131) = 24.707 eV, and the lowest empty level is at 7.171 eV. So on the scale with that constant, which isn't the photon's energy, the transitions begin at 31.878 eV. This site stands for Cl1.

### CuCl, a competing phase

Within 0.02 Å its space group is F-43m, and its cell of 2 atoms has these vectors in Å, which fix x, y and z: a₁ = (0.0000, 2.6607, 2.6607); a₂ = (2.6607, 0.0000, 2.6607); a₃ = (2.6607, 2.6607, 0.0000). Each atom's number in VASP's tables for this cell (a supercell has its own), its site and its fractional coordinates are:

```
  1 Cl1   0.75000 0.75000 0.75000
  2 Cu1   0.00000 0.00000 0.00000
```

| Site | Atoms in the cell | Neighbours (within 1.2 times either atom's nearest, as they are or scaled by covalent radii, with no atom but hydrogen between; a cation among anions lists only those) |
| --- | --- | --- |
| Cl1 | 1 | 4 Cu at 2.30 Å |
| Cu1 | 1 | 4 Cl at 2.30 Å |

Its holes are made in a supercell of 26 atoms, in which a hole's images lie at least 8.4 Å away. The electron leaves the cell, whose charge a uniform background cancels.

With this electronic permittivity, from r²SCAN for independent particles, the images' energy is 0.560 eV.

```
  frequency dependent      REAL DIELECTRIC FUNCTION (independent particle, no local field effects) density-density
     E(ev)        X           Y           Z
  ------------------------------------------------
    0.000000    4.703365    4.703365    4.703365
```

Only the diagonal is shown and used.

A hole in Cl1's 1s shell, on a 3×3×3 mesh. The settings with the hole are below, and then the last cycles without it and with it.

```
ENCUT = 450
LREAL = Auto
NBANDS = 125
ISMEAR = 0
SIGMA = 0.03
METAGGA = R2SCAN
ICORELEVEL = 2
CLNT = 1
CLN = 1
CLL = 0
CLZ = 1
NELECT = 234.0

       N       E                     dE             d eps       ncg     rms          rms(c)
DAV:   9    -0.233463729823E+03    0.89235E-04   -0.11318E-03  2072   0.330E-01    0.318E-02
DAV:  10    -0.233463709680E+03    0.20143E-04   -0.15321E-04  1384   0.184E-01
   1 F= -.23346371E+03 E0= -.23346371E+03  d E =-.212825E-12
the core state eigenenergies are
   1-  1s  -2775.8229  2s   -253.7399  2p   -192.6392

       N       E                     dE             d eps       ncg     rms          rms(c)
DAV:  12    -0.208852781510E+03    0.93888E-04   -0.38988E-04  1448   0.239E-01    0.367E-02
DAV:  13    -0.208852793971E+03   -0.12461E-04   -0.23198E-04  1688   0.151E-01
   1 F= -.20885279E+03 E0= -.20885279E+03  d E =-.972719E-23
```

The transitions use 400 bands on a 4×4×4 mesh, and are amplified 300000 times. These are VASP's rows round the strongest, with the energy in eV on its own scale and ε₂ along xx, yy and zz, cut of the off-diagonal columns, which aren't used:

```
   2758.973262535989      0.725286132059      0.725286132059      0.725286132059
   2758.996232716770      0.748610078260      0.748610078260      0.748610078260
   2759.019202897550      0.744075354186      0.744075354186      0.744075354186
   2759.042173078331      0.847525319004      0.847525319004      0.847525319004
   2759.065143259111      1.182871941852      1.182871941852      1.182871941852
   2759.088113439892      1.660670104484      1.660670104484      1.660670104484
   2759.111083620673      1.980795223905      1.980795223905      1.980795223905
   2759.134053801453      1.933388981644      1.933388981644      1.933388981644
   2759.157023982234      1.607232828443      1.607232828443      1.607232828443
   2759.179994163015      1.239267107962      1.239267107962      1.239267107962
   2759.202964343795      1.020527751500      1.020527751500      1.020527751500
   2759.225934524576      1.065405685973      1.065405685973      1.065405685973
   2759.248904705357      1.333013696919      1.333013696919      1.333013696919
```

In the strongest row the mean of xx, yy and zz is 1.98, so before any further broadening σ = 2759.1 eV × (1.98/300000) × 490 Å³/(ħc = 1973.3 eV Å) = 0.452 Mb, as 1 Å² is 100 Mb. The table's scale differs from the bands' by a constant, and on theirs that row is at 7.89 eV.

With the PAW file's arbitrary constant, the hole changes the energy by (-208.853) − (-233.464) = 24.611 eV, and the lowest empty level is at 5.037 eV. So on the scale with that constant, which isn't the photon's energy, the transitions begin at 29.648 eV. This site stands for Cl1.

A hole in Cu1's 1s shell, on a 3×3×3 mesh. The settings with the hole are below, and then the last cycles without it and with it.

```
ENCUT = 450
LREAL = Auto
NBANDS = 125
ISMEAR = 0
SIGMA = 0.03
METAGGA = R2SCAN
ICORELEVEL = 2
CLNT = 2
CLN = 1
CLL = 0
CLZ = 1
NELECT = 234.0

       N       E                     dE             d eps       ncg     rms          rms(c)
DAV:   9    -0.233486200912E+03    0.12936E-03   -0.13231E-03  1928   0.468E-01    0.393E-02
DAV:  10    -0.233486205589E+03   -0.46771E-05   -0.24058E-04  1816   0.180E-01
   1 F= -.23348621E+03 E0= -.23348621E+03  d E =-.312109E-11
the core state eigenenergies are
  14-  1s  -8904.0087  2s  -1074.3416  2p   -929.9923  3s   -114.8026  3p    -71.4660

       N       E                     dE             d eps       ncg     rms          rms(c)
DAV:  13    -0.293459365274E+03    0.33841E-05   -0.31749E-04  1904   0.143E-01    0.353E-02
DAV:  14    -0.293459359928E+03    0.53456E-05   -0.25696E-05   960   0.349E-02
   1 F= -.29345936E+03 E0= -.29345936E+03  d E =-.120396E-10
```

The transitions use 400 bands on a 4×4×4 mesh, and are amplified 3e+06 times. These are VASP's rows round the strongest, with the energy in eV on its own scale and ε₂ along xx, yy and zz, cut of the off-diagonal columns, which aren't used:

```
   8861.628001074860      1.844237407528      1.844237407528      1.844237407528
   8861.651997814921      1.880617073326      1.880617073326      1.880617073326
   8861.675994554982      1.842423944668      1.842423944668      1.842423944668
   8861.699991295045      1.830013796579      1.830013796579      1.830013796579
   8861.723988035106      1.963930941277      1.963930941277      1.963930941277
   8861.747984775167      2.212597350423      2.212597350423      2.212597350423
   8861.771981515229      2.325226809453      2.325226809453      2.325226809453
   8861.795978255292      2.225805542888      2.225805542888      2.225805542888
   8861.819974995353      2.122742960790      2.122742960790      2.122742960790
   8861.843971735414      2.014004172552      2.014004172552      2.014004172552
   8861.867968475475      1.735988085188      1.735988085188      1.735988085188
   8861.891965215538      1.484401805945      1.484401805945      1.484401805945
   8861.915961955599      1.598752983364      1.598752983364      1.598752983364
```

In the strongest row the mean of xx, yy and zz is 2.33, so before any further broadening σ = 8861.8 eV × (2.33/3e+06) × 490 Å³/(ħc = 1973.3 eV Å) = 0.17 Mb, as 1 Å² is 100 Mb. The table's scale differs from the bands' by a constant, and on theirs that row is at 11.33 eV.

With the PAW file's arbitrary constant, the hole changes the energy by (-293.459) − (-233.486) = -59.973 eV, and the lowest empty level is at 5.096 eV. So on the scale with that constant, which isn't the photon's energy, the transitions begin at -54.877 eV. This site stands for Cu1.

### AgCl, a competing phase

Within 0.02 Å its space group is Fm-3m, and its cell of 2 atoms has these vectors in Å, which fix x, y and z: a₁ = (0.0000, 2.7515, 2.7515); a₂ = (2.7515, 0.0000, 2.7515); a₃ = (2.7515, 2.7515, 0.0000). Each atom's number in VASP's tables for this cell (a supercell has its own), its site and its fractional coordinates are:

```
  1 Cl1   0.00000 0.00000 0.00000
  2 Ag1   0.50000 0.50000 0.50000
```

| Site | Atoms in the cell | Neighbours (within 1.2 times either atom's nearest, as they are or scaled by covalent radii, with no atom but hydrogen between; a cation among anions lists only those) |
| --- | --- | --- |
| Cl1 | 1 | 6 Ag at 2.75 Å |
| Ag1 | 1 | 6 Cl at 2.75 Å |

Its holes are made in a supercell of 26 atoms, in which a hole's images lie at least 8.7 Å away. The electron leaves the cell, whose charge a uniform background cancels.

With this electronic permittivity, from r²SCAN for independent particles, the images' energy is 0.541 eV.

(This output is printed above, under “Core-level photoemission of Na13Li5Cu4Ag2Cl24, polymorph F3”.)

A hole in Cl1's 1s shell, on a 3×3×3 mesh. The settings with the hole are below, and then the last cycles without it and with it.

```
ENCUT = 450
LREAL = Auto
NBANDS = 125
ISMEAR = 0
SIGMA = 0.03
METAGGA = R2SCAN
ICORELEVEL = 2
CLNT = 1
CLN = 1
CLL = 0
CLZ = 1
NELECT = 234.0

       N       E                     dE             d eps       ncg     rms          rms(c)
DAV:   6    -0.372301563196E+03    0.16603E-03   -0.66178E-04  1568   0.710E-02    0.387E-02
DAV:   7    -0.372301551772E+03    0.11424E-04   -0.75024E-05  1112   0.390E-02
   1 F= -.37230155E+03 E0= -.37230155E+03  d E =-.339904E-15
the core state eigenenergies are
   1-  1s  -2774.2255  2s   -252.2004  2p   -191.0952

       N       E                     dE             d eps       ncg     rms          rms(c)
DAV:  11    -0.349544383435E+03    0.41027E-04   -0.21645E-04  1432   0.731E-02    0.555E-02
DAV:  12    -0.349544391801E+03   -0.83655E-05   -0.29956E-05   886   0.213E-02
   1 F= -.34954439E+03 E0= -.34954439E+03  d E =-.123774E-17
```

The transitions use 432 bands on a 4×4×4 mesh, and are amplified 300000 times. These are VASP's rows round the strongest, with the energy in eV on its own scale and ε₂ along xx, yy and zz, cut of the off-diagonal columns, which aren't used:

```
   2762.881784694196      1.098633806007      1.098633806007      1.098633806007
   2762.904720258693      1.099490947371      1.099490947371      1.099490947371
   2762.927655823190      1.094684975914      1.094684975914      1.094684975914
   2762.950591387687      1.173146901219      1.173146901219      1.173146901219
   2762.973526952184      1.394207315575      1.394207315575      1.394207315575
   2762.996462516681      1.631950091433      1.631950091433      1.631950091433
   2763.019398081179      1.726290348182      1.726290348182      1.726290348182
   2763.042333645676      1.630780309415      1.630780309415      1.630780309415
   2763.065269210173      1.404392774572      1.404392774572      1.404392774572
   2763.088204774670      1.185099378905      1.185099378905      1.185099378905
   2763.111140339167      1.110928910943      1.110928910943      1.110928910943
   2763.134075903664      1.173981170708      1.173981170708      1.173981170708
   2763.157011468161      1.213395756827      1.213395756827      1.213395756827
```

In the strongest row the mean of xx, yy and zz is 1.73, so before any further broadening σ = 2763.0 eV × (1.73/300000) × 542 Å³/(ħc = 1973.3 eV Å) = 0.436 Mb, as 1 Å² is 100 Mb. The table's scale differs from the bands' by a constant, and on theirs that row is at 11.80 eV.

With the PAW file's arbitrary constant, the hole changes the energy by (-349.544) − (-372.302) = 22.757 eV, and the lowest empty level is at 5.143 eV. So on the scale with that constant, which isn't the photon's energy, the transitions begin at 27.900 eV. This site stands for Cl1.

A hole in Ag1's 1s shell, on a 3×3×3 mesh. The settings with the hole are below, and then the last cycles without it and with it.

```
ENCUT = 450
LREAL = Auto
NBANDS = 129
ISMEAR = 0
SIGMA = 0.03
NELECT = 242.0
METAGGA = R2SCAN
ICORELEVEL = 2
CLNT = 2
CLN = 1
CLL = 0
CLZ = 1

       N       E                     dE             d eps       ncg     rms          rms(c)
DAV:   7    -0.370197164580E+03    0.15776E-04   -0.54587E-04  2262   0.181E-01    0.287E-02
DAV:   8    -0.370197161679E+03    0.29012E-05   -0.20372E-05   912   0.639E-02
   1 F= -.37019716E+03 E0= -.37019716E+03  d E =-.928796E-28
the core state eigenenergies are
  14-  1s -25426.0182  2s  -3759.4214  2p  -3377.0882  3s   -692.2295  3p   -565.3970
       3d   -365.3270

       N       E                     dE             d eps       ncg     rms          rms(c)
DAV:  13    -0.360904797963E+03    0.45870E-04   -0.10131E-04  1246   0.457E-02    0.902E-02
DAV:  14    -0.360904774659E+03    0.23304E-04   -0.91616E-05  1216   0.304E-02
   1 F= -.36090477E+03 E0= -.36090477E+03  d E =-.798061E-15
```

The transitions use 432 bands on a 4×4×4 mesh, and are amplified 2e+07 times. These are VASP's rows round the strongest, with the energy in eV on its own scale and ε₂ along xx, yy and zz, cut of the off-diagonal columns, which aren't used:

```
  25333.399905268550      0.594017833555      0.594017833555      0.594017833555
  25333.425469559337      0.626482975893      0.626482975893      0.626482975893
  25333.451033850124      0.641089205492      0.641089205492      0.641089205492
  25333.476598140907      0.694903521777      0.694903521777      0.694903521777
  25333.502162431694      0.855812236209      0.855812236209      0.855812236209
  25333.527726722481      1.065242302265      1.065242302265      1.065242302265
  25333.553291013268      1.157707091660      1.157707091660      1.157707091660
  25333.578855304051      1.062665176320      1.062665176320      1.062665176320
  25333.604419594838      0.877991596088      0.877991596088      0.877991596088
  25333.629983885625      0.766653661235      0.766653661235      0.766653661235
  25333.655548176412      0.740457041280      0.740457041280      0.740457041280
  25333.681112467199      0.704319688970      0.704319688970      0.704319688970
  25333.706676757982      0.704735716495      0.704735716495      0.704735716495
```

In the strongest row the mean of xx, yy and zz is 1.16, so before any further broadening σ = 25333.6 eV × (1.16/2e+07) × 542 Å³/(ħc = 1973.3 eV Å) = 0.0403 Mb, as 1 Å² is 100 Mb. The table's scale differs from the bands' by a constant, and on theirs that row is at 11.83 eV.

With the PAW file's arbitrary constant, the hole changes the energy by (-360.905) − (-370.197) = 9.292 eV, and the lowest empty level is at 5.077 eV. So on the scale with that constant, which isn't the photon's energy, the transitions begin at 14.370 eV. This site stands for Ag1.

### The spectra

Each is the mean over directions and sites, broadened by a Gaussian of 0.7 eV and a Lorentzian of 0.4 eV. Energies are counted from where the reference's curve first reaches half its greatest height. Two crystals' maxima need not be the same features. So the reference's whole curve is moved, in steps of 0.01 eV up to 4 either way, and scaled, until it fits the other best by least squares, leaving out the last 4 eV. The misfit is the root mean square of what is left, as a share of the curve's own, and the shift is given only where that is under 15%. Transitions are kept up to 20 eV above the lowest empty level, or until bands run out, so an edge with weak low states ends soon after its main peak. A charged cell's images would raise a tightly bound final state by their energy and lower a free one by as much, so they aren't corrected for. The error bar is the largest of the difference between two crystals' image energies, the fit's own uncertainty, taken as half the range of shifts whose misfit is within a tenth of the best, and the spectra's step of 0.05 eV. In F3-3 these sites' edges stand in for their element's other sites: Li1, Li2, Li3 and Li4 (of 5 sites); Na1, Na2, Na6, Na7, Na9, Na10, Na11 and Na12 (of 13 sites); Cl5, Cl7, Cl8, Cl13, Cl15, Cl20, Cl22 and Cl24 (of 24 sites); Cu1, Cu2 and Cu4 (of 4 sites).

#### Li

The curves' zero, the half height of LiCl's, lies at 13.23 eV on the scale with the file's constant. The cross-sections are in Mb per atom.

| Energy (eV) | Na13Li5Cu4Ag2Cl24 (F3) | LiCl |
| --- | --- | --- |
| -4.70 | 0.12 | 0.11 |
| -4.45 | 0.137 | 0.122 |
| -4.20 | 0.157 | 0.135 |
| -3.95 | 0.182 | 0.154 |
| -3.70 | 0.211 | 0.177 |
| -3.45 | 0.248 | 0.203 |
| -3.20 | 0.295 | 0.234 |
| -2.95 | 0.357 | 0.272 |
| -2.70 | 0.446 | 0.319 |
| -2.45 | 0.586 | 0.381 |
| -2.20 | 0.844 | 0.459 |
| -1.95 | 1.34 | 0.563 |
| -1.70 | 2.12 | 0.708 |
| -1.45 | 2.96 | 0.92 |
| -1.20 | 3.79 | 1.25 |
| -0.95 | 5.29 | 1.83 |
| -0.70 | 8.42 | 2.96 |
| -0.45 | 13.3 | 5.61 |
| -0.20 | 18.7 | 11.9 |
| +0.05 | 22.6 | 23.5 |
| +0.30 | 23.4 | 35.1 |
| +0.55 | 20.8 | 36 |
| +0.80 | 16.2 | 25.2 |
| +1.05 | 11.9 | 13.4 |
| +1.30 | 8.91 | 7.03 |
| +1.55 | 7.38 | 5.14 |
| +1.80 | 6.73 | 5.27 |
| +2.05 | 6.38 | 5.64 |
| +2.30 | 6.08 | 5.43 |
| +2.55 | 5.82 | 4.88 |
| +2.80 | 5.63 | 4.59 |
| +3.05 | 5.39 | 4.63 |
| +3.30 | 4.96 | 4.56 |
| +3.55 | 4.37 | 4.03 |
| +3.80 | 3.77 | 3.28 |
| +4.05 | 3.27 | 2.73 |
| +4.30 | 2.92 | 2.46 |
| +4.55 | 2.71 | 2.33 |
| +4.80 | 2.6 | 2.28 |
| +5.05 | 2.53 | 2.33 |
| +5.30 | 2.46 | 2.38 |
| +5.55 | 2.4 | 2.33 |
| +5.80 | 2.36 | 2.22 |
| +6.05 | 2.37 | 2.18 |
| +6.30 | 2.42 | 2.24 |
| +6.55 | 2.53 | 2.35 |
| +6.80 | 2.68 | 2.5 |
| +7.05 | 2.85 | 2.7 |
| +7.30 | 3.02 | 3.11 |
| +7.55 | 3.21 | 3.7 |
| +7.80 | 3.4 | 4.26 |
| +8.05 | 3.6 | 4.53 |
| +8.30 | 3.77 | 4.41 |
| +8.55 | 3.85 | 4.27 |
| +8.80 | 3.85 | 4.49 |
| +9.05 | 3.82 | 4.81 |
| +9.30 | 3.78 | 4.67 |
| +9.55 | 3.74 | 4.15 |
| +9.80 | 3.7 | 3.78 |
| +10.05 | 3.66 | 3.77 |
| +10.30 | 3.66 | 3.92 |
| +10.55 | 3.65 | 3.79 |
| +10.80 | 3.63 | 3.33 |
| +11.05 | 3.57 | 2.87 |
| +11.30 | 3.47 | 2.72 |
| +11.55 | 3.35 | 2.87 |
| +11.80 | 3.25 | 3.09 |
| +12.05 | 3.17 | 3.22 |
| +12.30 | 3.1 | 3.34 |
| +12.55 | 3.01 | 3.47 |
| +12.80 | 2.91 | 3.46 |
| +13.05 | 2.82 | 3.2 |
| +13.30 | 2.76 | 2.77 |
| +13.55 | 2.71 | 2.29 |
| +13.80 | 2.68 | 1.88 |
| +14.05 | 2.67 | 1.6 |
| +14.30 | 2.7 | 1.46 |
| +14.55 | 2.76 | 1.44 |
| +14.80 | 2.79 | 1.48 |
| +15.05 | 2.82 | 1.55 |
| +15.30 | 2.87 | 1.69 |
| +15.55 | 2.96 | 1.91 |
| +15.80 | 3.06 | 2.17 |
| +16.05 | 3.14 | 2.35 |
| +16.30 | 3.2 | 2.4 |
| +16.55 | 3.25 | 2.46 |
| +16.80 | 3.3 | 2.86 |
| +17.05 | 3.33 | 3.77 |
| +17.30 |  | 4.85 |
| +17.55 |  | 5.47 |
| +17.80 |  | 5.38 |
| +18.05 |  | 4.78 |

#### Na

The curves' zero, the half height of NaCl's, lies at -176.85 eV on the scale with the file's constant. The cross-sections are in Mb per atom.

| Energy (eV) | Na13Li5Cu4Ag2Cl24 (F3) | NaCl |
| --- | --- | --- |
| -5.55 | 0.000485 | 0 |
| -5.30 | 0.000775 | 0.000656 |
| -5.05 | 0.00106 | 0.00106 |
| -4.80 | 0.00134 | 0.00131 |
| -4.55 | 0.00163 | 0.00158 |
| -4.30 | 0.00197 | 0.00185 |
| -4.05 | 0.00235 | 0.00215 |
| -3.80 | 0.00279 | 0.00248 |
| -3.55 | 0.00333 | 0.00288 |
| -3.30 | 0.00403 | 0.0034 |
| -3.05 | 0.00502 | 0.00406 |
| -2.80 | 0.00645 | 0.00492 |
| -2.55 | 0.00832 | 0.00596 |
| -2.30 | 0.0102 | 0.00722 |
| -2.05 | 0.0121 | 0.00868 |
| -1.80 | 0.0151 | 0.0105 |
| -1.55 | 0.0206 | 0.0131 |
| -1.30 | 0.0298 | 0.017 |
| -1.05 | 0.0435 | 0.0236 |
| -0.80 | 0.0637 | 0.0363 |
| -0.55 | 0.096 | 0.0629 |
| -0.30 | 0.15 | 0.117 |
| -0.05 | 0.226 | 0.208 |
| +0.20 | 0.305 | 0.324 |
| +0.45 | 0.354 | 0.418 |
| +0.70 | 0.361 | 0.439 |
| +0.95 | 0.339 | 0.385 |
| +1.20 | 0.313 | 0.308 |
| +1.45 | 0.296 | 0.251 |
| +1.70 | 0.286 | 0.22 |
| +1.95 | 0.283 | 0.212 |
| +2.20 | 0.29 | 0.227 |
| +2.45 | 0.3 | 0.262 |
| +2.70 | 0.304 | 0.307 |
| +2.95 | 0.297 | 0.342 |
| +3.20 | 0.278 | 0.353 |
| +3.45 | 0.253 | 0.337 |
| +3.70 | 0.227 | 0.295 |
| +3.95 | 0.204 | 0.241 |
| +4.20 | 0.186 | 0.193 |
| +4.45 | 0.172 | 0.164 |
| +4.70 | 0.159 | 0.155 |
| +4.95 | 0.147 | 0.154 |
| +5.20 | 0.135 | 0.149 |
| +5.45 | 0.126 | 0.137 |
| +5.70 | 0.118 | 0.119 |
| +5.95 | 0.112 | 0.0995 |
| +6.20 | 0.108 | 0.0862 |
| +6.45 | 0.106 | 0.0818 |
| +6.70 | 0.108 | 0.0851 |
| +6.95 | 0.112 | 0.0947 |
| +7.20 | 0.118 | 0.109 |
| +7.45 | 0.125 | 0.124 |
| +7.70 | 0.13 | 0.133 |
| +7.95 | 0.134 | 0.129 |
| +8.20 | 0.136 | 0.117 |
| +8.45 | 0.136 | 0.108 |
| +8.70 | 0.137 | 0.106 |
| +8.95 | 0.138 | 0.112 |
| +9.20 | 0.14 | 0.122 |
| +9.45 | 0.14 | 0.132 |
| +9.70 | 0.14 | 0.142 |
| +9.95 | 0.141 | 0.158 |
| +10.20 | 0.144 | 0.18 |
| +10.45 | 0.148 | 0.202 |
| +10.70 | 0.153 | 0.218 |
| +10.95 | 0.156 | 0.224 |
| +11.20 | 0.158 | 0.221 |
| +11.45 | 0.16 | 0.205 |
| +11.70 | 0.16 | 0.18 |
| +11.95 | 0.157 | 0.156 |
| +12.20 | 0.151 | 0.138 |
| +12.45 | 0.143 | 0.124 |
| +12.70 | 0.133 | 0.113 |
| +12.95 | 0.123 | 0.107 |
| +13.20 | 0.115 | 0.105 |
| +13.45 | 0.109 | 0.102 |
| +13.70 | 0.106 | 0.0988 |
| +13.95 | 0.105 | 0.0965 |
| +14.20 | 0.105 | 0.098 |
| +14.45 | 0.106 | 0.102 |
| +14.70 | 0.107 | 0.104 |
| +14.95 | 0.11 | 0.103 |
| +15.20 | 0.113 | 0.102 |
| +15.45 | 0.116 | 0.101 |
| +15.70 | 0.119 | 0.0993 |
| +15.95 | 0.121 | 0.0939 |
| +16.20 | 0.122 | 0.0865 |

#### Cl

The curves' zero, the half height of NaCl's, lies at 32.43 eV on the scale with the file's constant. The cross-sections are in Mb per atom.

| Energy (eV) | Na13Li5Cu4Ag2Cl24 (F3) | NaCl | LiCl | CuCl | AgCl |
| --- | --- | --- | --- | --- | --- |
| -7.55 | 0 | 0 | 0 | 0 | 0.000368 |
| -7.30 | 0 | 0 | 0 | 0 | 0.000496 |
| -7.05 | 0 | 0 | 0 | 0 | 0.000631 |
| -6.80 | 0 | 0 | 0 | 0 | 0.00076 |
| -6.55 | 0.00022 | 0 | 0 | 0 | 0.000914 |
| -6.30 | 0.00028 | 0 | 0 | 0.000206 | 0.00107 |
| -6.05 | 0.00036 | 0 | 0 | 0.000304 | 0.00123 |
| -5.80 | 0.00046 | 0 | 0 | 0.000463 | 0.00141 |
| -5.55 | 0.000599 | 0 | 0 | 0.000654 | 0.00166 |
| -5.30 | 0.000769 | 0.000335 | 0 | 0.000845 | 0.00198 |
| -5.05 | 0.000971 | 0.000568 | 0 | 0.00106 | 0.00242 |
| -4.80 | 0.00121 | 0.000747 | 0 | 0.00132 | 0.00302 |
| -4.55 | 0.00149 | 0.000911 | 0.000353 | 0.00177 | 0.00393 |
| -4.30 | 0.00182 | 0.00109 | 0.000544 | 0.0025 | 0.00533 |
| -4.05 | 0.00224 | 0.00131 | 0.000709 | 0.00371 | 0.00729 |
| -3.80 | 0.0028 | 0.00159 | 0.000924 | 0.00495 | 0.0101 |
| -3.55 | 0.00362 | 0.00193 | 0.00114 | 0.00536 | 0.0143 |
| -3.30 | 0.00497 | 0.00227 | 0.00148 | 0.00505 | 0.0207 |
| -3.05 | 0.00739 | 0.00267 | 0.0018 | 0.00496 | 0.0307 |
| -2.80 | 0.0115 | 0.00313 | 0.00212 | 0.00571 | 0.0467 |
| -2.55 | 0.018 | 0.00372 | 0.0025 | 0.00741 | 0.0714 |
| -2.30 | 0.0272 | 0.00452 | 0.00291 | 0.00996 | 0.104 |
| -2.05 | 0.0384 | 0.00565 | 0.00342 | 0.0133 | 0.139 |
| -1.80 | 0.0472 | 0.00731 | 0.00404 | 0.0181 | 0.163 |
| -1.55 | 0.0507 | 0.00962 | 0.0048 | 0.0258 | 0.167 |
| -1.30 | 0.052 | 0.0128 | 0.00574 | 0.0393 | 0.155 |
| -1.05 | 0.0563 | 0.0177 | 0.00702 | 0.0616 | 0.138 |
| -0.80 | 0.0656 | 0.0275 | 0.00882 | 0.0916 | 0.119 |
| -0.55 | 0.0802 | 0.0471 | 0.0115 | 0.126 | 0.0991 |
| -0.30 | 0.099 | 0.0785 | 0.0158 | 0.16 | 0.0825 |
| -0.05 | 0.121 | 0.117 | 0.0239 | 0.189 | 0.0776 |
| +0.20 | 0.146 | 0.16 | 0.0401 | 0.203 | 0.0873 |
| +0.45 | 0.168 | 0.205 | 0.0714 | 0.2 | 0.104 |
| +0.70 | 0.183 | 0.236 | 0.121 | 0.19 | 0.119 |
| +0.95 | 0.19 | 0.234 | 0.18 | 0.185 | 0.13 |
| +1.20 | 0.191 | 0.21 | 0.227 | 0.187 | 0.139 |
| +1.45 | 0.189 | 0.194 | 0.249 | 0.189 | 0.152 |
| +1.70 | 0.187 | 0.197 | 0.253 | 0.185 | 0.173 |
| +1.95 | 0.184 | 0.208 | 0.26 | 0.17 | 0.194 |
| +2.20 | 0.179 | 0.21 | 0.278 | 0.145 | 0.199 |
| +2.45 | 0.167 | 0.194 | 0.294 | 0.122 | 0.175 |
| +2.70 | 0.151 | 0.165 | 0.285 | 0.111 | 0.133 |
| +2.95 | 0.134 | 0.136 | 0.251 | 0.114 | 0.0943 |
| +3.20 | 0.117 | 0.114 | 0.219 | 0.128 | 0.0691 |
| +3.45 | 0.102 | 0.0978 | 0.202 | 0.143 | 0.0564 |
| +3.70 | 0.0902 | 0.0816 | 0.192 | 0.147 | 0.0498 |
| +3.95 | 0.0809 | 0.0658 | 0.181 | 0.134 | 0.045 |
| +4.20 | 0.0729 | 0.0536 | 0.165 | 0.114 | 0.0415 |
| +4.45 | 0.0664 | 0.0458 | 0.145 | 0.0983 | 0.0395 |
| +4.70 | 0.0614 | 0.0419 | 0.126 | 0.0927 | 0.0384 |
| +4.95 | 0.0575 | 0.0422 | 0.109 | 0.0934 | 0.0379 |
| +5.20 | 0.0547 | 0.0452 | 0.094 | 0.0932 | 0.0383 |
| +5.45 | 0.0531 | 0.0477 | 0.0817 | 0.0867 | 0.0398 |
| +5.70 | 0.0528 | 0.0486 | 0.0736 | 0.0742 | 0.0422 |
| +5.95 | 0.0536 | 0.0494 | 0.0674 | 0.0629 | 0.0458 |
| +6.20 | 0.0553 | 0.0526 | 0.059 | 0.057 | 0.0506 |
| +6.45 | 0.0579 | 0.0586 | 0.0496 | 0.0555 | 0.0543 |
| +6.70 | 0.061 | 0.0666 | 0.0438 | 0.0583 | 0.0538 |
| +6.95 | 0.0645 | 0.0758 | 0.0449 | 0.066 | 0.0487 |
| +7.20 | 0.068 | 0.0853 | 0.0519 | 0.0751 | 0.0427 |
| +7.45 | 0.0715 | 0.0919 | 0.0614 | 0.0802 | 0.0378 |
| +7.70 | 0.0748 | 0.0928 | 0.071 | 0.0778 | 0.0339 |
| +7.95 | 0.0775 | 0.089 | 0.0771 | 0.0685 | 0.0322 |
| +8.20 | 0.0795 | 0.0841 | 0.0746 | 0.0567 | 0.0334 |
| +8.45 | 0.081 | 0.0808 | 0.0653 | 0.0466 | 0.0351 |
| +8.70 | 0.0819 | 0.082 | 0.0547 | 0.0394 | 0.035 |
| +8.95 | 0.0827 | 0.0871 | 0.0453 | 0.0359 | 0.034 |
| +9.20 | 0.0843 | 0.0905 | 0.0399 | 0.0364 | 0.0334 |
| +9.45 | 0.0873 | 0.0898 | 0.04 | 0.0402 | 0.0347 |
| +9.70 | 0.0923 | 0.0908 | 0.0415 | 0.0458 | 0.0407 |
| +9.95 | 0.099 | 0.0986 | 0.0398 | 0.0517 | 0.054 |
| +10.20 | 0.106 | 0.113 | 0.0365 | 0.0563 | 0.0729 |
| +10.45 | 0.113 | 0.13 | 0.0343 | 0.0596 | 0.0917 |
| +10.70 | 0.118 | 0.145 | 0.0332 | 0.0645 | 0.106 |
| +10.95 | 0.122 | 0.154 | 0.0329 | 0.0736 | 0.113 |
| +11.20 | 0.124 | 0.156 | 0.0342 | 0.0866 | 0.115 |
| +11.45 | 0.126 | 0.155 | 0.0382 | 0.101 | 0.113 |
| +11.70 | 0.128 | 0.155 | 0.0466 | 0.114 | 0.112 |
| +11.95 | 0.128 | 0.153 | 0.0602 | 0.123 | 0.116 |
| +12.20 | 0.127 | 0.148 | 0.0761 | 0.13 | 0.125 |
| +12.45 | 0.125 | 0.145 | 0.0897 | 0.137 | 0.135 |
| +12.70 | 0.122 | 0.143 | 0.0967 | 0.144 | 0.142 |
| +12.95 | 0.118 | 0.139 | 0.0964 | 0.15 | 0.141 |
| +13.20 | 0.114 | 0.131 | 0.0927 | 0.156 | 0.135 |
| +13.45 | 0.109 | 0.119 | 0.0908 | 0.162 | 0.129 |
| +13.70 | 0.104 | 0.106 | 0.0913 | 0.16 | 0.126 |
| +13.95 | 0.0999 | 0.0943 | 0.0931 | 0.147 | 0.121 |
| +14.20 | 0.0958 | 0.0861 | 0.0997 | 0.131 | 0.112 |
| +14.45 | 0.0925 | 0.081 | 0.112 | 0.118 |  |
| +14.70 | 0.0898 | 0.0775 | 0.121 | 0.115 |  |
| +14.95 | 0.0873 | 0.0751 | 0.12 | 0.119 |  |
| +15.20 | 0.0847 | 0.072 | 0.115 | 0.123 |  |
| +15.45 | 0.082 | 0.0668 | 0.113 | 0.122 |  |
| +15.70 | 0.0796 | 0.0614 | 0.113 | 0.11 |  |
| +15.95 | 0.0778 | 0.0592 | 0.119 | 0.0926 |  |
| +16.20 |  | 0.0614 | 0.129 |  |  |
| +16.45 |  | 0.0662 | 0.137 |  |  |
| +16.70 |  | 0.069 | 0.136 |  |  |
| +16.95 |  | 0.0665 | 0.125 |  |  |
| +17.20 |  |  | 0.111 |  |  |
| +17.45 |  |  | 0.102 |  |  |
| +17.70 |  |  | 0.0968 |  |  |
| +17.95 |  |  | 0.0881 |  |  |
| +18.20 |  |  | 0.0773 |  |  |

#### Cu

The curves' zero, the half height of CuCl's, lies at -51.85 eV on the scale with the file's constant. The cross-sections are in Mb per atom.

| Energy (eV) | Na13Li5Cu4Ag2Cl24 (F3) | CuCl |
| --- | --- | --- |
| -6.05 | 0.000108 | 0 |
| -5.80 | 0.000168 | 0 |
| -5.55 | 0.000228 | 0.000115 |
| -5.30 | 0.000286 | 0.000152 |
| -5.05 | 0.000346 | 0.000182 |
| -4.80 | 0.000408 | 0.000216 |
| -4.55 | 0.000475 | 0.000261 |
| -4.30 | 0.000557 | 0.000333 |
| -4.05 | 0.000661 | 0.000408 |
| -3.80 | 0.000786 | 0.000487 |
| -3.55 | 0.000946 | 0.000569 |
| -3.30 | 0.00118 | 0.000672 |
| -3.05 | 0.00155 | 0.000811 |
| -2.80 | 0.00222 | 0.00102 |
| -2.55 | 0.0033 | 0.00131 |
| -2.30 | 0.0045 | 0.00169 |
| -2.05 | 0.00537 | 0.00219 |
| -1.80 | 0.00618 | 0.00294 |
| -1.55 | 0.00837 | 0.00424 |
| -1.30 | 0.0137 | 0.00656 |
| -1.05 | 0.023 | 0.0104 |
| -0.80 | 0.0349 | 0.0166 |
| -0.55 | 0.0471 | 0.0253 |
| -0.30 | 0.0586 | 0.0349 |
| -0.05 | 0.0678 | 0.0423 |
| +0.20 | 0.0702 | 0.0451 |
| +0.45 | 0.0647 | 0.0434 |
| +0.70 | 0.0558 | 0.0394 |
| +0.95 | 0.0478 | 0.0379 |
| +1.20 | 0.0426 | 0.0419 |
| +1.45 | 0.0407 | 0.049 |
| +1.70 | 0.0405 | 0.0542 |
| +1.95 | 0.04 | 0.0554 |
| +2.20 | 0.0388 | 0.0548 |
| +2.45 | 0.0382 | 0.0562 |
| +2.70 | 0.0382 | 0.0635 |
| +2.95 | 0.0382 | 0.0758 |
| +3.20 | 0.0377 | 0.0844 |
| +3.45 | 0.0373 | 0.0803 |
| +3.70 | 0.0371 | 0.0654 |
| +3.95 | 0.0373 | 0.0497 |
| +4.20 | 0.038 | 0.0389 |
| +4.45 | 0.0394 | 0.0329 |
| +4.70 | 0.0416 | 0.0297 |
| +4.95 | 0.0444 | 0.028 |
| +5.20 | 0.047 | 0.0262 |
| +5.45 | 0.0486 | 0.0242 |
| +5.70 | 0.049 | 0.0235 |
| +5.95 | 0.0484 | 0.0245 |
| +6.20 | 0.0475 | 0.0271 |
| +6.45 | 0.0465 | 0.0323 |
| +6.70 | 0.0452 | 0.0406 |
| +6.95 | 0.0434 | 0.0488 |
| +7.20 | 0.0412 | 0.0522 |
| +7.45 | 0.039 | 0.0484 |
| +7.70 | 0.0372 | 0.0397 |
| +7.95 | 0.0357 | 0.0313 |
| +8.20 | 0.0346 | 0.026 |
| +8.45 | 0.0339 | 0.0238 |
| +8.70 | 0.0335 | 0.0236 |
| +8.95 | 0.0333 | 0.0253 |
| +9.20 | 0.0333 | 0.0287 |
| +9.45 | 0.0334 | 0.0323 |
| +9.70 | 0.0333 | 0.0346 |
| +9.95 | 0.0333 | 0.0346 |
| +10.20 | 0.0336 | 0.0331 |
| +10.45 | 0.0341 | 0.0327 |
| +10.70 | 0.0346 | 0.0343 |
| +10.95 | 0.0351 | 0.0363 |
| +11.20 | 0.0354 | 0.0364 |
| +11.45 | 0.0355 | 0.035 |
| +11.70 | 0.0352 | 0.034 |
| +11.95 | 0.0347 | 0.0344 |
| +12.20 | 0.034 | 0.0357 |
| +12.45 | 0.0331 | 0.0373 |
| +12.70 | 0.032 | 0.0385 |
| +12.95 | 0.0309 | 0.0393 |
| +13.20 | 0.03 | 0.0394 |
| +13.45 | 0.0294 | 0.0381 |
| +13.70 | 0.0292 | 0.035 |
| +13.95 | 0.0297 | 0.0313 |
| +14.20 | 0.0304 | 0.029 |
| +14.45 | 0.0307 | 0.0299 |
| +14.70 | 0.0305 | 0.0344 |
| +14.95 | 0.0304 | 0.0404 |
| +15.20 | 0.0307 | 0.044 |
| +15.45 | 0.0311 | 0.0428 |
| +15.70 | 0.0315 | 0.0381 |
| +15.95 | 0.0319 |  |
| +16.20 | 0.032 |  |

#### Ag

The curves' zero, the half height of AgCl's, lies at 19.02 eV on the scale with the file's constant. The cross-sections are in Mb per atom.

| Energy (eV) | Na13Li5Cu4Ag2Cl24 (F3) | AgCl |
| --- | --- | --- |
| -7.65 | 0 | 0 |
| -7.40 | 0 | 0 |
| -7.15 | 0 | 0 |
| -6.90 | 0 | 0 |
| -6.65 | 0 | 0.0000279 |
| -6.40 | 0.0000276 | 0.0000347 |
| -6.15 | 0.0000489 | 0.0000424 |
| -5.90 | 0.0000689 | 0.000049 |
| -5.65 | 0.0000868 | 0.0000625 |
| -5.40 | 0.000104 | 0.0000809 |
| -5.15 | 0.000125 | 0.000103 |
| -4.90 | 0.000149 | 0.000131 |
| -4.65 | 0.000177 | 0.000166 |
| -4.40 | 0.000214 | 0.000209 |
| -4.15 | 0.000268 | 0.000263 |
| -3.90 | 0.000354 | 0.000331 |
| -3.65 | 0.00046 | 0.000423 |
| -3.40 | 0.000545 | 0.000559 |
| -3.15 | 0.000593 | 0.000775 |
| -2.90 | 0.000654 | 0.00111 |
| -2.65 | 0.000787 | 0.0016 |
| -2.40 | 0.00105 | 0.00226 |
| -2.15 | 0.00152 | 0.00317 |
| -1.90 | 0.00239 | 0.00445 |
| -1.65 | 0.0039 | 0.00607 |
| -1.40 | 0.00633 | 0.00773 |
| -1.15 | 0.00973 | 0.00892 |
| -0.90 | 0.0141 | 0.00934 |
| -0.65 | 0.0192 | 0.00914 |
| -0.40 | 0.0233 | 0.00912 |
| -0.15 | 0.0241 | 0.0103 |
| +0.10 | 0.0217 | 0.0132 |
| +0.35 | 0.0187 | 0.0167 |
| +0.60 | 0.0169 | 0.0194 |
| +0.85 | 0.0161 | 0.0207 |
| +1.10 | 0.0155 | 0.021 |
| +1.35 | 0.0151 | 0.0207 |
| +1.60 | 0.0154 | 0.021 |
| +1.85 | 0.016 | 0.0223 |
| +2.10 | 0.0163 | 0.0236 |
| +2.35 | 0.0161 | 0.0232 |
| +2.60 | 0.0154 | 0.0204 |
| +2.85 | 0.0142 | 0.0167 |
| +3.10 | 0.0127 | 0.014 |
| +3.35 | 0.0114 | 0.0124 |
| +3.60 | 0.0105 | 0.0111 |
| +3.85 | 0.0101 | 0.00967 |
| +4.10 | 0.00975 | 0.00831 |
| +4.35 | 0.0095 | 0.00736 |
| +4.60 | 0.00922 | 0.0067 |
| +4.85 | 0.00882 | 0.00613 |
| +5.10 | 0.00826 | 0.00574 |
| +5.35 | 0.00765 | 0.00571 |
| +5.60 | 0.00714 | 0.00594 |
| +5.85 | 0.00684 | 0.00638 |
| +6.10 | 0.00678 | 0.00705 |
| +6.35 | 0.00688 | 0.00778 |
| +6.60 | 0.00713 | 0.00819 |
| +6.85 | 0.00752 | 0.00813 |
| +7.10 | 0.008 | 0.00793 |
| +7.35 | 0.00841 | 0.00786 |
| +7.60 | 0.00864 | 0.00791 |
| +7.85 | 0.00872 | 0.00822 |
| +8.10 | 0.00872 | 0.00869 |
| +8.35 | 0.00871 | 0.00888 |
| +8.60 | 0.00874 | 0.00863 |
| +8.85 | 0.00876 | 0.00814 |
| +9.10 | 0.00877 | 0.00772 |
| +9.35 | 0.00883 | 0.00767 |
| +9.60 | 0.00893 | 0.00815 |
| +9.85 | 0.00902 | 0.00898 |
| +10.10 | 0.00903 | 0.00968 |
| +10.35 | 0.00899 | 0.00984 |
| +10.60 | 0.00894 | 0.0095 |
| +10.85 | 0.0089 | 0.00884 |
| +11.10 | 0.00881 | 0.00802 |
| +11.35 | 0.00863 | 0.00711 |
| +11.60 | 0.00837 | 0.00632 |
| +11.85 | 0.00805 | 0.00593 |
| +12.10 | 0.00767 | 0.00597 |
| +12.35 | 0.00728 | 0.00616 |
| +12.60 | 0.00695 | 0.00621 |
| +12.85 | 0.00676 | 0.00606 |
| +13.10 | 0.0067 | 0.00575 |
| +13.35 | 0.0067 | 0.00532 |
| +13.60 | 0.00672 | 0.00476 |
| +13.85 | 0.00678 | 0.00419 |
| +14.10 | 0.0069 | 0.00385 |
| +14.35 | 0.00703 |  |
| +14.60 | 0.00714 |  |
| +14.85 | 0.00724 |  |
| +15.10 | 0.0073 |  |

| Element | Phase | Reference | Up to five most prominent maxima, in eV (height in Mb) | Misfit to the reference (%) | Shift that aligns them (eV) |
| --- | --- | --- | --- | --- | --- |
| Li | Na13Li5Cu4Ag2Cl24 (F3) | LiCl | +0.2 (23.5), +8.7 (3.86) | 27.9 | shapes differ |
| Li | LiCl | LiCl | +0.4 (37.3), +9.1 (4.82) | the reference |  |
| Na | Na13Li5Cu4Ag2Cl24 (F3) | NaCl | +0.6 (0.363), +2.7 (0.304), +11.5 (0.16) | 17.4 | shapes differ |
| Na | NaCl | NaCl | +0.7 (0.442), +3.2 (0.353), +7.7 (0.133), +11.0 (0.224) | the reference |  |
| Cl | Na13Li5Cu4Ag2Cl24 (F3) | NaCl | +1.1 (0.192), +11.8 (0.128) | 16.6 | shapes differ |
| Cl | NaCl | NaCl | +0.8 (0.239), +2.1 (0.211), +7.6 (0.0932), +11.1 (0.156) | the reference |  |
| Cl | LiCl | NaCl | +2.5 (0.294), +8.0 (0.0774), +16.5 (0.138) | 36.5 | shapes differ |
| Cl | CuCl | NaCl | +0.2 (0.204), +3.6 (0.147), +7.5 (0.0804), +13.5 (0.162), +15.3 (0.124) | 34.7 | shapes differ |
| Cl | AgCl | NaCl | -1.6 (0.168), +2.1 (0.2), +6.5 (0.0548), +12.8 (0.142) | 50.9 | shapes differ |
| Cu | Na13Li5Cu4Ag2Cl24 (F3) | CuCl | +0.1 (0.0704), +5.6 (0.049), +11.4 (0.0355) | 37.0 | shapes differ |
| Cu | CuCl | CuCl | +0.2 (0.0451), +3.2 (0.0847), +7.2 (0.0522), +13.1 (0.0395), +15.2 (0.0442) | the reference |  |
| Ag | Na13Li5Cu4Ag2Cl24 (F3) | AgCl | -0.2 (0.0243), +2.1 (0.0163), +10.0 (0.00904) | 28.8 | shapes differ |
| Ag | AgCl | AgCl | +2.2 (0.0237), +8.3 (0.00888), +10.3 (0.00986) | the reference |  |

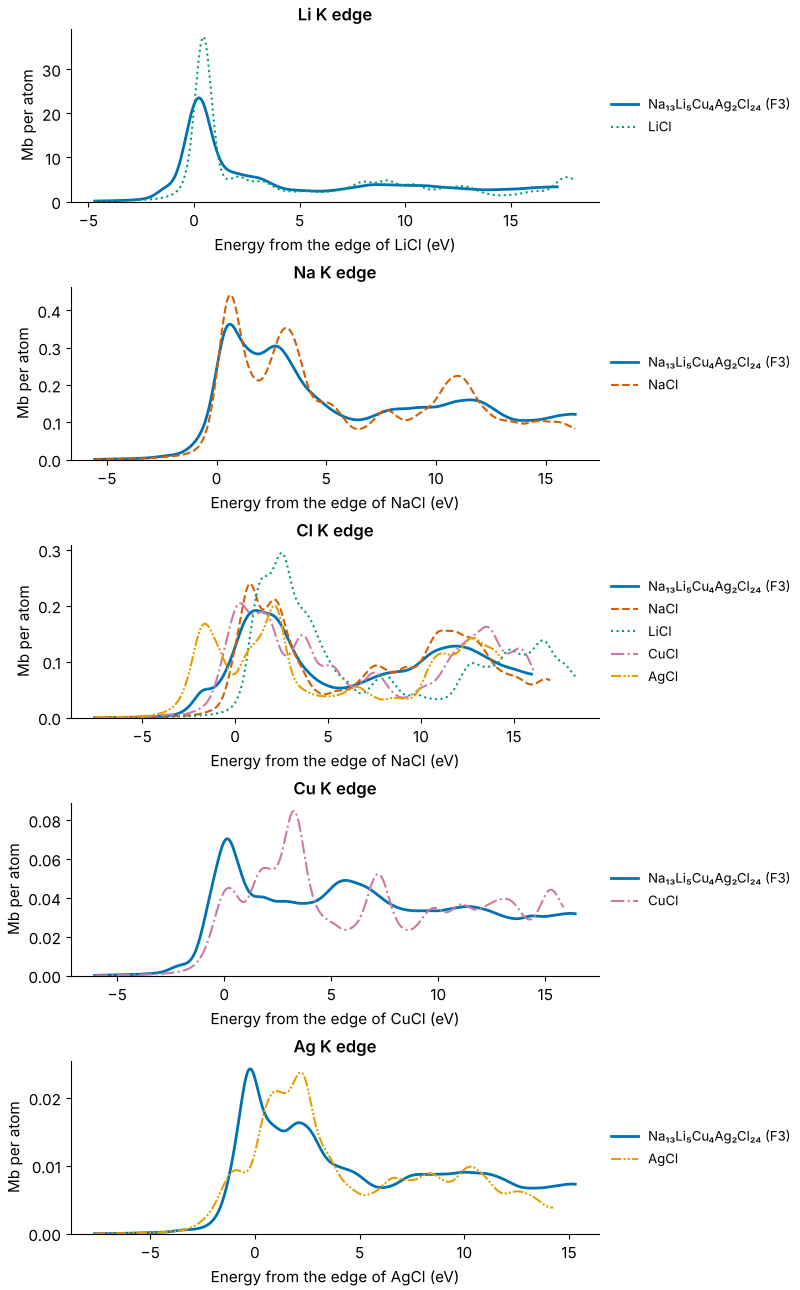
The K edges of a powder of Na13Li5Cu4Ag2Cl24 (F3) and of its competing phases, with a whole core hole, in r²SCAN. Lines are broadened by a Gaussian of 0.7 eV and a Lorentzian of 0.4 eV. The hole's lifetime isn't included, and would blur a heavy element's edge much more.

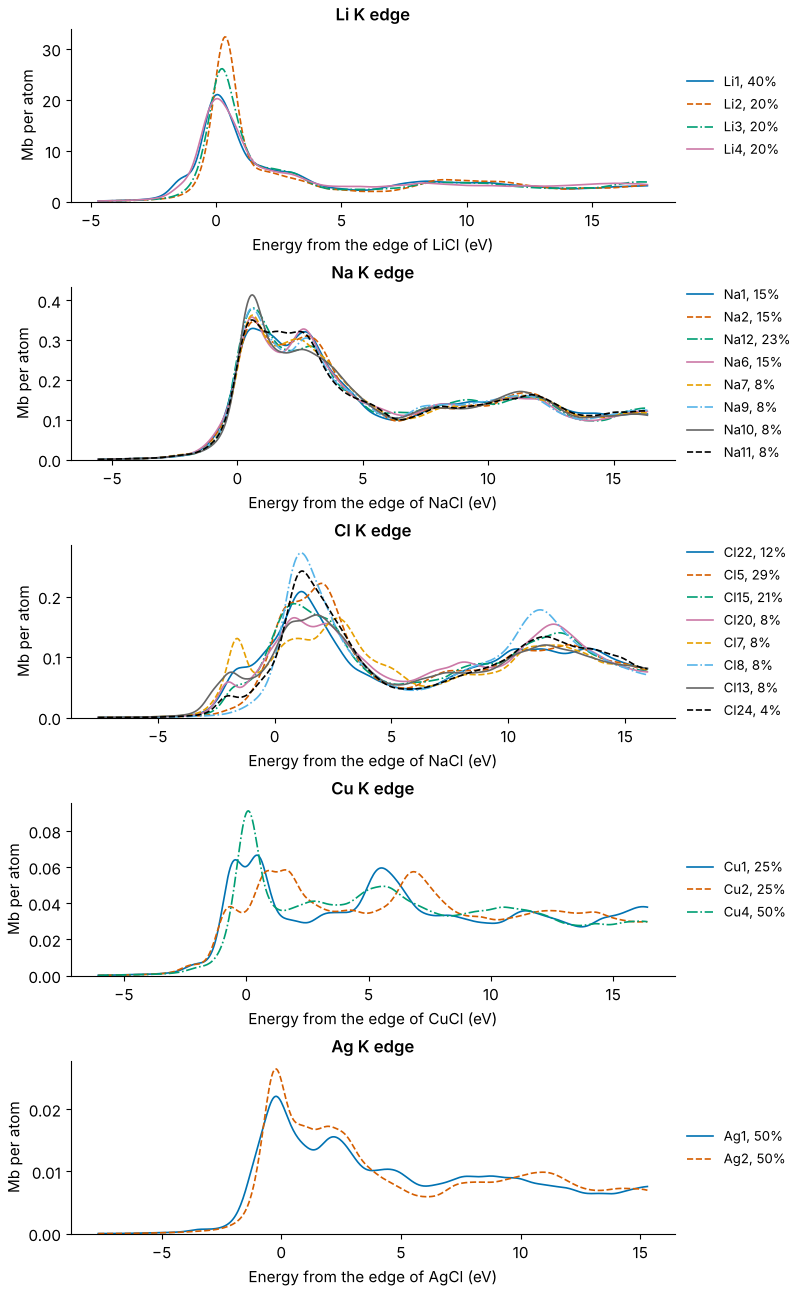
The K edges of single sites of Na13Li5Cu4Ag2Cl24 (F3-3), each with the share of the element's atoms that it stands for.

### Wall times

Each is the whole time from the start to the converged result. Like runs can differ several times over from one machine to another.

```
VASP, r²SCAN, ground state, a hole in Li1's 1s and its K edge, Na13Li5Cu4Ag2Cl24 (F3-3), 48 atoms, 450 eV, 2×2×2 k-points, then 720 bands on 3×3×3: 5.2 min on 60 virtual CPU cores (Intel(R) Xeon(R) Processor)
VASP, r²SCAN, ground state, a hole in Li2's 1s and its K edge, Na13Li5Cu4Ag2Cl24 (F3-3), 48 atoms, 450 eV, 2×2×2 k-points, then 720 bands on 3×3×3: 14.2 min on 60 virtual CPU cores (Intel(R) Xeon(R) Processor)
VASP, r²SCAN, ground state, a hole in Li3's 1s and its K edge, Na13Li5Cu4Ag2Cl24 (F3-3), 48 atoms, 450 eV, 2×2×2 k-points, then 720 bands on 3×3×3: 6.9 min on 60 virtual CPU cores (Intel(R) Xeon(R) Processor)
VASP, r²SCAN, ground state, a hole in Li4's 1s and its K edge, Na13Li5Cu4Ag2Cl24 (F3-3), 48 atoms, 450 eV, 2×2×2 k-points, then 720 bands on 3×3×3: 9.9 min on 60 virtual CPU cores (AMD EPYC)
VASP, r²SCAN, ground state, a hole in Na1's 1s and its K edge, Na13Li5Cu4Ag2Cl24 (F3-3), 48 atoms, 450 eV, 2×2×2 k-points, then 720 bands on 3×3×3: 7.2 min on 60 virtual CPU cores (Intel(R) Xeon(R) Processor)
VASP, r²SCAN, ground state, a hole in Na2's 1s and its K edge, Na13Li5Cu4Ag2Cl24 (F3-3), 48 atoms, 450 eV, 2×2×2 k-points, then 720 bands on 3×3×3: 8.4 min on 60 virtual CPU cores (Intel(R) Xeon(R) Processor)
VASP, r²SCAN, ground state, a hole in Na6's 1s and its K edge, Na13Li5Cu4Ag2Cl24 (F3-3), 48 atoms, 450 eV, 2×2×2 k-points, then 720 bands on 3×3×3: 8.4 min on 60 virtual CPU cores (Intel(R) Xeon(R) Processor)
VASP, r²SCAN, ground state, a hole in Na7's 1s and its K edge, Na13Li5Cu4Ag2Cl24 (F3-3), 48 atoms, 450 eV, 2×2×2 k-points, then 720 bands on 3×3×3: 10.0 min on 60 virtual CPU cores (Intel(R) Xeon(R) Processor)
VASP, r²SCAN, ground state, a hole in Na9's 1s and its K edge, Na13Li5Cu4Ag2Cl24 (F3-3), 48 atoms, 450 eV, 2×2×2 k-points, then 720 bands on 3×3×3: 5.5 min on 60 virtual CPU cores (Intel(R) Xeon(R) Processor)
VASP, r²SCAN, ground state, a hole in Na10's 1s and its K edge, Na13Li5Cu4Ag2Cl24 (F3-3), 48 atoms, 450 eV, 2×2×2 k-points, then 720 bands on 3×3×3: 6.2 min on 60 virtual CPU cores (Intel(R) Xeon(R) Processor)
VASP, r²SCAN, ground state, a hole in Na11's 1s and its K edge, Na13Li5Cu4Ag2Cl24 (F3-3), 48 atoms, 450 eV, 2×2×2 k-points, then 720 bands on 3×3×3: 5.3 min on 60 virtual CPU cores (Intel(R) Xeon(R) Processor)
VASP, r²SCAN, ground state, a hole in Na12's 1s and its K edge, Na13Li5Cu4Ag2Cl24 (F3-3), 48 atoms, 450 eV, 2×2×2 k-points, then 720 bands on 3×3×3: 9.1 min on 60 virtual CPU cores (AMD EPYC)
VASP, r²SCAN, ground state, a hole in Cl5's 1s and its K edge, Na13Li5Cu4Ag2Cl24 (F3-3), 48 atoms, 450 eV, 2×2×2 k-points, then 720 bands on 3×3×3: 9.3 min on 60 virtual CPU cores (AMD EPYC)
VASP, r²SCAN, ground state, a hole in Cl7's 1s and its K edge, Na13Li5Cu4Ag2Cl24 (F3-3), 48 atoms, 450 eV, 2×2×2 k-points, then 720 bands on 3×3×3: 9.3 min on 60 virtual CPU cores (Intel(R) Xeon(R) Processor)
VASP, r²SCAN, ground state, a hole in Cl8's 1s and its K edge, Na13Li5Cu4Ag2Cl24 (F3-3), 48 atoms, 450 eV, 2×2×2 k-points, then 720 bands on 3×3×3: 5.0 min on 60 virtual CPU cores (Intel(R) Xeon(R) Processor)
VASP, r²SCAN, ground state, a hole in Cl13's 1s and its K edge, Na13Li5Cu4Ag2Cl24 (F3-3), 48 atoms, 450 eV, 2×2×2 k-points, then 720 bands on 3×3×3: 8.9 min on 60 virtual CPU cores (Intel(R) Xeon(R) Processor)
VASP, r²SCAN, ground state, a hole in Cl15's 1s and its K edge, Na13Li5Cu4Ag2Cl24 (F3-3), 48 atoms, 450 eV, 2×2×2 k-points, then 720 bands on 3×3×3: 5.4 min on 60 virtual CPU cores (AMD EPYC)
VASP, r²SCAN, ground state, a hole in Cl20's 1s and its K edge, Na13Li5Cu4Ag2Cl24 (F3-3), 48 atoms, 450 eV, 2×2×2 k-points, then 720 bands on 3×3×3: 5.3 min on 60 virtual CPU cores (Intel(R) Xeon(R) Processor)
VASP, r²SCAN, ground state, a hole in Cl22's 1s and its K edge, Na13Li5Cu4Ag2Cl24 (F3-3), 48 atoms, 450 eV, 2×2×2 k-points, then 720 bands on 3×3×3: 7.8 min on 60 virtual CPU cores (Intel(R) Xeon(R) Processor)
VASP, r²SCAN, ground state, a hole in Cl24's 1s and its K edge, Na13Li5Cu4Ag2Cl24 (F3-3), 48 atoms, 450 eV, 2×2×2 k-points, then 720 bands on 3×3×3: 8.1 min on 60 virtual CPU cores (Intel(R) Xeon(R) Processor)
VASP, r²SCAN, ground state, a hole in Cu1's 1s and its K edge, Na13Li5Cu4Ag2Cl24 (F3-3), 48 atoms, 450 eV, 2×2×2 k-points, then 720 bands on 3×3×3: 5.5 min on 60 virtual CPU cores (Intel(R) Xeon(R) Processor)
VASP, r²SCAN, ground state, a hole in Cu2's 1s and its K edge, Na13Li5Cu4Ag2Cl24 (F3-3), 48 atoms, 450 eV, 2×2×2 k-points, then 720 bands on 3×3×3: 6.4 min on 60 virtual CPU cores (Intel(R) Xeon(R) Processor)
VASP, r²SCAN, ground state, a hole in Cu4's 1s and its K edge, Na13Li5Cu4Ag2Cl24 (F3-3), 48 atoms, 450 eV, 2×2×2 k-points, then 720 bands on 3×3×3: 5.2 min on 60 virtual CPU cores (Intel(R) Xeon(R) Processor)
VASP, r²SCAN, ground state, a hole in Ag1's 1s and its K edge, Na13Li5Cu4Ag2Cl24 (F3-3), 48 atoms, 450 eV, 2×2×2 k-points, then 720 bands on 3×3×3: 10.1 min on 60 virtual CPU cores (Intel(R) Xeon(R) Processor)
VASP, r²SCAN, ground state, a hole in Ag2's 1s and its K edge, Na13Li5Cu4Ag2Cl24 (F3-3), 48 atoms, 450 eV, 2×2×2 k-points, then 720 bands on 3×3×3: 6.1 min on 60 virtual CPU cores (Intel(R) Xeon(R) Processor)
VASP, r²SCAN, ground state, a hole in Na1's 1s and its K edge, NaCl, 26 atoms, 450 eV, 3×3×3 k-points, then 384 bands on 4×4×4: 5.5 min on 16 virtual CPU cores (AMD EPYC)
VASP, r²SCAN, ground state, a hole in Cl1's 1s and its K edge, NaCl, 26 atoms, 450 eV, 3×3×3 k-points, then 368 bands on 4×4×4: 4.2 min on 16 virtual CPU cores (Intel(R) Xeon(R) Processor)
VASP, r²SCAN, ground state, a hole in Li1's 1s and its K edge, LiCl, 32 atoms, 450 eV, 3×3×3 k-points, then 368 bands on 4×4×4: 2.6 min on 16 virtual CPU cores (AMD EPYC)
VASP, r²SCAN, ground state, a hole in Cl1's 1s and its K edge, LiCl, 32 atoms, 450 eV, 3×3×3 k-points, then 368 bands on 4×4×4: 3.0 min on 16 virtual CPU cores (AMD EPYC)
VASP, r²SCAN, ground state, a hole in Cl1's 1s and its K edge, CuCl, 26 atoms, 450 eV, 3×3×3 k-points, then 400 bands on 4×4×4: 6.7 min on 16 virtual CPU cores (AMD EPYC)
VASP, r²SCAN, ground state, a hole in Cu1's 1s and its K edge, CuCl, 26 atoms, 450 eV, 3×3×3 k-points, then 400 bands on 4×4×4: 7.0 min on 16 virtual CPU cores (AMD EPYC)
VASP, r²SCAN, ground state, a hole in Cl1's 1s and its K edge, AgCl, 26 atoms, 450 eV, 3×3×3 k-points, then 432 bands on 4×4×4: 7.7 min on 16 virtual CPU cores (AMD EPYC)
VASP, r²SCAN, ground state, a hole in Ag1's 1s and its K edge, AgCl, 26 atoms, 450 eV, 3×3×3 k-points, then 432 bands on 4×4×4: 9.8 min on 16 virtual CPU cores (AMD EPYC)
```

## Surface energies, cleavage and equilibrium shape of Na₁₃Li₅Cu₄Ag₂Cl₂₄, polymorph F3

### Set-up

The slabs are cut from F3-3, the ordering of polymorph F3 that stands for the most weight at 300 K, 95%. Miller indices refer to the conventional P1 cell with a = 9.428, b = 10.158 and c = 10.181 Å, α = 81.6°, β = 89.9° and γ = 90.0°.

A face's energy γ is what it costs to make a unit of its area, found from a slab with two faces: γ = (E_slab − N e_crystal)/2A, where the slab has N atoms and A is the area of one side. It sets which faces a crystal shows, where it cleaves, and how much small particles or thin films pay for their surface.

The many faces and cuts are ranked first in PET-MAD, an open machine-learned potential trained on r²SCAN, with the D3 dispersion correction added. The faces tried are the lattice's densest planes and those whose planes of atoms lie furthest apart. Each is cut between every two planes of atoms, through a plane whose atoms can be shared between the two sides, and along the path that breaks the weakest bonds, which needn't be flat. Every slab has the crystal's own composition. The lowest cuts are relaxed with their middle held, first in their own symmetry and then after a random shake of 0.1 Å.

### The ranking in PET-MAD

| Face | Spacing of lattice planes (Å) | Widest empty space between planes of atoms (Å) | Faces of its kind, with their opposites |
| --- | --- | --- | --- |
| (001) | 10.07 | 0.51 | 2 |
| (010) | 10.05 | 0.50 | 2 |
| (100) | 9.43 | 1.32 | 2 |
| (011) | 7.70 | 1.35 | 2 |
| (101) | 6.89 | 0.59 | 2 |
| (1 0 −1) | 6.88 | 0.55 | 2 |
| (110) | 6.88 | 0.51 | 2 |
| (1 −1 0) | 6.88 | 0.62 | 2 |
| (0 1 −1) | 6.65 | 1.05 | 2 |
| (111) | 5.97 | 0.47 | 2 |
| (1 1 −1) | 5.43 | 1.92 | 2 |
| (−2 3 1) | 2.72 | 1.48 | 2 |
| (213) | 2.72 | 1.45 | 2 |

For the cuts that were relaxed the program returned the following, with energies in J/m². Each relaxation has at most 90 steps, and a shake is kept only if it gains over 0.02 J/m² and 4%. A result is rejected if an atom moves over 3 Å, atoms come too close, the slab swells by 2.4 Å or its surface energy falls below −0.03 J/m², which may also drop a real reconstruction. Broken bonds are counted for one surface cell, whose area is given. A bond's cutoff is put in the widest gap among that pair's distances in the crystal, between 1.15 and 1.4 times the shortest, which gives 3.43 Å for Ag–Cl, 3.11 Å for Li–Cl, 2.90 Å for Cu–Cl and 3.41 Å for Na–Cl.

| Face | Atoms | Area (Å²) | Like sides | Broken bonds | Largest move (Å) | As cut | Relaxed | Shaken |
| --- | --- | --- | --- | --- | --- | --- | --- | --- |
| (−2 3 1) | 192 | 355.1 | no | 4 Cu–Cl, 4 Ag–Cl, 10 Li–Cl, 26 Na–Cl | 0.99 | 0.359 | 0.288 | 0.288 |
| (213) | 192 | 354.2 | no | 5 Cu–Cl, 26 Na–Cl, 9 Li–Cl, 4 Ag–Cl | 0.93 | 0.371 | 0.292 | 0.292 |
| (1 1 −1) | 96 | 177.6 | no | 3 Cu–Cl, 4 Li–Cl, 13 Na–Cl, 2 Ag–Cl | 0.99 | 0.378 | 0.294 | 0.294 |
| (1 1 −1) | 96 | 177.6 | no | 13 Na–Cl, 3 Cu–Cl, 4 Li–Cl, 2 Ag–Cl | 1.44 | 0.380 | 0.295 | 0.295 |
| (−2 3 1) | 192 | 355.1 | no | 11 Li–Cl, 28 Na–Cl, 3 Cu–Cl, 5 Ag–Cl | 1.22 | 0.419 | 0.318 | 0.318 |
| (213) | 192 | 354.2 | no | 4 Cu–Cl, 10 Li–Cl, 28 Na–Cl, 5 Ag–Cl | 0.94 | 0.426 | 0.324 | 0.324 |
| (1 1 −1) | 192 | 355.3 | no | 34 Na–Cl, 4 Cu–Cl, 8 Li–Cl, 4 Ag–Cl | 1.17 | 0.453 | 0.353 | 0.353 |
| (1 1 −1) | 96 | 177.6 | no | 17 Na–Cl, 2 Cu–Cl, 4 Li–Cl, 2 Ag–Cl | 1.17 | 0.453 | 0.353 | 0.353 |
| (1 −1 0) | 96 | 140.3 | no | 16 Na–Cl, 4 Li–Cl, 3 Ag–Cl | 1.52 | 0.434 | 0.359 | 0.359 |
| (1 −1 0) | 96 | 140.3 | no | 13 Na–Cl, 4 Li–Cl, 3 Ag–Cl, 1 Cu–Cl | 0.67 | 0.464 | 0.364 | 0.364 |
| (1 −1 0) | 96 | 140.3 | no | 5 Li–Cl, 16 Na–Cl, 2 Ag–Cl | 0.62 | 0.426 | 0.365 | 0.365 |
| (101) | 96 | 140.0 | no | 13 Na–Cl, 5 Li–Cl, 2 Ag–Cl, 1 Cu–Cl | 0.81 | 0.470 | 0.365 | 0.365 |
| (101) | 96 | 140.0 | no | 5 Li–Cl, 16 Na–Cl, 1 Ag–Cl | 0.54 | 0.439 | 0.368 | 0.368 |
| (101) | 96 | 140.0 | no | 16 Na–Cl, 4 Li–Cl, 2 Ag–Cl | 0.56 | 0.431 | 0.369 | 0.369 |
| (101) | 96 | 140.0 | no | 5 Li–Cl, 13 Na–Cl, 1 Cu–Cl, 3 Ag–Cl | 0.84 | 0.471 | 0.370 | 0.370 |
| (1 −1 0) | 96 | 140.3 | no | 1 Cu–Cl, 4 Ag–Cl, 4 Li–Cl, 13 Na–Cl | 0.82 | 0.470 | 0.373 | 0.373 |
| (1 0 −1) | 96 | 140.3 | no | 12 Na–Cl, 8 Li–Cl, 3 Ag–Cl, 1 Cu–Cl | 1.02 | 0.517 | 0.389 | 0.389 |
| (1 0 −1) | 96 | 140.3 | no | 17 Na–Cl, 2 Cu–Cl, 3 Li–Cl, 2 Ag–Cl | 0.66 | 0.513 | 0.404 | 0.404 |
| (1 0 −1) | 96 | 140.3 | no | 16 Na–Cl, 2 Cu–Cl, 5 Li–Cl, 1 Ag–Cl | 0.90 | 0.569 | 0.404 | 0.404 |
| (1 0 −1) | 96 | 140.3 | no | 7 Li–Cl, 13 Na–Cl, 1 Cu–Cl, 2 Ag–Cl | 1.25 | 0.571 | 0.406 | 0.406 |
| (110) | 96 | 140.3 | no | 15 Na–Cl, 1 Cu–Cl, 2 Ag–Cl, 5 Li–Cl | 0.69 | 0.510 | 0.409 | 0.409 |
| (111) | 96 | 161.7 | no | 1 Cu–Cl, 4 Ag–Cl, 7 Li–Cl, 14 Na–Cl | 1.02 | 0.550 | 0.411 | 0.411 |
| (110) | 96 | 140.3 | no | 2 Cu–Cl, 3 Ag–Cl, 4 Li–Cl, 15 Na–Cl | 1.37 | 0.524 | 0.412 | 0.412 |
| (111) | 96 | 161.7 | no | 15 Na–Cl, 7 Li–Cl, 4 Ag–Cl, 1 Cu–Cl | 1.17 | 0.567 | 0.412 | 0.412 |
| (213) | 192 | 354.2 | no | 1 Cu–Cl, 12 Li–Cl, 34 Na–Cl, 7 Ag–Cl | 1.49 | 0.553 | 0.425 | 0.425 |
| (110) | 96 | 140.3 | no | 1 Cu–Cl, 3 Li–Cl, 17 Na–Cl, 2 Ag–Cl | 1.13 | 0.562 | 0.425 | 0.425 |
| (111) | 96 | 161.7 | no | 6 Li–Cl, 3 Ag–Cl, 17 Na–Cl, 1 Cu–Cl | 1.71 | 0.597 | 0.426 | 0.426 |
| (011) | 96 | 125.4 | no | 5 Cu–Cl, 18 Na–Cl | 1.60 | 0.635 | 0.426 | 0.426 |
| (110) | 192 | 280.6 | no | 34 Na–Cl, 2 Cu–Cl, 6 Li–Cl, 4 Ag–Cl | 1.54 | 0.581 | 0.427 (cut to 40 steps, as more were rejected) | rejected |
| (001) | 48 | 95.8 | no | 4 Ag–Cl, 2 Li–Cl, 9 Na–Cl | 0.63 | 0.518 | 0.429 | 0.429 |
| (111) | 96 | 161.7 | no | 3 Cu–Cl, 2 Ag–Cl, 4 Li–Cl, 19 Na–Cl | 1.20 | 0.622 | 0.432 | 0.432 |
| (1 −1 0) | 96 | 140.3 | no | 15 Na–Cl, 5 Ag–Cl, 3 Li–Cl | 1.40 | 0.556 | 0.432 | 0.432 |
| (011) | 96 | 125.4 | no | 2 Cu–Cl, 2 Li–Cl, 14 Na–Cl, 2 Ag–Cl | 1.00 | 0.573 | 0.434 | 0.434 |
| (001) | 48 | 95.8 | no | 5 Ag–Cl, 1 Li–Cl, 10 Na–Cl, 3 Cu–Cl | 1.19 | 0.630 | 0.437 | 0.437 |
| (111) | 192 | 323.4 | no | 32 Na–Cl, 14 Li–Cl, 7 Ag–Cl, 2 Cu–Cl | 1.54 | 0.627 | 0.437 | 0.437 |
| (011) | 96 | 125.4 | no | 7 Li–Cl, 12 Na–Cl, 2 Cu–Cl, 2 Ag–Cl | 1.11 | 0.576 | 0.440 | 0.440 |
| (0 1 −1) | 96 | 145.1 | no | 15 Na–Cl, 6 Li–Cl, 4 Ag–Cl, 2 Cu–Cl | 2.43 | 0.636 | 0.441 | 0.441 |
| (1 0 −1) | 96 | 140.3 | no | 3 Ag–Cl, 4 Li–Cl, 17 Na–Cl, 1 Cu–Cl | 0.69 | 0.570 | 0.441 | 0.441 |
| (010) | 48 | 96.0 | no | 4 Li–Cl, 10 Na–Cl, 2 Cu–Cl, 2 Ag–Cl | 2.01 | 0.625 | 0.442 | 0.442 |
| (110) | 96 | 140.3 | no | 4 Li–Cl, 17 Na–Cl, 3 Ag–Cl | 0.68 | 0.558 | 0.444 | 0.444 |
| (001) | 48 | 95.8 | no | 11 Na–Cl, 6 Li–Cl | 1.46 | 0.610 | 0.448 | 0.448 |
| (0 1 −1) | 96 | 145.1 | no | 16 Na–Cl, 5 Li–Cl, 4 Ag–Cl | 1.57 | 0.635 | 0.450 | 0.450 |
| (010) | 48 | 96.0 | no | 7 Na–Cl, 4 Ag–Cl, 4 Li–Cl, 1 Cu–Cl | 0.82 | 0.623 | 0.451 | 0.451 |
| (010) | 48 | 96.0 | no | 12 Na–Cl, 5 Li–Cl, 1 Ag–Cl | 1.55 | 0.617 | 0.454 | 0.454 |
| (010) | 96 | 192.0 | no | 15 Na–Cl, 8 Ag–Cl, 7 Li–Cl, 2 Cu–Cl | 0.98 | 0.656 | 0.456 | 0.456 |
| (1 1 −1) | 96 | 177.6 | no | 19 Na–Cl, 1 Cu–Cl, 3 Ag–Cl, 5 Li–Cl | 1.65 | 0.640 | 0.464 | 0.464 |
| (0 1 −1) | 96 | 145.1 | no | 16 Na–Cl, 4 Li–Cl, 5 Ag–Cl | 1.55 | 0.622 | 0.467 | 0.467 |
| (011) | 96 | 125.4 | no | 3 Ag–Cl, 8 Li–Cl, 10 Na–Cl | 0.81 | 0.598 | 0.469 | 0.469 |
| (110) | 96 | 140.3 | no | 4 Li–Cl, 17 Na–Cl, 3 Ag–Cl | 2.90 | 0.644 | 0.472 | rejected |
| (−2 3 1) | 192 | 355.1 | no | 11 Li–Cl, 37 Na–Cl, 10 Ag–Cl | 1.23 | 0.590 | 0.475 | 0.475 |
| (001) | 48 | 95.8 | no | 1 Cu–Cl, 3 Ag–Cl, 1 Li–Cl, 11 Na–Cl | 0.72 | 0.602 | 0.479 | 0.479 |
| (100) | 48 | 102.3 | no | 11 Na–Cl, 5 Li–Cl, 2 Cu–Cl, 1 Ag–Cl | 1.01 | 0.690 | 0.492 | 0.492 |
| (0 1 −1) | 192 | 290.2 | no | 33 Na–Cl, 1 Cu–Cl, 11 Li–Cl, 8 Ag–Cl | 2.88 | 0.822 | 0.526 | 0.504 |
| (100) | 48 | 102.3 | no | 13 Na–Cl, 3 Li–Cl, 3 Cu–Cl, 1 Ag–Cl | 0.87 | 0.679 | 0.509 | 0.509 |
| (100) | 48 | 102.3 | no | 12 Na–Cl, 4 Li–Cl, 2 Ag–Cl, 1 Cu–Cl | 0.76 | 0.680 | 0.511 | 0.511 |
| (100) | 48 | 102.3 | no | 3 Li–Cl, 14 Na–Cl, 2 Cu–Cl, 1 Ag–Cl | 1.69 | 0.667 | 0.516 | 0.516 |
| (0 1 −1) | 96 | 145.1 | no | 17 Na–Cl, 7 Li–Cl, 1 Ag–Cl, 1 Cu–Cl | 2.10 | 0.809 | 0.523 | 0.522 |
| (100) | 48 | 102.3 | no | 3 Li–Cl, 15 Na–Cl, 2 Ag–Cl | 1.92 | 0.800 | 0.562 | 0.562 |
| (011) | 96 | 125.4 | no | 14 Na–Cl, 4 Li–Cl, 4 Ag–Cl | 1.75 | 0.908 | 0.723 (cut to 15 steps, as more were rejected) | rejected |

A face's best cut is its lowest, though a tie within 5% goes to one with like sides, and then to the one with fewest atoms. The whole ranking took 9.3 core-hours.

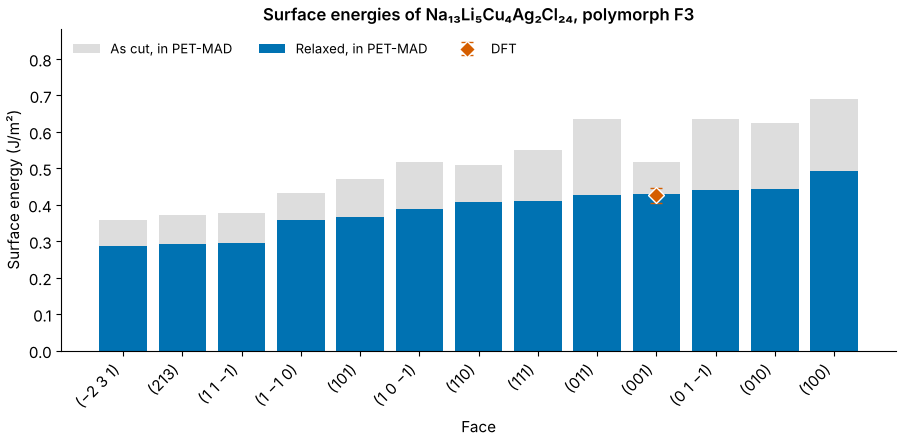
The energy of each face's best cut, before and after relaxing in PET-MAD, and in DFT for the faces that were run there, with their numerical errors where those are larger than the markers.

### The equilibrium shape

By Wulff's construction, the shape of least surface energy for its volume has each face at a distance from the centre in proportion to its γ. A face whose plane lies outside the others' doesn't appear. Where a slab's sides differ, both get their mean energy.

| Face | γ (J/m²) | Share of the area |
| --- | --- | --- |
| (−2 3 1) | 0.288 | 32% |
| (213) | 0.292 | 33% |
| (1 1 −1) | 0.294 | 31% |
| (1 −1 0) | 0.359 | 1% |
| (101) | 0.365 | under 1% |
| (1 0 −1) | 0.389 | 2% |
| (110) | 0.409 | 1% |
| (111) | 0.411 | under 1% |
| (011) | 0.426 | none |
| (001) | 0.429 | under 1% |
| (0 1 −1) | 0.441 | under 1% |
| (010) | 0.442 | none |
| (100) | 0.492 | under 1% |

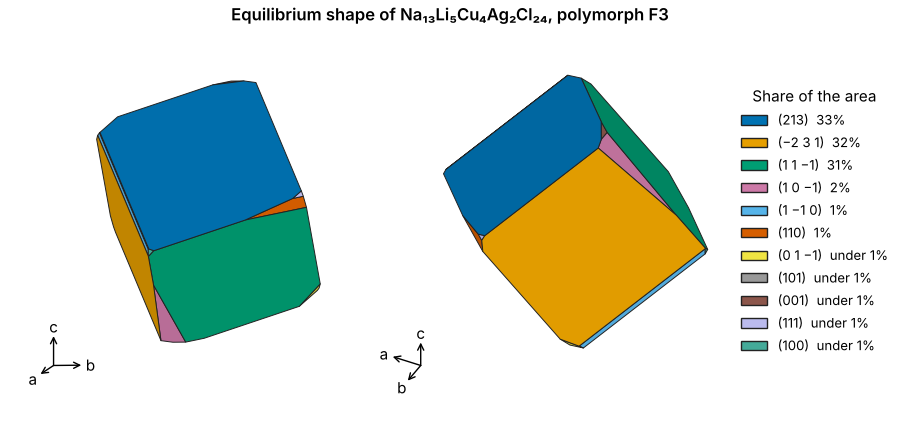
The equilibrium shape by Wulff's construction from PET-MAD's surface energies, seen from two directions. Faces that symmetry makes equal share a colour with their opposites, and the arrows are the cell's edges.

The mean over the area is Σ share × γ = 0.295 J/m², and the faces' spread about it is 7% of that. With the distances in units of γ, the shape has an area of 1.998 and a volume of 0.1967, so its shape factor A/V^(2/3) is 5.91, against (36π)^(1/3) = 4.84 for a sphere. The crystal has 20.10 Å³ an atom, so a particle whose volume is that of a cube of side L has a surface energy per atom of 18.43 meV/Å² × 5.91 × 20.10 Å³/L, which is 44 meV for 5 nm, 11 meV for 20 nm and 2 meV for 100 nm.

### Slabs in DFT

The face (001) is calculated in r²SCAN+rVV10, in VASP with a 600 eV cutoff. Each run starts from PET-MAD's slab. After each DFT point, the next geometry is the least of PET-MAD's energy with its slope corrected to DFT's forces, within 0.2 Å.

#### The (001) face

The slab has 48 atoms in 1 repeat of the crystal, and as cut is 11.1 Å thick between its outermost atoms, with 14.8 Å of vacuum. Its surface cell is 9.428 by 10.158 Å at 90.0°, with an area of 95.77 Å², and its k-mesh is 2×2×1. The cut breaks 4 Ag–Cl bonds, 2 Li–Cl bonds and 9 Na–Cl bonds in each surface cell. For speed the projectors are applied in real space, here and in the crystal's run. Its two sides differ, so a dipole correction is applied, and the energy is the mean of the two. The 20 atoms nearest the middle are held.

The crystal itself is calculated first, in a cell with the same surface vectors and a 2×2×2 mesh, so that errors of the mesh cancel. VASP printed:

```
  FREE ENERGIE OF THE ION-ELECTRON SYSTEM (eV)
  ---------------------------------------------------
  free  energy   TOTEN  =      -363.32909451 eV

  energy  without entropy=     -363.32909451  energy(sigma->0) =     -363.32909451

 POSITION                                       TOTAL-FORCE (eV/Angst)
 -----------------------------------------------------------------------------------
      7.97365      1.69192      5.39176        -0.015083      0.011183     -0.011460
      1.68631     -0.64151      5.65902        -0.004601     -0.012877     -0.014970
      1.70395      2.81407      6.97424         0.002161      0.016932     -0.000889
      8.03028      7.07917      0.40519        -0.016599      0.010257      0.008047
      4.91175      4.23636      8.31526         0.008144     -0.029434     -0.002815
      1.70266      5.10601      0.56288        -0.015374      0.011224     -0.003199
      1.66962      2.19133      3.13046         0.005862     -0.000555      0.007443
      7.97668      8.78580      7.63056        -0.006092      0.000453      0.002655
      1.71864      6.51182      8.17327        -0.007652      0.007709      0.013650
      4.79563      6.64411      2.31594        -0.003292     -0.008069      0.007338
      4.82369      3.56429      4.74773         0.003168      0.005123     -0.017567
      4.81710      0.69559      7.27332        -0.005079      0.008063      0.001530
      4.81133      7.98898      9.81830         0.004042     -0.004764     -0.008825
      4.92592      3.10039      0.93335         0.017100     -0.004569      0.016508
      8.02228      2.18707      8.97761        -0.007060     -0.006168      0.002147
      8.04519      0.68203      1.45191        -0.012590      0.009460      0.015864
      1.66919      5.84677      4.35951         0.000038     -0.005045      0.006326
      7.98981      5.17941      6.50297        -0.000690      0.004856     -0.004152
      3.47149      7.94005      4.52736         0.003405     -0.001687     -0.002437
      3.15202      1.44204      5.28689         0.004162     -0.002661     -0.003792
      3.22939      4.93704      6.54763         0.002042      0.005723     -0.004448
      2.92340      8.97185      8.00762         0.004002     -0.004225     -0.003022
      3.34286      2.38030      8.87781         0.002238      0.000990      0.001582
      2.96544      7.56829      0.51390         0.003897      0.000348      0.002215
      3.46205      0.82175      1.56490         0.011635      0.004089      0.001079
      3.26918      4.40031      2.69130         0.000436      0.001424     -0.000848
      6.25508      5.40449      0.25508         0.000580     -0.000382      0.005183
      6.46153      8.67718      1.77930        -0.002883      0.002753      0.000450
      6.74903      2.48702      3.02718         0.002262      0.000118     -0.001757
      6.39714      5.82503      4.37097        -0.001498      0.002948     -0.000228
      6.62739     -0.34573      5.44042        -0.001410     -0.006759     -0.001906
      6.42368      2.95293      6.83516         0.000507     -0.002021     -0.001268
      6.06867      6.66475      7.82869        -0.000398      0.000720     -0.001299
      6.43624      0.01931      9.38383         0.000191     -0.003966      0.001921
      0.13200      0.83368      7.04901         0.002785     -0.005354     -0.000928
      0.12471      4.33568      8.55807         0.004366      0.002023      0.002639
      9.29492      7.66181      9.81780         0.003496      0.000395      0.007111
      0.41684      2.61312      0.69984        -0.000037      0.002709      0.004355
      9.22850      6.05508      2.26837         0.001688     -0.001703      0.004618
      0.52490     -0.29765      3.27694        -0.002928      0.001114     -0.002722
      0.13683      3.57826      4.89694         0.002586      0.000366     -0.006071
      0.18703      7.36042      6.03290         0.002549      0.000142     -0.000231
      1.76101     -0.10547      9.52748         0.000327      0.004724     -0.000565
      1.65898      9.44821      1.21718        -0.002752     -0.007741     -0.001803
      7.97041      4.38309      3.10648         0.003556     -0.002075     -0.002424
      4.79315      6.88219      5.98755         0.003819     -0.003872     -0.001837
      4.82824     -0.05970      3.58273         0.003297     -0.001995     -0.005064
      8.02203      8.04093      3.92317         0.001676      0.000075     -0.006134
 -----------------------------------------------------------------------------------
    total drift:                               -0.065817     -0.001759      0.004856
```

Its 48 atoms have −363.3291 eV, or −7.56936 eV each, and its largest force is 0.031 eV/Å. Those leftover forces are taken off the slab's, and the work that they do is added back to its energy, so that only the face moves the atoms.

The slab's point 1:

```
       N       E                     dE             d eps       ncg     rms          rms(c)
DAV:   1    -0.358389618544E+03   -0.35839E+03   -0.96616E+00  2535   0.115E+01    0.583E+00
DAV:   2    -0.358294105111E+03    0.95513E-01   -0.13817E+00  2970   0.561E+00    0.414E+00
DAV:   3    -0.358258272804E+03    0.35832E-01   -0.20916E-01  3120   0.214E+00    0.293E+00
DAV:   4    -0.358227586290E+03    0.30687E-01   -0.13707E-01  3045   0.214E+00    0.130E+00
DAV:   5    -0.358219926749E+03    0.76595E-02   -0.96034E-02  2745   0.110E+00    0.558E-01
DAV:   6    -0.358216435957E+03    0.34908E-02   -0.15998E-02  3075   0.520E-01    0.530E-01
DAV:   7    -0.358212255107E+03    0.41808E-02   -0.36569E-03  3120   0.352E-01    0.355E-01
DAV:   8    -0.358209602262E+03    0.26528E-02   -0.43367E-03  2670   0.327E-01    0.115E-01
DAV:   9    -0.358208998725E+03    0.60354E-03   -0.10007E-03  2640   0.129E-01    0.708E-02
DAV:  10    -0.358208791472E+03    0.20725E-03   -0.39061E-04  2595   0.929E-02    0.643E-02
DAV:  11    -0.358209197018E+03   -0.40555E-03   -0.35397E-04  2385   0.110E-01    0.490E-02
DAV:  12    -0.358210395970E+03   -0.11990E-02   -0.13972E-03  2340   0.170E-01    0.549E-02
DAV:  13    -0.358210983399E+03   -0.58743E-03   -0.17077E-03  2460   0.816E-02    0.430E-02
DAV:  14    -0.358211415395E+03   -0.43200E-03   -0.16780E-04  2625   0.402E-02    0.460E-02
DAV:  15    -0.358212161506E+03   -0.74611E-03   -0.96666E-05  1995   0.261E-02    0.308E-02
DAV:  16    -0.358213347990E+03   -0.11865E-02   -0.38009E-04  2145   0.467E-02    0.152E-02
DAV:  17    -0.358213615271E+03   -0.26728E-03   -0.10468E-04  2355   0.256E-02    0.105E-02
DAV:  18    -0.358213800103E+03   -0.18483E-03   -0.19341E-05  1680   0.189E-02    0.773E-03
DAV:  19    -0.358213976443E+03   -0.17634E-03   -0.50556E-05  1995   0.172E-02    0.696E-03
DAV:  20    -0.358214016625E+03   -0.40182E-04   -0.12373E-05  1755   0.115E-02    0.557E-03
DAV:  21    -0.358214073337E+03   -0.56712E-04   -0.27108E-05  1725   0.123E-02    0.518E-03
DAV:  22    -0.358214066051E+03    0.72855E-05   -0.11175E-05  1710   0.102E-02
   1 F= -.35821407E+03 E0= -.35821407E+03  d E =-.104853E-65

  FREE ENERGIE OF THE ION-ELECTRON SYSTEM (eV)
  ---------------------------------------------------
  free  energy   TOTEN  =      -358.21406605 eV

  energy  without entropy=     -358.21406605  energy(sigma->0) =     -358.21406605

 dipolmoment           0.000000      0.000000     -0.521768 electrons x Angstroem

 POSITION                                       TOTAL-FORCE (eV/Angst)
 -----------------------------------------------------------------------------------
      8.03691      1.86373     10.35298         0.014914     -0.022652     -0.061508
      1.75908      9.44879     11.10403        -0.005560      0.011419     -0.046998
      1.70396      2.81407     12.11587        -0.115861      0.098476     -0.132266
      4.91175      4.23636     13.45689        -0.039683     -0.069773     -0.069318
      7.60711      5.91525     15.29637         0.020264     -0.018327     -0.009119
      1.61896      5.89257      9.44006        -0.022967      0.016745     -0.029682
      4.81489      3.50944      9.86635         0.038806      0.001015     -0.043498
      7.98981      5.17941     11.64460        -0.024482     -0.028188     -0.234025
      4.81710      0.69559     12.41495         0.000737      0.071786     -0.037621
      7.97668      8.78580     12.77219         0.078988      0.025829     -0.045038
      1.71864      6.51182     13.31489        -0.051659     -0.029780     -0.045547
      8.02228      2.18707     14.11923         0.043702     -0.019319     -0.125470
      4.81133      7.98898     14.95993        -0.039750     -0.026059      0.139606
      1.74021      3.61488     15.79587        -0.015083      0.026019     -0.029359
      4.78807      1.62285     16.11402         0.000986      0.004729     -0.015660
      8.06090      9.18101     16.73956         0.012707      0.011807     -0.015648
      4.75819      5.12607     17.44638        -0.027179      0.003164     -0.024816
      1.85131      0.66038     18.24122         0.007196     -0.003423     -0.008037
      9.07017      6.06815      7.51815         0.006095     -0.003761      0.007064
      6.75326      2.43233      8.29583        -0.015987     -0.049414      0.055210
      6.14732      5.77472      9.52129        -0.008590     -0.002932      0.060445
      3.40643      8.04619      9.75856         0.012892      0.053775      0.035301
      0.22174      3.64131     10.09354         0.018315     -0.019981      0.090220
      3.08958      1.45197     10.34697        -0.019522      0.008788      0.062736
      7.01416      9.69143     10.30615         0.037805     -0.029813      0.077177
      0.18703      7.36042     11.17452         0.103764      0.084805      0.168206
      3.22939      4.93704     11.68925         0.021722     -0.003063     -0.040125
      6.42368      2.95293     11.97679        -0.049691     -0.171585      0.085309
      0.13200      0.83368     12.19063         0.049360      0.015211      0.060306
      6.06867      6.66475     12.97031         0.143089     -0.005497      0.311536
      2.92340      8.97185     13.14925         0.104953     -0.004312      0.092410
      0.12471      4.33568     13.69970        -0.015131     -0.007372      0.196805
      3.34286      2.38030     14.01944        -0.060150      0.023085     -0.121919
      6.43624      0.01931     14.52545         0.009277      0.040427      0.096592
      9.29492      7.66181     14.95942        -0.010571     -0.007154     -0.196514
      6.30290      3.86008     15.51313         0.015096     -0.014290      0.028247
      2.92617      6.09130     15.72548         0.000871     -0.004997      0.000226
      0.39472      1.14673     15.93076        -0.015780      0.010063     -0.002290
      3.54215      9.50091     16.73350        -0.011558      0.004058     -0.007126
      6.43814      7.09155     16.97231        -0.008178     -0.022370     -0.040636
      3.27076      2.94572     17.95084         0.002654     -0.007100     -0.001712
      0.55692      8.51547     18.44879         0.022709      0.009274      0.032051
      7.99408      4.28709      8.34492        -0.031256      0.048066     -0.047380
      4.79315      6.88219     11.12917        -0.135541     -0.015626     -0.257792
      1.75582     10.05246     14.66911        -0.070871      0.070311      0.245583
      1.68000      8.02895     16.50586         0.017568     -0.000062     -0.031846
      4.86452      0.07683      9.21908        -0.007613     -0.041308     -0.058561
      7.89501      7.70285      9.02239         0.018193     -0.010692     -0.065519
 -----------------------------------------------------------------------------------
    total drift:                                0.015035     -0.002374      0.051828
```

The slab's point 2, which is its lowest:

```
       N       E                     dE             d eps       ncg     rms          rms(c)
DAV:   1    -0.355318284259E+03   -0.35532E+03   -0.24670E+02  2025   0.473E+01    0.503E+00
DAV:   2    -0.358149203789E+03   -0.28309E+01   -0.27473E+01  2640   0.178E+01    0.123E+00
DAV:   3    -0.358234757704E+03   -0.85554E-01   -0.77147E-01  2685   0.251E+00    0.101E+00
DAV:   4    -0.358240916810E+03   -0.61591E-02   -0.11586E-01  3120   0.108E+00    0.959E-01
DAV:   5    -0.358235629103E+03    0.52877E-02   -0.40305E-03  3225   0.225E-01    0.821E-01
DAV:   6    -0.358226679023E+03    0.89501E-02   -0.41366E-02  3090   0.817E-01    0.289E-01
DAV:   7    -0.358227921524E+03   -0.12425E-02   -0.97975E-03  2985   0.246E-01    0.218E-01
DAV:   8    -0.358227951438E+03   -0.29914E-04   -0.61591E-04  2700   0.106E-01    0.173E-01
DAV:   9    -0.358227993124E+03   -0.41687E-04   -0.15801E-03  2910   0.182E-01    0.811E-02
DAV:  10    -0.358228081824E+03   -0.88699E-04   -0.73331E-04  2895   0.107E-01    0.765E-02
DAV:  11    -0.358228018541E+03    0.63282E-04   -0.17432E-04  2880   0.609E-02    0.528E-02
DAV:  12    -0.358228007537E+03    0.11004E-04   -0.13736E-05  1785   0.264E-02
   1 F= -.35822801E+03 E0= -.35822801E+03  d E =-.406687E-14

  FREE ENERGIE OF THE ION-ELECTRON SYSTEM (eV)
  ---------------------------------------------------
  free  energy   TOTEN  =      -358.22800754 eV

  energy  without entropy=     -358.22800754  energy(sigma->0) =     -358.22800754

 dipolmoment           0.000000      0.000000     -0.464913 electrons x Angstroem

 POSITION                                       TOTAL-FORCE (eV/Angst)
 -----------------------------------------------------------------------------------
      8.06603      1.82785     10.34545        -0.031305      0.005017     -0.021251
      1.77263      9.47696     11.09302        -0.005697     -0.024425     -0.034676
      1.70396      2.81407     12.11587        -0.108434      0.101769     -0.137828
      4.91175      4.23636     13.45689        -0.030523     -0.071426     -0.067989
      7.63683      5.87662     15.26792         0.012055      0.013380     -0.000487
      1.59435      5.90254      9.42293         0.001419     -0.011753     -0.008642
      4.82220      3.49985      9.87316         0.005985      0.012268     -0.023057
      7.98981      5.17941     11.64460        -0.023329     -0.027386     -0.214847
      4.81710      0.69559     12.41495         0.021045      0.059620     -0.025657
      7.97668      8.78580     12.77219         0.088248      0.010674     -0.016836
      1.71864      6.51182     13.31489        -0.049639     -0.017973     -0.070486
      8.02228      2.18707     14.11923         0.036298     -0.030907     -0.138822
      4.81133      7.98898     14.95993        -0.027196     -0.032287      0.115244
      1.74021      3.62077     15.78333        -0.010035      0.006882     -0.008445
      4.78462      1.61982     16.09917         0.018596      0.001995      0.019303
      8.07105      9.17647     16.73249        -0.016403      0.001910      0.013792
      4.74998      5.12538     17.41469        -0.007255     -0.008962     -0.019417
      1.84953      0.66812     18.22899         0.002741     -0.005191     -0.003840
      9.04543      6.04529      7.50413        -0.000710     -0.024308      0.005819
      6.74525      2.38129      8.32724         0.008555      0.015736      0.002269
      6.16059      5.76109      9.53824        -0.003319      0.007304     -0.002443
      3.41914      8.06503      9.76493         0.006080     -0.000281      0.003057
      0.21694      3.63836     10.11677        -0.000214      0.001600     -0.007330
      3.10390      1.44216     10.37217        -0.003756      0.005071      0.005824
      7.01112      9.64792     10.33217         0.000552      0.006665      0.011521
      0.18703      7.36042     11.17452         0.109830      0.084302      0.140175
      3.22939      4.93704     11.68925         0.027026      0.009788     -0.060667
      6.42368      2.95293     11.97679        -0.034505     -0.187101      0.100933
      0.13200      0.83368     12.19063         0.053027      0.005563      0.052680
      6.06867      6.66475     12.97031         0.149346     -0.022033      0.310373
      2.92340      8.97185     13.14925         0.102365     -0.002688      0.068909
      0.12471      4.33568     13.69970        -0.038721      0.012562      0.208256
      3.34286      2.38030     14.01944        -0.070023      0.029048     -0.142968
      6.43624      0.01931     14.52545         0.013900      0.034605      0.086610
      9.29492      7.66181     14.95942         0.029516     -0.018625     -0.225321
      6.31579      3.83714     15.51946         0.002323     -0.000291      0.003473
      2.92599      6.08731     15.70789         0.006169     -0.002185      0.004428
      0.38900      1.15151     15.92243        -0.003443      0.006186      0.003622
      3.53420      9.49987     16.72226         0.016869      0.008135      0.000690
      6.44965      7.06937     16.92804        -0.000561     -0.000991     -0.001435
      3.27032      2.94407     17.93682         0.001143      0.000222     -0.005660
      0.57419      8.51946     18.45012        -0.001406      0.001418     -0.004218
      7.92375      4.29636      8.36101         0.015956     -0.014459     -0.018824
      4.79315      6.88219     11.12917        -0.151594     -0.009653     -0.232029
      1.75582     10.05246     14.66911        -0.071208      0.079666      0.240427
      1.67743      8.05133     16.47649        -0.002738     -0.007534     -0.002726
      4.88081      0.07257      9.18150        -0.011143      0.007437      0.036816
      7.91009      7.70890      8.98497        -0.025884     -0.008362      0.061676
 -----------------------------------------------------------------------------------
    total drift:                               -0.050807      0.004992      0.153038
```

The whole job in r²SCAN+rVV10, with the crystal's run, took 26 minutes on a machine with 60 CPU cores. For each point the relaxation's driver returned the following. Its force is the largest on a free atom, after the crystal's are taken off.

| Point | Energy (eV) | Work added back (eV) | Largest force (eV/Å) | Surface energy (J/m²) | Expected further fall (J/m²) | Electronic cycles |
| --- | --- | --- | --- | --- | --- | --- |
| 1 | −358.2141 | −0.0028 | 0.099 | 0.4276 | 0.0014 | 22 |
| 2 | −358.2280 | −0.0057 | 0.072 | 0.4262 | 0.0006 | 12 |

At the lowest point, γ = (E_slab + W − N e_crystal)/2A = (−358.2280 + (−0.0057) − 48 × (−7.56936))/(2 × 95.77) = 0.02660 eV/Å², or 0.426 J/m². PET-MAD gave 0.429. The largest force on a held atom is 0.35 eV/Å. The relaxation ends here, since a further step is expected to gain under 0.004 J/m².

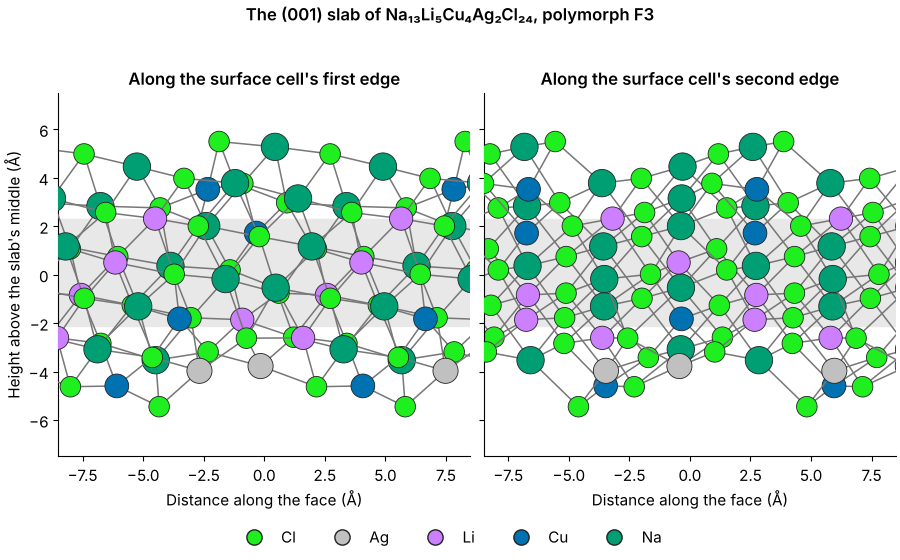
The (001) slab at its lowest point in DFT, seen edge on from two directions, with vacuum above and below. The grey band spans the atoms that were held where the crystal has them.

To test the thickness, the same cut is relaxed in PET-MAD with more repeats and a deeper skin of free atoms, in the cut's own symmetry. It returned:

| Atoms | Thickness (Å) | Energy (eV) | Crystal's energy per atom (eV) | γ (J/m²) |
| --- | --- | --- | --- | --- |
| 48 | 11.08 | −179.3721 | −3.843813 | 0.4292 |
| 96 | 21.16 | −364.0638 | −3.843813 | 0.4134 |
| 144 | 31.23 | −548.6308 | −3.843813 | 0.4080 |

To test the mesh, the first point is run again on 3×3×1, with the crystal on 3×3×3. The crystal's energy and then the slab's:

```
  FREE ENERGIE OF THE ION-ELECTRON SYSTEM (eV)
  ---------------------------------------------------
  free  energy   TOTEN  =      -363.32945462 eV

  energy  without entropy=     -363.32945462  energy(sigma->0) =     -363.32945462

  FREE ENERGIE OF THE ION-ELECTRON SYSTEM (eV)
  ---------------------------------------------------
  free  energy   TOTEN  =      -358.21411735 eV

  energy  without entropy=     -358.21411735  energy(sigma->0) =     -358.21411735
```

With −0.0026 eV of work added back, they give 0.4277 J/m² against 0.4276, a change of +0.0001.

Once relaxed it has Cl and Na outermost on top and Cl below. The atom that moved most is Li 5, by 0.61 Å. The atoms are numbered in the order of VASP's output. In the table x and y lie in the face and z is the height above the slab's middle, all in Å. The move is from the atom's place in the crystal, and a positive outward move is away from the middle. Neighbours are counted out to the bonds' cutoffs.

| Atom | x | y | z | Move | Outward | Neighbours in the crystal, as cut and relaxed |
| --- | --- | --- | --- | --- | --- | --- |
| Li 1 | 8.066 | 1.828 | −2.606 | 0.250 | +0.188 | 5, 5, 5 |
| Li 2 | 1.773 | 9.477 | −1.858 | 0.309 | −0.292 | 6, 5, 5 |
| Li 3 | 1.704 | 2.814 | −0.835 | held |  | 6, 6, 6 |
| Li 4 | 4.912 | 4.236 | 0.506 | held |  | 5, 5, 5 |
| Li 5 | 7.637 | 5.877 | 2.317 | 0.607 | −0.352 | 5, 4, 5 |
| Na 6 | 1.594 | 5.903 | −3.528 | 0.122 | +0.078 | 6, 5, 5 |
| Na 7 | 4.822 | 3.500 | −3.078 | 0.066 | +0.016 | 6, 5, 5 |
| Na 8 | 7.990 | 5.179 | −1.306 | held |  | 6, 6, 6 |
| Na 9 | 4.817 | 0.696 | −0.536 | held |  | 6, 6, 6 |
| Na 10 | 7.977 | 8.786 | −0.179 | held |  | 6, 6, 6 |
| Na 11 | 1.719 | 6.512 | 0.364 | held |  | 6, 6, 6 |
| Na 12 | 8.022 | 2.187 | 1.168 | held |  | 6, 6, 6 |
| Na 13 | 4.811 | 7.989 | 2.009 | held |  | 6, 6, 6 |
| Na 14 | 1.740 | 3.621 | 2.832 | 0.023 | +0.005 | 6, 5, 5 |
| Na 15 | 4.785 | 1.620 | 3.148 | 0.165 | −0.049 | 6, 5, 5 |
| Na 16 | 8.071 | 9.176 | 3.782 | 0.196 | +0.066 | 6, 5, 5 |
| Na 17 | 4.750 | 5.125 | 4.464 | 0.137 | −0.116 | 6, 4, 4 |
| Na 18 | 1.850 | 0.668 | 5.278 | 0.205 | −0.116 | 6, 4, 4 |
| Cl 19 | 9.045 | 6.045 | −5.447 | 0.206 | −0.094 | 5, 3, 3 |
| Cl 20 | 6.745 | 2.381 | −4.624 | 0.191 | −0.158 | 6, 4, 4 |
| Cl 21 | 6.161 | 5.761 | −3.413 | 0.246 | −0.026 | 6, 5, 5 |
| Cl 22 | 3.419 | 8.065 | −3.186 | 0.166 | −0.096 | 5, 4, 4 |
| Cl 23 | 0.217 | 3.638 | −2.834 | 0.127 | −0.078 | 6, 5, 5 |
| Cl 24 | 3.104 | 1.442 | −2.579 | 0.074 | +0.056 | 6, 5, 5 |
| Cl 25 | 7.011 | 9.648 | −2.619 | 0.491 | +0.250 | 5, 5, 5 |
| Cl 26 | 0.187 | 7.360 | −1.776 | held |  | 6, 6, 6 |
| Cl 27 | 3.229 | 4.937 | −1.262 | held |  | 6, 6, 6 |
| Cl 28 | 6.424 | 2.953 | −0.974 | held |  | 6, 6, 6 |
| Cl 29 | 0.132 | 0.834 | −0.760 | held |  | 5, 5, 5 |
| Cl 30 | 6.069 | 6.665 | 0.019 | held |  | 5, 5, 6 |
| Cl 31 | 2.923 | 8.972 | 0.198 | held |  | 5, 5, 5 |
| Cl 32 | 0.125 | 4.336 | 0.749 | held |  | 6, 6, 6 |
| Cl 33 | 3.343 | 2.380 | 1.068 | held |  | 5, 5, 5 |
| Cl 34 | 6.436 | 0.019 | 1.574 | held |  | 6, 6, 6 |
| Cl 35 | 9.295 | 7.662 | 2.008 | held |  | 5, 5, 5 |
| Cl 36 | 6.316 | 3.837 | 2.568 | 0.110 | +0.049 | 5, 5, 5 |
| Cl 37 | 2.926 | 6.087 | 2.757 | 0.060 | −0.021 | 5, 5, 5 |
| Cl 38 | 0.389 | 1.152 | 2.971 | 0.048 | +0.008 | 5, 5, 5 |
| Cl 39 | 3.534 | 9.500 | 3.771 | 0.084 | −0.058 | 6, 5, 5 |
| Cl 40 | 6.450 | 7.069 | 3.977 | 0.147 | −0.066 | 6, 4, 4 |
| Cl 41 | 3.270 | 2.944 | 4.986 | 0.041 | +0.031 | 6, 4, 4 |
| Cl 42 | 0.574 | 8.519 | 5.499 | 0.150 | −0.042 | 5, 3, 3 |
| Cu 43 | 7.924 | 4.296 | −4.590 | 0.150 | −0.113 | 4, 4, 4 |
| Cu 44 | 4.793 | 6.882 | −1.822 | held |  | 4, 4, 4 |
| Cu 45 | 1.756 | 10.052 | 1.718 | held |  | 3, 3, 3 |
| Cu 46 | 1.677 | 8.051 | 3.526 | 0.094 | +0.044 | 4, 4, 4 |
| Ag 47 | 4.876 | 10.230 | −3.769 | 0.479 | −0.457 | 6, 4, 4 |
| Ag 48 | 7.910 | 7.709 | −3.966 | 0.359 | +0.080 | 6, 4, 4 |

These are the cut slab's bonds that have an atom within 2 Å of the outermost ones, with the same pairs of atoms after relaxing.

| Bond | Count | Mean and range as cut (Å) | Relaxed (Å) |
| --- | --- | --- | --- |
| Ag–Cl | 8 | 2.808 (2.60 to 3.24) | 2.662 (2.49 to 3.09) |
| Li–Cl | 2 | 2.703 (2.63 to 2.78) | 2.419 (2.36 to 2.47) |
| Cu–Cl | 9 | 2.425 (2.25 to 2.78) | 2.435 (2.25 to 2.77) |
| Na–Cl | 24 | 2.758 (2.68 to 2.84) | 2.727 (2.62 to 2.96) |

The surface stress f is the face's pull on the crystal along it. VASP printed these stresses for the slab's lowest point and then for the crystal, where a negative one is tension. x and y are those of the coordinates above, in which the surface cell's edges are (9.428, 0.000) and (−0.005, 10.158) Å.

```
  Direction    XX          YY          ZZ          XY          YZ          ZX
  in kB      -0.99347    -1.51049    -0.10590    -1.23629     0.13914     0.03200

  Direction    XX          YY          ZZ          XY          YZ          ZX
  in kB      -1.24970    -1.21896    -1.19105     0.00549    -0.01233    -0.03404
```

With the slab's cell of 2480.7 Å³, and the 964.7 Å³ that its atoms fill in the crystal, f = −0.01 (σ_slab V_slab − σ_crystal V_crystal)/2A in N/m. So f_xx = −0.01 × (−0.993 × 2480.7 − (−1.250) × 964.7)/(2 × 95.77) = 0.07 N/m, and likewise f_yy = 0.13 and f_xy = 0.16. Its principal values are −0.06 and 0.26 N/m. A positive value means that the face would shrink, and each is the mean of the slab's two sides.

At point 1, one step from the lowest, the slab's stress was:

```
  Direction    XX          YY          ZZ          XY          YZ          ZX
  in kB      -0.86527    -1.30167    -0.45389    -1.18200     0.17010     0.03436
```

That step changes a principal value by at most 0.03 N/m.

At the starting geometry the slab's stress and the crystal's on the finer mesh were:

```
  Direction    XX          YY          ZZ          XY          YZ          ZX
  in kB      -0.86445    -1.30479    -0.45219    -1.18197     0.17017     0.03404

  Direction    XX          YY          ZZ          XY          YZ          ZX
  in kB      -1.21160    -1.18775    -1.15568     0.00467    -0.01217    -0.03407
```

There f_xx, f_yy and f_xy are 0.05, 0.11 and 0.15 N/m on the usual mesh, and 0.05, 0.11 and 0.15 on the finer. The largest change of a principal value is 0.00 N/m.

The error bar of this face's principal stresses, in N/m, is 0.030 for the last step and 0.002 for the mesh, which combine as √(0.030² + 0.002²) = 0.030. It leaves out the thickness and the held atoms.

By Tersoff and Hamann's rule, an STM's current follows the density of the states between the Fermi level and the bias, at the tip. The tip is set to follow the density that those states have on average 2.5 Å above the outermost atom, or 8 times their largest near 5 Å if that is more. From VASP's partial densities the program returned:

| States | Window on the slab's zero (eV) | Levels in it | Density followed (e/Å³) | Lowest and highest tip (Å) | Corrugation (Å) |
| --- | --- | --- | --- | --- | --- |
| filled | −1.95 to −1.44 | 12 | 1.17e−05 | −1.84 and 3.56 | at least 5.40 |
| empty | 0.34 to 0.85 | 4 | 2.42e−06 | 1.62 and 3.04 | 1.42 |

The tip is kept between −2.0 and 5 Å. An image that rests on few levels depends on the k-mesh. A crystal with a gap would have to be doped, or be a thin film on a conductor, to be imaged.

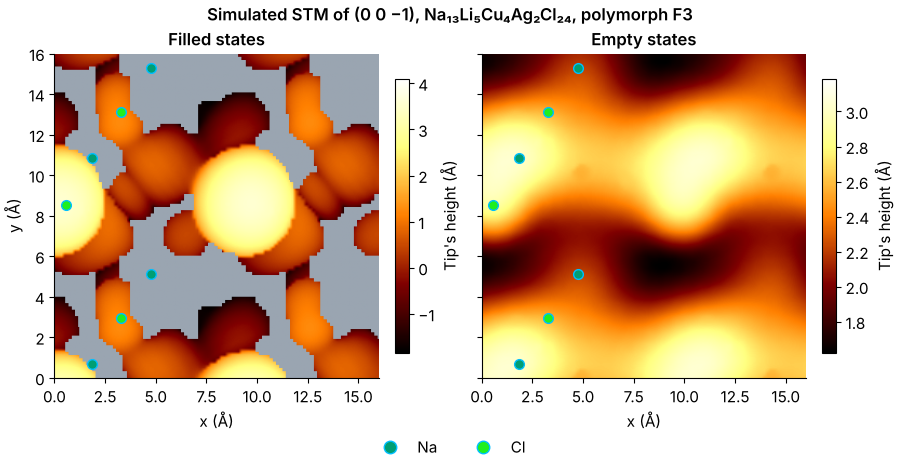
The (001) slab's upper side, which is (0 0 −1), in a simulated constant-current STM, from its filled and empty states within 0.5 eV of the gap. Heights are from the outermost atom, and the atoms within 1.2 Å of that are marked in the left half. In the grey areas the tip came within 1.5 Å of an atom, or within 0.15 Å of its lowest allowed height, before it reached that current, and gaps of under about 1 Å between such areas are grey too.

### What the slabs give

| Face | DFT (J/m²) | PET-MAD (J/m²) | Ratio | 2γ in DFT (meV/Å²) |
| --- | --- | --- | --- | --- |
| (001) | 0.426 | 0.429 | 0.99 | 53.2 |

The errors of (001) in J/m² are 0.001 for further relaxation, 0.021 for the thickness and 0.000 for the mesh, which combine as √(0.001² + 0.021² + 0.000²) = 0.021. The error bars cover further relaxation, the thickness and the mesh. They don't cover the functional's own error.

The least work that parts the crystal along (001) is that of making two faces, 2γ = 0.852 J/m². A real crack takes more.

### Result

The one face calculated in r²SCAN+rVV10, (001), has 0.43 ± 0.02 J/m², with Cl and Na outermost on top and Cl below. Its cut breaks 4 Ag–Cl bonds, 2 Li–Cl bonds and 9 Na–Cl bonds in each surface cell. Making two such faces takes 2γ = 0.85 J/m², or 53 meV/Å². PET-MAD gives 0.43 for it. The error bars cover further relaxation, the thickness and the mesh. They don't cover the functional's own error. In PET-MAD the 13 faces run from 0.29 to 0.49 J/m².

By PET-MAD's energies the equilibrium crystal has the most area on (213) (33% of its area), (−2 3 1) (32%) and (1 1 −1) (31%), with a mean of 0.30 J/m².

### Limits

The faces are clean, in vacuum and at 0 K, and have the crystal's own composition. A rearrangement that one shake missed, a reconstruction in a larger cell, another termination or adsorbed molecules could lower them. The two sides of (001) differ, so its energy is their mean. In PET-MAD an atom moves over 2 Å on (0 1 −1) and (010), which may be a reaction. DFT didn't check that, and the ranking depends on it. PET-MAD's lowest face, (−2 3 1), has no DFT value, so the lowest in DFT may not be the lowest.

## Adsorption of small molecules on Na₁₃Li₅Cu₄Ag₂Cl₂₄, polymorph F3

### Set-up

The slabs are cut from F3-3, the ordering of polymorph F3 that stands for the most weight at 300 K, 95%. Its indices are those of the surface energies.

The adsorption energy is E = E_both − E_slab − E_molecule, which is negative where the molecule binds. It bears on how the crystal takes to air, and on its use as a sensor or a catalyst.

The face is (0 0 −1), on its best cut. It is the upper side of the (001) slab, whose other side differs and isn't searched. It is in a slab of 48 atoms whose surface cell is 9.43 by 10.16 Å at 90.0°, with one molecule in it. The sites are searched in PET-MAD, an open machine-learned potential trained on r²SCAN, with the D3 dispersion correction added. In each try the molecule is turned at random, lowered at a random place until it touches, and relaxed together with 18 of the slab's atoms. Those over 4 Å under the top are held. Water is also started split, as OH and H. A molecule counts as split if its own bonds have changed. After each try the molecule is taken away and the face relaxed again. If that lies over 0.05 eV under the clean face, the molecule has also set off a change of the face, and E_slab is the changed face's energy. A try doesn't count if it gains over 6 eV, if it only swaps an H with the slab, or if the molecule or a piece of it ends over 4.5 Å from the slab.

### The search

PET-MAD returned −179.4392 eV for the clean slab, and the following for the molecules alone.

| Molecule | Energy (eV) | Bonds (Å) |
| --- | --- | --- |
| H₂O | −15.3019 | O–H 0.96, O–H 0.96 |
| CO₂ | −24.7570 | C–O 1.16, C–O 1.16 |
| CO | −16.0395 | O–C 1.13 |
| NH₃ | −20.7768 | N–H 1.01, N–H 1.01, N–H 1.01 |

#### H₂O

The contacts are the shortest distance from each of the molecule's elements to the slab, and name the molecule's atom first. The height is its mean above the face's outermost atom.

| Started | Ended | Energy (eV) | E_slab (eV) | Adsorption energy (eV) | Its bonds (Å) | Closest contacts (Å) | Height (Å) | Face's largest move (Å) | Counts |
| --- | --- | --- | --- | --- | --- | --- | --- | --- | --- |
| split | whole | −195.7292 | −179.4392 | −0.988 | O–H 0.96, O–H 0.98 | O–Li 2.05, H–Cl 2.45 | −0.95 | 0.62 | yes |
| split | whole | −195.7285 | −179.4392 | −0.987 | O–H 0.96, O–H 0.98 | O–Li 2.05, H–Li 2.45 | −0.97 | 0.59 | yes |
| whole | whole | −195.7283 | −179.4392 | −0.987 | O–H 0.96, O–H 0.98 | O–Li 2.05, H–Cl 2.46 | −0.97 | 0.64 | yes |
| split | whole | −195.7276 | −179.4392 | −0.986 | O–H 0.96, O–H 0.98 | O–Li 2.05, H–Cl 2.45 | −0.96 | 0.61 | yes |
| whole | whole | −195.7266 | −179.4392 | −0.985 | O–H 0.96, O–H 0.98 | O–Li 2.05, H–Cl 2.46 | −0.97 | 0.63 | yes |
| whole | whole | −195.4918 | −179.4392 | −0.751 | O–H 0.96, O–H 0.97 | H–Cl 2.36, O–Na 2.39 | −0.38 | 0.15 | yes |
| split | whole | −195.4914 | −179.4392 | −0.750 | O–H 0.96, O–H 0.97 | H–Cl 2.36, O–Na 2.39 | −0.38 | 0.14 | yes |
| whole | whole | −195.4913 | −179.4392 | −0.750 | O–H 0.96, O–H 0.97 | H–Cl 2.38, O–Na 2.39 | −0.40 | 0.14 | yes |
| whole | whole | −195.4898 | −179.4392 | −0.749 | O–H 0.96, O–H 0.97 | O–Na 2.39, H–Cl 2.39 | −0.41 | 0.16 | yes |
| split | whole | −195.4896 | −179.4392 | −0.748 | O–H 0.96, O–H 0.97 | H–Cl 2.34, O–Na 2.39 | −0.39 | 0.16 | yes |
| split | whole | −195.4894 | −179.4392 | −0.748 | O–H 0.96, O–H 0.97 | H–Cl 2.38, O–Na 2.39 | −0.38 | 0.16 | yes |
| split | whole | −195.3851 | −179.4392 | −0.644 | O–H 0.96, O–H 0.97 | O–Na 2.45, H–Na 2.71 | −0.66 | 0.20 | yes |
| split | whole | −195.3844 | −179.4392 | −0.643 | O–H 0.96, O–H 0.96 | O–Na 2.45, H–Na 2.68 | −0.60 | 0.20 | yes |
| whole | whole | −195.3810 | −179.4392 | −0.640 | O–H 0.96, O–H 0.97 | O–Na 2.45, H–Na 2.73 | −0.63 | 0.17 | yes |
| split | whole | −195.2684 | −179.4392 | −0.527 | O–H 0.96, O–H 0.96 | O–Na 2.30, H–Cl 2.57 | 2.31 | 0.13 | yes |
| whole | whole | −195.2626 | −179.4392 | −0.521 | O–H 0.96, O–H 0.97 | O–Na 2.30, H–Cl 2.36 | 2.12 | 0.16 | yes |
| whole | whole | −195.2599 | −179.4392 | −0.519 | O–H 0.96, O–H 0.97 | O–Na 2.28, H–Cl 2.47 | 1.72 | 0.23 | yes |
| whole | whole | −195.2596 | −179.4392 | −0.518 | O–H 0.96, O–H 0.97 | O–Na 2.29, H–Cl 2.43 | 2.16 | 0.21 | yes |
| whole | whole | −195.2579 | −179.4392 | −0.517 | O–H 0.96, O–H 0.96 | O–Na 2.29, H–Cl 2.60 | 1.83 | 0.15 | yes |
| whole | whole | −195.2537 | −179.4392 | −0.513 | O–H 0.96, O–H 0.96 | O–Na 2.28, H–Na 2.73 | 2.30 | 0.08 | yes |
| whole | whole | −195.2440 | −179.4392 | −0.503 | O–H 0.96, O–H 0.97 | O–Na 2.34, H–Cl 2.43 | 1.77 | 0.16 | yes |
| whole | whole | −195.2315 | −179.4392 | −0.490 | O–H 0.96, O–H 0.97 | O–Na 2.28, H–Cl 2.37 | 1.46 | 0.17 | yes |
| split | whole | −195.2183 | −179.4392 | −0.477 | O–H 0.96, O–H 0.97 | O–Na 2.31, H–Cl 2.46 | 1.92 | 0.21 | yes |
| whole | whole | −195.1528 | −179.4392 | −0.412 | O–H 0.96, O–H 0.97 | H–Cl 2.19, O–Na 2.46 | 0.28 | 0.38 | yes |
| split | whole | −195.1278 | −179.4392 | −0.387 | O–H 0.96, O–H 0.96 | O–Na 2.41, H–Cl 2.67 | 0.08 | 0.24 | yes |
| split | split | −191.5531 | −179.4392 | 3.188 | O–H 0.96 | H–Cu 1.48, O–Na 2.11 | 0.51 | 0.70 | yes, though still falling |
| split | split | −190.0506 | −179.4392 | 4.691 | O–H 0.98 | O–Na 2.29, H–Na 2.40 | −0.94 | 0.59 | yes, though still falling |
| split | split | −189.9823 | −179.4392 | 4.759 | O–H 0.98 | O–Na 2.17, H–Na 2.56 | −0.45 | 1.23 | yes, though still falling |

#### CO₂

| Started | Ended | Energy (eV) | E_slab (eV) | Adsorption energy (eV) | Its bonds (Å) | Closest contacts (Å) | Height (Å) | Face's largest move (Å) | Counts |
| --- | --- | --- | --- | --- | --- | --- | --- | --- | --- |
| whole | whole | −204.8335 | −179.4392 | −0.637 | C–O 1.15, C–O 1.17 | O–Li 2.19, C–Li 3.06 | −0.18 | 0.50 | yes |
| whole | whole | −204.8312 | −179.4392 | −0.635 | C–O 1.15, C–O 1.17 | O–Li 2.28, C–Li 2.93 | −0.41 | 0.35 | yes |
| whole | whole | −204.7685 | −179.4392 | −0.572 | C–O 1.15, C–O 1.17 | O–Na 2.50, C–Cl 3.18 | 0.45 | 0.12 | yes |
| whole | whole | −204.7661 | −179.4392 | −0.570 | C–O 1.15, C–O 1.17 | O–Na 2.49, C–Cl 3.12 | 0.42 | 0.14 | yes |
| whole | whole | −204.7653 | −179.4392 | −0.569 | C–O 1.15, C–O 1.17 | O–Na 2.47, C–Cl 3.17 | 0.44 | 0.13 | yes |
| whole | whole | −204.7651 | −179.4392 | −0.569 | C–O 1.15, C–O 1.17 | O–Na 2.46, C–Na 3.18 | 0.47 | 0.10 | yes |
| whole | whole | −204.7045 | −179.4392 | −0.508 | C–O 1.16, C–O 1.16 | O–Na 2.66, C–Na 3.16 | 0.02 | 0.10 | yes |
| whole | whole | −204.6995 | −179.4392 | −0.503 | C–O 1.16, C–O 1.17 | O–Na 2.65, C–Cl 3.16 | −0.48 | 0.12 | yes |
| whole | whole | −204.6785 | −179.4392 | −0.482 | C–O 1.15, C–O 1.16 | O–Na 2.42, C–Na 3.27 | 2.21 | 0.11 | yes |
| whole | whole | −204.6150 | −179.4392 | −0.419 | C–O 1.16, C–O 1.16 | O–Na 2.40, C–Na 3.41 | 2.30 | 0.08 | yes |
| whole | whole | −204.6142 | −179.4392 | −0.418 | C–O 1.16, C–O 1.16 | O–Na 2.39, C–Na 3.48 | 3.02 | 0.12 | yes |
| whole | whole | −204.6067 | −179.4392 | −0.410 | C–O 1.15, C–O 1.16 | O–Na 2.48, C–Cl 3.30 | 2.58 | 0.12 | yes |
| whole | whole | −204.5633 | −179.4392 | −0.367 | C–O 1.16, C–O 1.16 | O–Na 2.42, C–Na 3.20 | 1.92 | 0.11 | yes |
| whole | whole | −204.5490 | −179.4392 | −0.353 | C–O 1.16, C–O 1.16 | O–Na 2.37, C–Na 3.49 | 2.47 | 0.07 | yes |

#### CO

| Started | Ended | Energy (eV) | E_slab (eV) | Adsorption energy (eV) | Its bonds (Å) | Closest contacts (Å) | Height (Å) | Face's largest move (Å) | Counts |
| --- | --- | --- | --- | --- | --- | --- | --- | --- | --- |
| whole | whole | −195.7963 | −179.4392 | −0.318 | O–C 1.12 | C–Na 2.65, O–Na 3.74 | 1.37 | 0.12 | yes |
| whole | whole | −195.7786 | −179.4392 | −0.300 | O–C 1.12 | C–Na 2.80, O–Cl 3.81 | −0.12 | 0.13 | yes |
| whole | whole | −195.7761 | −179.4392 | −0.297 | O–C 1.12 | C–Na 2.72, O–Na 3.79 | −0.07 | 0.15 | yes |
| whole | whole | −195.7373 | −179.4392 | −0.259 | O–C 1.12 | C–Na 2.64, O–Na 3.74 | 2.68 | 0.06 | yes |
| whole | whole | −195.7356 | −179.4392 | −0.257 | O–C 1.13 | O–Na 2.57, C–Cl 3.39 | −0.54 | 0.06 | yes |
| whole | whole | −195.7307 | −179.4392 | −0.252 | O–C 1.12 | C–Na 2.67, O–Cl 3.73 | 0.78 | 0.06 | yes |
| whole | whole | −195.7306 | −179.4392 | −0.252 | O–C 1.12 | C–Na 2.68, O–Na 3.73 | 0.81 | 0.07 | yes |
| whole | whole | −195.7248 | −179.4392 | −0.246 | O–C 1.12 | C–Na 2.72, O–Na 3.78 | 0.54 | 0.04 | yes |
| whole | whole | −195.6919 | −179.4392 | −0.213 | O–C 1.13 | O–Na 2.58, C–Cl 3.31 | 0.39 | 0.08 | yes |
| whole | whole | −195.6818 | −179.4392 | −0.203 | O–C 1.12 | C–Na 2.67, O–Na 3.76 | 2.09 | 0.08 | yes |
| whole | whole | −195.6115 | −179.4392 | −0.133 | O–C 1.13 | O–Na 2.70, C–Na 3.55 | 2.65 | 0.06 | yes |
| whole | whole | −195.5795 | −179.4392 | −0.101 | O–C 1.13 | O–Na 2.55, C–Na 3.39 | 1.36 | 0.06 | yes |
| whole | whole | −195.5595 | −179.4392 | −0.081 | O–C 1.13 | O–Na 2.52, C–Na 3.65 | 2.01 | 0.03 | yes |
| whole | whole | −195.5474 | −179.4392 | −0.069 | O–C 1.13 | C–Cl 3.46, O–Na 3.74 | 2.82 | 0.09 | yes |

#### NH₃

| Started | Ended | Energy (eV) | E_slab (eV) | Adsorption energy (eV) | Its bonds (Å) | Closest contacts (Å) | Height (Å) | Face's largest move (Å) | Counts |
| --- | --- | --- | --- | --- | --- | --- | --- | --- | --- |
| whole | whole | −201.0248 | −179.4392 | −0.809 | N–H 1.01, N–H 1.02, N–H 1.02 | N–Li 2.15, H–Li 2.43 | −0.66 | 0.83 | yes |
| whole | whole | −201.0236 | −179.4392 | −0.808 | N–H 1.01, N–H 1.02, N–H 1.02 | N–Li 2.13, H–Li 2.33 | −0.69 | 0.79 | yes |
| whole | whole | −200.8163 | −179.4392 | −0.600 | N–H 1.01, N–H 1.01, N–H 1.02 | N–Na 2.45, H–Cl 2.54 | 0.26 | 0.15 | yes |
| whole | whole | −200.8120 | −179.4392 | −0.596 | N–H 1.01, N–H 1.01, N–H 1.02 | N–Na 2.44, H–Cl 2.62 | 0.34 | 0.12 | yes |
| whole | whole | −200.7690 | −179.4392 | −0.553 | N–H 1.01, N–H 1.01, N–H 1.01 | N–Na 2.43, H–Na 2.83 | 1.52 | 0.15 | yes |
| whole | whole | −200.7478 | −179.4392 | −0.532 | N–H 1.01, N–H 1.01, N–H 1.01 | N–Na 2.43, H–Na 2.72 | 2.50 | 0.14 | yes |
| whole | whole | −200.7419 | −179.4392 | −0.526 | N–H 1.01, N–H 1.01, N–H 1.02 | H–Na 2.53, N–Na 2.67 | −0.18 | 0.28 | yes |
| whole | whole | −200.7398 | −179.4392 | −0.524 | N–H 1.01, N–H 1.01, N–H 1.01 | N–Na 2.59, H–Na 2.66 | −0.18 | 0.26 | yes |
| whole | whole | −200.7314 | −179.4392 | −0.515 | N–H 1.01, N–H 1.01, N–H 1.01 | N–Na 2.44, H–Na 2.91 | 2.41 | 0.12 | yes |
| whole | whole | −200.7298 | −179.4392 | −0.514 | N–H 1.01, N–H 1.01, N–H 1.01 | N–Na 2.45, H–Na 2.85 | 1.54 | 0.14 | yes |
| whole | whole | −200.7251 | −179.4392 | −0.509 | N–H 1.01, N–H 1.01, N–H 1.01 | N–Na 2.47, H–Cl 2.72 | 2.06 | 0.17 | yes |
| whole | whole | −200.3666 | −179.4392 | −0.151 | N–H 1.00, N–H 1.00, N–H 1.01 | H–Na 2.56, N–Na 2.71 | 2.08 | 0.08 | yes |
| whole | whole | −200.3509 | −179.4392 | −0.135 | N–H 1.01, N–H 1.01, N–H 1.01 | H–Cl 2.52, N–Cl 3.48 | 1.04 | 0.13 | yes |
| whole | whole | −200.3230 | −179.4392 | −0.107 | N–H 1.01, N–H 1.01, N–H 1.01 | H–Cl 2.59, N–Cl 3.47 | 2.97 | 0.12 | yes |

For the most strongly bound try, H₂O, E = −195.7292 − (−179.4392) − (−15.3019) = −0.988 eV. The whole search took 3 minutes on a machine with 60 CPU cores.

### The check in DFT

These lowest tries are run as they are in r²SCAN+rVV10, with a dipole correction, a 600 eV cutoff and a 2×2×1 mesh. Forces remain, since DFT relaxes nothing here and the held atoms never moved. For the clean slab VASP printed:

```
       N       E                     dE             d eps       ncg     rms          rms(c)
DAV:   1    -0.358398702369E+03   -0.35840E+03   -0.96747E+00  2085   0.113E+01    0.572E+00
DAV:   2    -0.358281181670E+03    0.11752E+00   -0.25265E+00  2505   0.102E+01    0.358E+00
DAV:   3    -0.358260951561E+03    0.20230E-01   -0.44582E-01  2550   0.370E+00    0.209E+00
DAV:   4    -0.358254261219E+03    0.66903E-02   -0.89835E-02  2565   0.160E+00    0.554E-01
DAV:   5    -0.358254201906E+03    0.59312E-04   -0.52949E-02  2865   0.109E+00    0.317E-01
DAV:   6    -0.358253534522E+03    0.66738E-03   -0.45997E-03  2610   0.358E-01    0.234E-01
DAV:   7    -0.358253159327E+03    0.37520E-03   -0.14064E-03  2340   0.128E-01    0.134E-01
DAV:   8    -0.358252966809E+03    0.19252E-03   -0.84294E-04  2445   0.129E-01    0.460E-02
DAV:   9    -0.358253127721E+03   -0.16091E-03   -0.23893E-04  2250   0.691E-02    0.424E-02
DAV:  10    -0.358253266535E+03   -0.13881E-03   -0.72670E-05  1485   0.301E-02    0.292E-02
DAV:  11    -0.358253499310E+03   -0.23277E-03   -0.49757E-05  1335   0.436E-02    0.113E-02
DAV:  12    -0.358253734859E+03   -0.23555E-03   -0.15677E-04  1845   0.326E-02    0.101E-02
DAV:  13    -0.358253782572E+03   -0.47712E-04   -0.28187E-05  1530   0.232E-02
   1 F= -.35825378E+03 E0= -.35825378E+03  d E =-.194667E-45

  FREE ENERGIE OF THE ION-ELECTRON SYSTEM (eV)
  ---------------------------------------------------
  free  energy   TOTEN  =      -358.25378257 eV

  energy  without entropy=     -358.25378257  energy(sigma->0) =     -358.25378257

 dipolmoment           0.000000      0.000000     -0.658136 electrons x Angstroem
```

With H₂O:

```
       N       E                     dE             d eps       ncg     rms          rms(c)
DAV:   1    -0.374465696649E+03   -0.37447E+03   -0.97149E+00  2340   0.111E+01    0.574E+00
DAV:   2    -0.374347355893E+03    0.11834E+00   -0.25522E+00  2715   0.981E+00    0.368E+00
DAV:   3    -0.374323364590E+03    0.23991E-01   -0.46082E-01  2790   0.360E+00    0.211E+00
DAV:   4    -0.374316169562E+03    0.71950E-02   -0.90428E-02  2670   0.151E+00    0.529E-01
DAV:   5    -0.374316017015E+03    0.15255E-03   -0.48352E-02  3000   0.104E+00    0.307E-01
DAV:   6    -0.374315474163E+03    0.54285E-03   -0.51276E-03  2775   0.353E-01    0.237E-01
DAV:   7    -0.374315192970E+03    0.28119E-03   -0.11176E-03  2475   0.122E-01    0.147E-01
DAV:   8    -0.374315020495E+03    0.17248E-03   -0.95826E-04  2490   0.114E-01    0.463E-02
DAV:   9    -0.374315161400E+03   -0.14091E-03   -0.28716E-04  2400   0.725E-02    0.435E-02
DAV:  10    -0.374315333482E+03   -0.17208E-03   -0.70871E-05  1575   0.325E-02    0.281E-02
DAV:  11    -0.374315546903E+03   -0.21342E-03   -0.56864E-05  1515   0.451E-02    0.137E-02
DAV:  12    -0.374315764384E+03   -0.21748E-03   -0.13315E-04  1800   0.339E-02    0.905E-03
DAV:  13    -0.374315886377E+03   -0.12199E-03   -0.35146E-05  1545   0.254E-02    0.755E-03
DAV:  14    -0.374316008439E+03   -0.12206E-03   -0.23657E-05  1455   0.213E-02    0.413E-03
DAV:  15    -0.374316101681E+03   -0.93243E-04   -0.25892E-05  1485   0.203E-02    0.378E-03
DAV:  16    -0.374316151031E+03   -0.49349E-04   -0.21718E-05  1530   0.196E-02
   1 F= -.37431615E+03 E0= -.37431615E+03  d E =-.417448E-47

  FREE ENERGIE OF THE ION-ELECTRON SYSTEM (eV)
  ---------------------------------------------------
  free  energy   TOTEN  =      -374.31615103 eV

  energy  without entropy=     -374.31615103  energy(sigma->0) =     -374.31615103

 dipolmoment           0.000000      0.000000     -0.874734 electrons x Angstroem

 POSITION                                       TOTAL-FORCE (eV/Angst)
 -----------------------------------------------------------------------------------
      0.34149      6.05203     17.56387         0.033915      0.033223     -0.018437
      8.80874      4.98307     18.04972        -0.046672     -0.048103      0.055396
      8.03691      1.86373     10.57761         0.011170     -0.025910     -0.063656
      1.75908      9.44879     11.32866         0.001683      0.003666     -0.049904
      1.70396      2.81407     12.34050        -0.108152      0.080320     -0.121831
      4.91175      4.23636     13.68152         0.010913      0.004557     -0.094995
      8.05500      5.67124     15.81652         0.020843      0.013425     -0.042691
      9.38118      5.19435     17.30555        -0.001500     -0.022701     -0.044578
      1.61896      5.89257      9.66469        -0.022223      0.024824     -0.026577
      4.81489      3.50944     10.09098         0.032765      0.005395     -0.067624
      7.98981      5.17941     11.86923        -0.057573      0.020744     -0.223610
      4.81710      0.69559     12.63958         0.003093      0.020120     -0.042280
      7.97668      8.78580     12.99682         0.018536      0.033199     -0.115614
      1.71864      6.51182     13.53952         0.021063     -0.058790     -0.209932
      8.02228      2.18707     14.34386         0.085592     -0.084415     -0.160943
      4.92472      7.90301     15.27888         0.004235      0.007657     -0.075772
      1.58468      3.69350     16.14866         0.009170     -0.024660     -0.022783
      4.80243      1.64763     16.33037        -0.013356      0.003999     -0.046812
      8.07448      9.13919     16.91810         0.038382      0.010194     -0.042220
      4.76606      5.05150     17.61809        -0.006846      0.013794     -0.019022
      1.86804      0.53780     18.46009        -0.022036      0.039103     -0.030411
      9.07017      6.06815      7.74278         0.010615     -0.005643      0.005394
      6.75326      2.43233      8.52046        -0.016162     -0.053366      0.058967
      6.14732      5.77472      9.74592        -0.002247     -0.017536      0.040227
      3.40643      8.04619      9.98319         0.008510      0.050090      0.027099
      0.22174      3.64131     10.31817         0.018689     -0.020484      0.101214
      3.08958      1.45197     10.57160        -0.018286      0.015342      0.069362
      7.01416      9.69143     10.53078         0.036106     -0.019603      0.088397
      0.18703      7.36042     11.39915         0.108026      0.074693      0.146041
      3.22939      4.93704     11.91388         0.001004     -0.037511     -0.021317
      6.42368      2.95293     12.20142        -0.058926     -0.189305      0.145487
      0.13200      0.83368     12.41526         0.024936      0.041183      0.092113
      6.06867      6.66475     13.19494         0.062032      0.001580      0.212545
      2.92340      8.97185     13.37388         0.130696      0.082874      0.290016
      0.12471      4.33568     13.92433        -0.006243     -0.018490      0.204406
      3.34286      2.38030     14.24407        -0.163514      0.036027      0.080954
      6.44810      0.01227     14.80537         0.003133      0.017267      0.072583
      9.32198      7.69825     15.08556        -0.003167     -0.018546      0.075883
      6.36550      3.81696     15.79456         0.002583     -0.028262      0.048140
      2.98982      6.05662     15.90290        -0.016929      0.019975      0.045917
      0.40182      1.11881     16.21335        -0.037971      0.036207      0.058091
      3.56645      9.49117     16.91431        -0.003221     -0.040842      0.055775
      6.53751      6.99536     17.30429        -0.005534      0.003819      0.014720
      3.25752      2.89179     18.21199         0.001927     -0.014379      0.013450
      0.62947      8.26101     18.59422         0.027467      0.008936     -0.013002
      7.99408      4.28709      8.56955        -0.037398      0.053788     -0.054495
      4.79315      6.88219     11.35380        -0.108388      0.016067     -0.203516
      1.92762     10.10434     15.04184        -0.003817      0.018754     -0.063388
      1.72448      7.99566     16.56068         0.026652      0.005957     -0.005264
      4.86452      0.07683      9.44371        -0.008728     -0.049860     -0.059203
      7.89501      7.70285      9.24702         0.015154     -0.018374     -0.062301
 -----------------------------------------------------------------------------------
    total drift:                                0.048888      0.034074      0.005159
```

For H₂O alone:

```
  FREE ENERGIE OF THE ION-ELECTRON SYSTEM (eV)
  ---------------------------------------------------
  free  energy   TOTEN  =       -15.06444121 eV

  energy  without entropy=      -15.06444121  energy(sigma->0) =      -15.06444121
```

So E = −374.3162 − (−358.2538) − (−15.0644) = −0.998 eV, against PET-MAD's −0.988. The largest force on the molecule's atoms is 0.09 eV/Å.

With NH₃:

```
       N       E                     dE             d eps       ncg     rms          rms(c)
DAV:   1    -0.379433032996E+03   -0.37943E+03   -0.96818E+00  2325   0.109E+01    0.566E+00
DAV:   2    -0.379320894306E+03    0.11214E+00   -0.24169E+00  2745   0.951E+00    0.365E+00
DAV:   3    -0.379298491173E+03    0.22403E-01   -0.43388E-01  2805   0.348E+00    0.212E+00
DAV:   4    -0.379291827786E+03    0.66634E-02   -0.91237E-02  2745   0.157E+00    0.589E-01
DAV:   5    -0.379291302993E+03    0.52479E-03   -0.50291E-02  2955   0.112E+00    0.314E-01
DAV:   6    -0.379290564519E+03    0.73847E-03   -0.53972E-03  2670   0.402E-01    0.237E-01
DAV:   7    -0.379290250514E+03    0.31401E-03   -0.15833E-03  2520   0.120E-01    0.127E-01
DAV:   8    -0.379290118083E+03    0.13243E-03   -0.81566E-04  2715   0.114E-01    0.437E-02
DAV:   9    -0.379290247657E+03   -0.12957E-03   -0.18276E-04  2220   0.568E-02    0.389E-02
DAV:  10    -0.379290425309E+03   -0.17765E-03   -0.43960E-05  1425   0.326E-02    0.259E-02
DAV:  11    -0.379290721083E+03   -0.29577E-03   -0.11686E-04  1740   0.457E-02    0.122E-02
DAV:  12    -0.379290880801E+03   -0.15972E-03   -0.13284E-04  1995   0.306E-02    0.145E-02
DAV:  13    -0.379290955797E+03   -0.74996E-04   -0.16688E-05  1455   0.231E-02    0.989E-03
DAV:  14    -0.379291106823E+03   -0.15103E-03   -0.25268E-05  1350   0.178E-02    0.515E-03
DAV:  15    -0.379291181290E+03   -0.74467E-04   -0.19793E-05  1560   0.198E-02    0.311E-03
DAV:  16    -0.379291217360E+03   -0.36070E-04   -0.15763E-05  1455   0.172E-02
   1 F= -.37929122E+03 E0= -.37929122E+03  d E =-.127607E-29

  FREE ENERGIE OF THE ION-ELECTRON SYSTEM (eV)
  ---------------------------------------------------
  free  energy   TOTEN  =      -379.29121736 eV

  energy  without entropy=     -379.29121736  energy(sigma->0) =     -379.29121736

 dipolmoment           0.000000      0.000000     -0.873612 electrons x Angstroem

 POSITION                                       TOTAL-FORCE (eV/Angst)
 -----------------------------------------------------------------------------------
      8.47679      4.86232     18.22641        -0.110744     -0.023368      0.051660
      0.60854      4.48181     18.09850         0.104669     -0.059113      0.038759
      0.13894      6.01834     17.96393         0.021419      0.086895      0.011782
      8.03691      1.86373     10.57761         0.013096     -0.031849     -0.062377
      1.75908      9.44879     11.32866         0.002656      0.005035     -0.040611
      1.70396      2.81407     12.34050        -0.106561      0.057896     -0.158928
      4.91175      4.23636     13.68152         0.046127      0.017820     -0.101042
      8.19851      5.56511     15.92167        -0.002930      0.005444     -0.044948
      9.31370      5.06756     17.69101        -0.000938     -0.010194     -0.072942
      1.61896      5.89257      9.66469        -0.021233      0.028662     -0.030068
      4.81489      3.50944     10.09098         0.035967      0.006351     -0.071207
      7.98981      5.17941     11.86923        -0.076698      0.036573     -0.222202
      4.81710      0.69559     12.63958         0.008835      0.003937     -0.036405
      7.97668      8.78580     12.99682         0.030581      0.010745     -0.064908
      1.71864      6.51182     13.53952         0.022690     -0.004254     -0.191725
      8.02228      2.18707     14.34386         0.057519     -0.090056     -0.151972
      4.95336      7.90444     15.30106        -0.025968      0.002178     -0.056293
      1.66533      3.63862     15.98226         0.003435     -0.009857     -0.026859
      4.78169      1.66071     16.34411         0.018454      0.012084     -0.043628
      8.08979      9.15939     16.92426         0.014515     -0.016046     -0.042599
      4.77141      5.09954     17.61536         0.011167     -0.006114     -0.019418
      1.87157      0.59596     18.46230        -0.024870      0.030895     -0.035456
      9.07017      6.06815      7.74278         0.012112     -0.006617      0.005759
      6.75326      2.43233      8.52046        -0.014641     -0.052940      0.059235
      6.14732      5.77472      9.74592         0.000030     -0.022920      0.032929
      3.40643      8.04619      9.98319         0.007869      0.048624      0.024306
      0.22174      3.64131     10.31817         0.022671     -0.017610      0.111379
      3.08958      1.45197     10.57160        -0.017226      0.021998      0.073131
      7.01416      9.69143     10.53078         0.036582     -0.017379      0.086752
      0.18703      7.36042     11.39915         0.108993      0.069911      0.155523
      3.22939      4.93704     11.91388        -0.014617     -0.050682     -0.006657
      6.42368      2.95293     12.20142        -0.058678     -0.190131      0.147957
      0.13200      0.83368     12.41526         0.019092      0.053004      0.082489
      6.06867      6.66475     13.19494         0.030036      0.013764      0.187292
      2.92340      8.97185     13.37388         0.120013      0.068553      0.331794
      0.12471      4.33568     13.92433        -0.032955     -0.006211      0.182857
      3.34286      2.38030     14.24407        -0.081613      0.035689     -0.004865
      6.45058      0.02119     14.81610        -0.008564      0.013061      0.063726
      9.32615      7.67913     15.11641         0.010176     -0.027774      0.064594
      6.34660      3.81614     15.79869        -0.004564     -0.044010      0.046648
      2.97375      6.07218     15.92385        -0.019755      0.023121      0.056022
      0.40636      1.12449     16.19949        -0.019734      0.035496      0.045501
      3.56889      9.50655     16.93167        -0.000330     -0.040036      0.052375
      6.59295      6.98034     17.31177        -0.031279      0.017314      0.024757
      3.15060      2.98888     18.19470         0.020023     -0.019153      0.010287
      0.63192      8.39299     18.65914         0.008023      0.010049     -0.000929
      7.99408      4.28709      8.56955        -0.040845      0.056001     -0.055860
      4.79315      6.88219     11.35380        -0.095467      0.029113     -0.187353
      1.92567     10.02112     15.10037         0.001831      0.018308     -0.073782
      1.68498      7.95102     16.65477         0.015863     -0.001371     -0.023397
      4.86452      0.07683      9.44371        -0.007390     -0.052699     -0.059471
      7.89501      7.70285      9.24702         0.013153     -0.018140     -0.061611
 -----------------------------------------------------------------------------------
    total drift:                                0.024375      0.022804      0.039770
```

For NH₃ alone:

```
  FREE ENERGIE OF THE ION-ELECTRON SYSTEM (eV)
  ---------------------------------------------------
  free  energy   TOTEN  =       -20.19720939 eV

  energy  without entropy=      -20.19720939  energy(sigma->0) =      -20.19720939
```

So E = −379.2912 − (−358.2538) − (−20.1972) = −0.840 eV, against PET-MAD's −0.809. The largest force on the molecule's atoms is 0.13 eV/Å.

With CO₂:

```
       N       E                     dE             d eps       ncg     rms          rms(c)
DAV:   1    -0.384091068798E+03   -0.38409E+03   -0.98689E+00  2280   0.115E+01    0.561E+00
DAV:   2    -0.383973725861E+03    0.11734E+00   -0.23502E+00  2745   0.947E+00    0.357E+00
DAV:   3    -0.383954458229E+03    0.19268E-01   -0.42290E-01  2730   0.351E+00    0.209E+00
DAV:   4    -0.383949165368E+03    0.52929E-02   -0.89328E-02  2835   0.150E+00    0.529E-01
DAV:   5    -0.383948654520E+03    0.51085E-03   -0.42416E-02  2985   0.958E-01    0.292E-01
DAV:   6    -0.383947934132E+03    0.72039E-03   -0.43140E-03  3060   0.358E-01    0.214E-01
DAV:   7    -0.383947550834E+03    0.38330E-03   -0.12301E-03  2445   0.123E-01    0.110E-01
DAV:   8    -0.383947354214E+03    0.19662E-03   -0.63928E-04  2655   0.109E-01    0.446E-02
DAV:   9    -0.383947475747E+03   -0.12153E-03   -0.15786E-04  2070   0.508E-02    0.406E-02
DAV:  10    -0.383947610412E+03   -0.13467E-03   -0.61229E-05  1500   0.308E-02    0.258E-02
DAV:  11    -0.383947821538E+03   -0.21113E-03   -0.83738E-05  1530   0.438E-02    0.104E-02
DAV:  12    -0.383947947570E+03   -0.12603E-03   -0.11964E-04  1965   0.314E-02    0.137E-02
DAV:  13    -0.383947996610E+03   -0.49040E-04   -0.19101E-05  1455   0.234E-02
   1 F= -.38394800E+03 E0= -.38394800E+03  d E =-.434465E-23

  FREE ENERGIE OF THE ION-ELECTRON SYSTEM (eV)
  ---------------------------------------------------
  free  energy   TOTEN  =      -383.94799661 eV

  energy  without entropy=     -383.94799661  energy(sigma->0) =     -383.94799661

 dipolmoment           0.000000      0.000000     -0.724677 electrons x Angstroem

 POSITION                                       TOTAL-FORCE (eV/Angst)
 -----------------------------------------------------------------------------------
      8.03691      1.86373     10.57761         0.017891     -0.032608     -0.057492
      1.75908      9.44879     11.32866        -0.003645      0.009113     -0.037967
      1.70396      2.81407     12.34050        -0.118844      0.060413     -0.146876
      4.91175      4.23636     13.68152         0.025176      0.008931     -0.128515
      7.95868      5.75687     15.77688        -0.000216      0.015415     -0.086803
      9.33305      5.16266     18.44826         0.007469      0.065965      0.017269
      9.37639      5.04094     17.28598         0.001788     -0.062753     -0.147262
      9.29444      5.24066     19.59528        -0.034109     -0.014911      0.174482
      1.61896      5.89257      9.66469        -0.024258      0.026559     -0.028197
      4.81489      3.50944     10.09098         0.035422      0.002691     -0.070108
      7.98981      5.17941     11.86923        -0.057706      0.021407     -0.235546
      4.81710      0.69559     12.63958         0.001839      0.015656     -0.047486
      7.97668      8.78580     12.99682         0.024834      0.047536     -0.107385
      1.71864      6.51182     13.53952        -0.001334     -0.010006     -0.194380
      8.02228      2.18707     14.34386         0.090176     -0.054410     -0.165035
      4.91157      7.94734     15.27049         0.002923     -0.001322     -0.070339
      1.69290      3.64170     16.00482         0.010187     -0.009740     -0.026764
      4.81555      1.69531     16.33985        -0.016997     -0.016338     -0.032352
      8.10252      9.21322     16.91844         0.015146     -0.042713     -0.056323
      4.76464      5.13272     17.61386         0.007172     -0.016460      0.033755
      1.89396      0.62395     18.46798        -0.028250      0.066010     -0.010477
      9.07017      6.06815      7.74278         0.009594     -0.006462      0.005785
      6.75326      2.43233      8.52046        -0.015780     -0.052124      0.056806
      6.14732      5.77472      9.74592        -0.004158     -0.017253      0.042917
      3.40643      8.04619      9.98319         0.009719      0.049010      0.025653
      0.22174      3.64131     10.31817         0.021469     -0.015515      0.101028
      3.08958      1.45197     10.57160        -0.014089      0.019493      0.068982
      7.01416      9.69143     10.53078         0.032224     -0.022911      0.084772
      0.18703      7.36042     11.39915         0.107191      0.067552      0.142140
      3.22939      4.93704     11.91388        -0.001263     -0.039261     -0.008731
      6.42368      2.95293     12.20142        -0.061658     -0.184093      0.138783
      0.13200      0.83368     12.41526         0.021526      0.049354      0.070540
      6.06867      6.66475     13.19494         0.062147      0.023781      0.248281
      2.92340      8.97185     13.37388         0.108983      0.083472      0.326979
      0.12471      4.33568     13.92433        -0.019626      0.012820      0.197393
      3.34286      2.38030     14.24407        -0.064515      0.037393     -0.005364
      6.45142      0.03647     14.80364        -0.006985      0.013381      0.069618
      9.30915      7.70206     15.08907        -0.002456     -0.027825      0.088235
      6.33784      3.86904     15.76318         0.009217     -0.041212      0.053838
      2.97452      6.10803     15.91508        -0.023358     -0.006720      0.048107
      0.41616      1.14755     16.19120        -0.026651      0.048949      0.053562
      3.58401      9.54437     16.92172        -0.009242     -0.018494      0.048150
      6.56421      7.03381     17.28782         0.017848      0.018098      0.022623
      3.21077      3.00255     18.19336         0.001430     -0.026533     -0.016496
      0.62625      8.44533     18.62066         0.008435     -0.031029      0.010100
      7.99408      4.28709      8.56955        -0.036878      0.052465     -0.054920
      4.79315      6.88219     11.35380        -0.108675      0.016794     -0.211143
      1.94935     10.03678     15.11596         0.027915      0.010905     -0.067833
      1.68120      7.94879     16.65720        -0.006615     -0.026330      0.003932
      4.86452      0.07683      9.44371        -0.006762     -0.049948     -0.058945
      7.89501      7.70285      9.24702         0.016349     -0.016193     -0.060993
 -----------------------------------------------------------------------------------
    total drift:                                0.021319      0.045008      0.041461
```

For CO₂ alone:

```
  FREE ENERGIE OF THE ION-ELECTRON SYSTEM (eV)
  ---------------------------------------------------
  free  energy   TOTEN  =       -25.19075556 eV

  energy  without entropy=      -25.19075556  energy(sigma->0) =      -25.19075556
```

So E = −383.9480 − (−358.2538) − (−25.1908) = −0.503 eV, against PET-MAD's −0.637. The largest force on the molecule's atoms is 0.18 eV/Å.

### Result

| Molecule | PET-MAD (eV) | DFT at that geometry, where checked (eV) | Closest contacts (Å) |
| --- | --- | --- | --- |
| H₂O | −0.99 | −1.00 | O–Li 2.05, H–Cl 2.45 |
| NH₃ | −0.81 | −0.84 | N–Li 2.15, H–Li 2.43 |
| CO₂ | −0.64 | −0.50 | O–Li 2.19, C–Li 3.06 |
| CO | −0.32 |  | C–Na 2.65, O–Na 3.74 |
| H₂O, split | 3.19 or lower |  | H–Cu 1.48, O–Na 2.11 |

DFT differs from PET-MAD by −0.01, −0.03 and +0.13 eV. The largest in size, 0.13 eV, is taken as PET-MAD's error bar for the molecules that were checked.

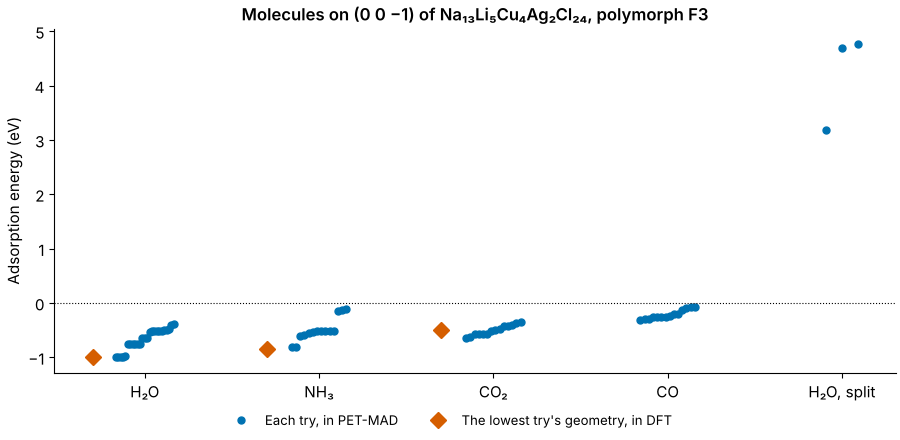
The adsorption energy at the end of each try that counts. Below zero the molecule is bound.

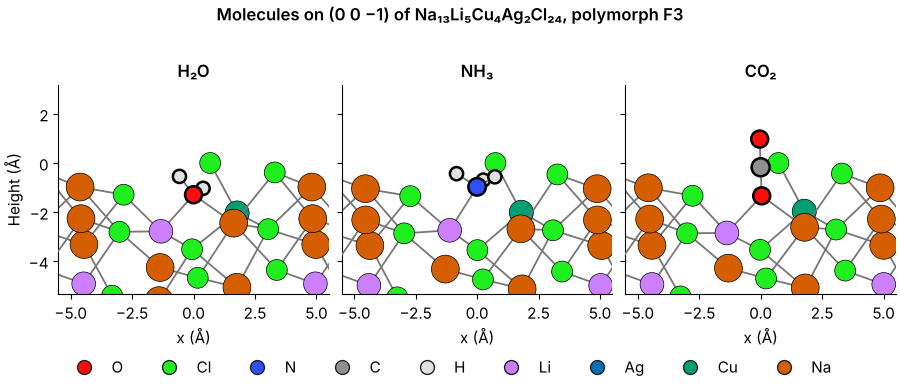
The geometries of the most strongly bound molecules in PET-MAD, seen along y, with a slice of the slab 7.2 Å deep. The molecule's atoms have heavy outlines and are drawn in front, and heights are from the face's outermost atom, which can lie outside the slice.

### Limits

These are static energies at 0 K for one molecule in each cell, with no zero-point energy or entropy. No barrier to splitting was calculated, and a search from random starts can miss the lowest site. Molecules with a spin, such as O₂, were left out, as PET-MAD has none. CO₂ was only started straight, and its lowest try stayed nearly so. Bent and bonded to the face, it might bind far more strongly. The lowest try of H₂O, split hadn't finished relaxing, so its energy is an upper bound in PET-MAD.

## Dopants and hydrogen in polymorph F3 of Na₁₃Li₅Cu₄Ag₂Cl₂₄

### The set-up

A dopant is useful if it takes a site as an ion of another charge, and leaves its spare electron or hole in a band. For each of the crystal's ions, the ion of one charge more or less that is nearest to it in tabulated radius, from a list of common dopants, was tried where one was near enough. Hydrogen, which gets into most crystals, was put between the sites.

The supercell of 96 atoms, the settings of VASP's r²SCAN+rVV10, the formation energy and the crystal's chemical potentials are those of the native point defects. There the perfect cell's energy was −718.4919 eV, and HSE06's band edges gave E_v = 1.532 eV and a gap of 3.66 eV.

### The dopants' chemical potentials

Each dopant is as rich as it can be without forming its pure element, or one of a few of its binaries with the crystal's elements. Unlike the crystal's own competing phases, these keep their calculated energies. Its other compounds weren't calculated, and any that form first would raise its formation energy, so these values favour dissolving it. The transition levels don't depend on that. A substitute was tried ionised and neutral, and with one more carrier if the neutral one kept its first, since two carriers together can be cheaper than one.

VASP's last line for each pure dopant is this, with the cell that it's for.

```
Ca1     1 F= -.67532864E+01 E0= -.67508473E+01  d E =-.487821E-02
Zn2     1 F= -.17116649E+02 E0= -.17116188E+02  d E =-.922897E-03
S32     1 F= -.25202777E+03 E0= -.25202777E+03  d E =-.457657E-12
Sr1     1 F= -.14836119E+02 E0= -.14831799E+02  d E =-.864043E-02
H2      1 F= -.67942095E+01 E0= -.67942095E+01  d E =-.125739E-33
```

So for each atom they have −6.7508 eV for Ca, −8.5581 eV for Zn, −7.8759 eV for S, −14.8318 eV for Sr and −3.3971 eV for H.

For the binaries it printed these.

```
Ca2Cl4      1 F= -.53142419E+02 E0= -.53142419E+02  d E =-.490418E-52
Zn2Cl4      1 F= -.48504291E+02 E0= -.48504291E+02  d E =-.455458E-15
Na2S1       1 F= -.18264847E+02 E0= -.18264847E+02  d E =-.505576E-15
Na4S4       1 F= -.52748846E+02 E0= -.52748846E+02  d E =-.160614E-51
Li2S1       1 F= -.17020667E+02 E0= -.17020667E+02  d E =-.750138E-12
Cu8S4       1 F= -.11821343E+03 E0= -.11821343E+03  d E =-.236429E-29
Cu6S6       1 F= -.11386533E+03 E0= -.11385589E+03  d E =-.188833E-01
Cu4S8       1 F= -.10768544E+03 E0= -.10766693E+03  d E =-.370311E-01
Ag8S4       1 F= -.20108431E+03 E0= -.20108431E+03  d E =-.111603E-21
Cl8Sr4      1 F= -.14022591E+03 E0= -.14022591E+03  d E =-.256451E-18
Na1H1       1 F= -.73038129E+01 E0= -.73038129E+01  d E =-.294112E-77
Li1H1       1 F= -.66801921E+01 E0= -.66801921E+01  d E =-.100035E-18
H2Cl2       1 F= -.20805412E+02 E0= -.20805412E+02  d E =-.170802E-24
```

A binary D_m X_n with a formation energy ΔH from the pure elements allows at most Δμ(D) = (ΔH − n Δμ(X))/m.

| Binary | ΔH (eV for its formula) | Most Δμ of the dopant, fixed by the rival phases (eV) |
|---|---|---|
| CaCl₂ | −7.92 | −5.92 |
| ZnCl₂ | −3.80 | −1.79 |
| Na₂S | −3.84 | 2.20 |
| NaS | −2.04 | 0.99 |
| Li₂S | −4.50 | 1.40 |
| Cu₂S | −0.60 | −0.67 |
| CuS | −0.56 | −0.60 |
| CuS₂ | −0.63 | −0.33 |
| Ag₂S | −0.31 | −0.25 |
| SrCl₂ | −8.33 | −6.32 |
| NaH | −0.63 | 2.39 |
| LiH | −0.96 | 1.99 |
| HCl | −1.06 | −0.05 |

The lowest limit counts, and the pure element's is 0.

| Dopant | Δμ, fixed by the rival phases (eV) |
|---|---|
| Ca | −5.92, by CaCl₂ |
| Zn | −1.79, by ZnCl₂ |
| S | −0.67, by Cu₂S |
| Sr | −6.32, by SrCl₂ |
| H | −0.05, by HCl |

### Choosing each dopant's site

Each was first relaxed on every distinct site, neutral, in the potential PET-MAD, which returned these energies in eV. A star marks a relaxation that hadn't ended. An element's distinct sites are numbered, and so are the voids between the atoms, the widest first.

| Dopant | Sites |
|---|---|
| Ca-on-Na substitute | Na1 −360.238; Na2 −360.164; Na3 −360.244; Na4 −360.243; Na5 −360.232; Na6 −360.142; Na7 −360.246; Na8 −360.170; Na9 −360.204; Na10 −360.217; Na11 −360.215; Na12 −360.149; Na13 −360.171 |
| Zn-on-Li substitute | Li1 −354.976; Li2 −354.941; Li3 −355.101; Li4 −355.003; Li5 −354.987 |
| S-on-Cl substitute | Cl1 −359.001; Cl2 −358.373; Cl3 −358.594; Cl4 −359.071*; Cl5 −358.544; Cl6 −358.657; Cl7 −359.356; Cl8 −357.892; Cl9 −358.623; Cl10 −358.706; Cl11 −359.003; Cl12 −359.151; Cl13 −359.213; Cl14 −357.969; Cl15 −358.825; Cl16 −357.868; Cl17 −358.620; Cl18 −358.031; Cl19 −359.045; Cl20 −359.178; Cl21 −358.989; Cl22 −359.096; Cl23 −358.599; Cl24 −358.371 |
| Sr-on-Ag substitute | Ag1 −360.908; Ag2 −361.040 |
| Zn-on-Cu substitute | Cu1 −355.815; Cu2 −355.745; Cu3 −355.843; Cu4 −355.859 |
| H interstitial | void 1 −358.381*; void 2 −358.859; void 3 −358.827; void 4 −360.297*; void 5 −360.369; void 6 −359.934; void 7 −358.712; void 8 −360.349 |

Together these 56 relaxations took 2 min of wall time on 60 CPU cores.

### The dopants, one by one

Each cell's orbitals, correction and error bar are found as for the native defects.

#### The Ca-on-Na substitute, on site Na7

##### Charge +1

VASP printed this energy after each step of the relaxation, in eV, and then these last iterations.

```
   1 F= -.72637807E+03 E0= -.72637807E+03  d E =-.639836E-13
   1 F= -.72658264E+03 E0= -.72658264E+03  d E =-.726583E+03
   2 F= -.72663489E+03 E0= -.72663489E+03  d E =-.726635E+03
   3 F= -.72665137E+03 E0= -.72665137E+03  d E =-.726651E+03
   4 F= -.72666158E+03 E0= -.72666158E+03  d E =-.726662E+03
   5 F= -.72666838E+03 E0= -.72666838E+03  d E =-.726668E+03
   6 F= -.72667176E+03 E0= -.72667176E+03  d E =-.726672E+03
   7 F= -.72667343E+03 E0= -.72667343E+03  d E =-.726673E+03
   1 F= -.72667441E+03 E0= -.72667441E+03  d E =-.599815E-13

       N       E                     dE             d eps       ncg     rms          rms(c)
...
DAV:   3    -0.726674597702E+03    0.25953E-01   -0.94208E-02   944   0.785E-01    0.449E-01
DAV:   4    -0.726675043510E+03   -0.44581E-03   -0.43493E-02   952   0.663E-01    0.375E-01
DAV:   5    -0.726675128814E+03   -0.85303E-04   -0.66345E-03   888   0.449E-01    0.308E-01
DAV:   6    -0.726674786989E+03    0.34182E-03   -0.64671E-04   480   0.139E-01    0.161E-01
DAV:   7    -0.726674464479E+03    0.32251E-03   -0.22436E-03   840   0.202E-01    0.102E-01
DAV:   8    -0.726674406950E+03    0.57528E-04   -0.32413E-04   416   0.957E-02
   1 F= -.72667441E+03 E0= -.72667441E+03  d E =-.599815E-13

  free  energy   TOTEN  =      -726.67440695 eV
  energy  without entropy=     -726.67440695  energy(sigma->0) =     -726.67440695
```

At this charge every ion could keep its nominal one. It started from the perfect crystal's positions, slightly shaken. In 9 steps F fell by 0.30 eV, E0 ended at −726.6744 eV, and the largest force ended at 0.029 eV/Å. Its electrons are even in number, and this run had no unpaired spins. The relaxation and the second sampling of k took 21 min of wall time on 16 CPU cores.

Its atoms are Li 1 to 10, Na 11 to 35, Cl 36 to 83, Ca 84, Cu 85 to 92 and Ag 93 to 96. These are the relaxed atoms nearest to the defect, and any others that moved far.

| Atom | From the defect (Å) | Offset x, y, z (Å) | Moved (Å) |
|---|---|---|---|
| Ca84 (the defect's) | 0.00 | 0.00 0.00 0.00 | 0.05 |
| Cl37 | 2.68 | −1.62 0.78 −1.98 | 0.03 |
| Cl40 | 2.72 | −1.40 1.68 1.62 | 0.04 |
| Cl51 | 2.73 | 1.61 −0.66 2.11 | 0.05 |
| Cl48 | 2.74 | 1.82 −1.04 −1.76 | 0.06 |
| Cl39 | 2.74 | −1.83 −1.87 0.79 | 0.04 |
| Cl49 | 2.78 | 1.60 2.23 −0.41 | 0.06 |
| Ag95 | 3.83 | 0.09 −0.81 −3.74 | 0.11 |
| Li5 | 3.85 | 0.12 3.68 1.11 | 0.14 |
| Na16 | 3.88 | 0.04 2.94 −2.53 | 0.06 |
| Li2 | 3.89 | −3.23 −1.37 −1.69 | 0.17 |
| Na13 | 3.90 | 3.27 −2.08 0.43 | 0.09 |
| Li3 | 3.91 | −3.20 2.23 −0.29 | 0.16 |
| Li1 | 3.92 | 3.27 1.01 −1.92 | 0.10 |

VASP's levels round the last filled one were these, in eV.

```
 k-point     1 :       0.1470    0.1870   -0.2080
  band No.  band energies     occupation
    326       2.3548      2.00000
    327       2.3993      2.00000
    328       2.4716      2.00000
    329       2.5346      2.00000
    330       2.6344      2.00000
    331       2.6733      2.00000
    332       5.2882      0.00000
    333       5.7024      0.00000
    334       5.9155      0.00000
    335       6.1112      0.00000
    336       6.3329      0.00000
    337       6.4124      0.00000
```

The mean potential at the atoms differs from the perfect cell's so that −0.055 eV is added to each, and the perfect cell's highest filled level, 2.584 eV, is taken away. The shares are from VASP's projections on the atoms.

| Band | Level (eV) | Filling | Atoms spanned | Largest shares |
|---|---|---|---|---|
| 331 | 0.03 | 1.00 | 3.4 | Cu88 38%, Cu91 38%, Cl71 5% |
| 332 | 2.65 | 0.00 | 24.1 | Ag95 13%, Ag93 8%, Cu85 5% |

VASP's potentials at the atoms were these, in eV.

```
       1 -29.3965       2 -29.4900       3 -29.3929       4 -29.3214       5 -29.3942
       6 -29.1661       7 -29.4006       8 -29.3215       9 -29.2427      10 -29.1816
      11 -51.0573      12 -51.0652      13 -51.2133      14 -50.9969      15 -51.0616
      16 -51.2132      17 -51.1805      18 -51.2594      19 -51.1804      20 -51.1651
      21 -51.1886      22 -51.1788      23 -50.9573      24 -51.1464      25 -51.0959
      26 -51.0633      27 -51.0152      28 -51.0948      29 -51.0011      30 -51.0683
      31 -51.1048      32 -51.0211      33 -51.0583      34 -51.1508      35 -51.0711
      36 -96.5130      37 -96.5534      38 -96.1972      39 -96.9263      40 -96.3386
      41 -96.1889      42 -96.6538      43 -96.2030      44 -95.9693      45 -96.2985
      46 -96.5313      47 -96.3886      48 -96.6290      49 -96.6331      50 -96.5172
      51 -96.6746      52 -95.9279      53 -96.0290      54 -96.3454      55 -96.5080
      56 -96.4625      57 -96.3468      58 -96.2575      59 -96.2434      60 -96.3995
      61 -96.0906      62 -96.1874      63 -96.4613      64 -95.9128      65 -96.1888
      66 -96.6504      67 -96.1806      68 -95.9057      69 -96.2467      70 -96.5422
      71 -96.4034      72 -96.1900      73 -96.1581      74 -96.4229      75 -96.0836
      76 -95.9605      77 -96.0394      78 -96.3350      79 -96.5589      80 -96.4388
      81 -96.3139      82 -96.2598      83 -96.2722      84 -51.0865      85 -72.5273
      86 -72.2704      87 -72.1491      88 -72.1286      89 -72.4368      90 -72.2339
      91 -72.1349      92 -72.1685      93 -79.9012      94 -79.8348      95 -80.0922
      96 -79.7590
```

The point-charge model gives +0.165 eV for the images. Beyond 6.65 Å the 29 far atoms' potentials differ from the model's by −0.065 V, with a scatter of 0.020 V. So E_corr = 0.165 − (+1)(−0.065) = +0.229 eV.

E_defect − E_perfect = −726.6744 − (−718.4919) = −8.183 eV.

With the second sampling of k the same atoms gave this.

```
   1 F= -.72663320E+03 E0= -.72663320E+03  d E =-.255934E-41
```

There the difference is −726.6332 − (−718.4499) = −8.183 eV. The error bar is √(0.001² + 0.020² + 0.002²), which is rounded to 0.02 eV.

Against the pure elements, with E_F = 0, E_f = −8.183 + (0.229) + (−3.274) − (−6.751) + (+1)(1.532) = −2.94 ± 0.02 eV. It becomes −2.94 + (−3.02) − (−5.92) = −0.05 eV when fixed by the rival phases.

##### Charge 0

VASP printed this energy after each step of the relaxation, in eV, and then these last iterations.

```
   1 F= -.72107977E+03 E0= -.72107972E+03  d E =-.112571E-03  mag=     1.0042
   1 F= -.72140813E+03 E0= -.72140811E+03  d E =-.721408E+03  mag=    -0.9982
   2 F= -.72144864E+03 E0= -.72144863E+03  d E =-.721449E+03  mag=    -0.9994
   3 F= -.72147511E+03 E0= -.72147511E+03  d E =-.721475E+03  mag=    -0.9987
   4 F= -.72148215E+03 E0= -.72148215E+03  d E =-.721482E+03  mag=    -1.0001
   5 F= -.72149173E+03 E0= -.72149173E+03  d E =-.721492E+03  mag=    -1.0005
   6 F= -.72150636E+03 E0= -.72150636E+03  d E =-.721506E+03  mag=    -0.9990
   7 F= -.72153135E+03 E0= -.72153135E+03  d E =-.721531E+03  mag=    -1.0003
   8 F= -.72155148E+03 E0= -.72155148E+03  d E =-.721551E+03  mag=    -1.0004
   9 F= -.72163069E+03 E0= -.72163069E+03  d E =-.721631E+03  mag=    -1.0003
  10 F= -.72168670E+03 E0= -.72168670E+03  d E =-.721687E+03  mag=    -1.0003
  11 F= -.72172279E+03 E0= -.72172279E+03  d E =-.721723E+03  mag=    -1.0002
  12 F= -.72174075E+03 E0= -.72174075E+03  d E =-.721741E+03  mag=    -0.9999
  13 F= -.72177220E+03 E0= -.72177220E+03  d E =-.721772E+03  mag=    -1.0001
  14 F= -.72179063E+03 E0= -.72179063E+03  d E =-.721791E+03  mag=    -1.0001
  15 F= -.72180293E+03 E0= -.72180293E+03  d E =-.721803E+03  mag=    -1.0002
  16 F= -.72180123E+03 E0= -.72180123E+03  d E =-.721801E+03  mag=    -1.0002
  17 F= -.72181888E+03 E0= -.72181888E+03  d E =-.721819E+03  mag=    -0.9998
  18 F= -.72182321E+03 E0= -.72182321E+03  d E =-.721823E+03  mag=    -0.9999
  19 F= -.72182756E+03 E0= -.72182756E+03  d E =-.721828E+03  mag=    -1.0000
  20 F= -.72182914E+03 E0= -.72182914E+03  d E =-.721829E+03  mag=    -1.0000
   1 F= -.72183127E+03 E0= -.72183127E+03  d E =-.153174E-20  mag=    -1.0000

       N       E                     dE             d eps       ncg     rms          rms(c)
...
DAV:   3    -0.721831172247E+03    0.35506E-01   -0.11456E-01  1728   0.930E-01    0.497E-01
DAV:   4    -0.721832166287E+03   -0.99404E-03   -0.67992E-02  1880   0.625E-01    0.395E-01
DAV:   5    -0.721832169578E+03   -0.32912E-05   -0.97330E-03  1864   0.443E-01    0.366E-01
DAV:   6    -0.721831779865E+03    0.38971E-03   -0.80674E-04  1024   0.134E-01    0.187E-01
DAV:   7    -0.721831365471E+03    0.41439E-03   -0.24180E-03  1592   0.168E-01    0.111E-01
DAV:   8    -0.721831267090E+03    0.98381E-04   -0.35718E-04   800   0.114E-01
   1 F= -.72183127E+03 E0= -.72183127E+03  d E =-.153174E-20  mag=    -1.0000

  free  energy   TOTEN  =      -721.83126709 eV
  energy  without entropy=     -721.83126709  energy(sigma->0) =     -721.83126709
```

It has 1 electron more than the nominal charges would give. It started from PET-MAD's structure, with the bonds round one or two ions bent to hold the extra charge, slightly shaken. In 22 steps F fell by 0.75 eV, E0 ended at −721.8313 eV, and the largest force ended at 0.044 eV/Å. The cell's moment is −1.00 μB. The relaxation and the second sampling of k took 84 min of wall time on 16 CPU cores.

Its atoms are Li 1 to 10, Na 11 to 35, Cl 36 to 83, Ca 84, Cu 85 to 92 and Ag 93 to 96. These are the relaxed atoms nearest to the defect, and any others that moved far or hold much spin, with the moments that VASP found in their spheres.

| Atom | From the defect (Å) | Offset x, y, z (Å) | Moved (Å) | Moment (μB) |
|---|---|---|---|---|
| Ca84 (the defect's) | 0.00 | 0.00 0.00 0.00 | 0.19 | −0.01 |
| Cl48 | 2.62 | 1.89 −1.08 −1.47 | 0.50 | −0.06 |
| Cl40 | 2.67 | −1.40 1.68 1.54 | 0.12 | 0.00 |
| Cl37 | 2.68 | −1.57 0.67 −2.07 | 0.06 | 0.00 |
| Cl39 | 2.71 | −1.76 −1.95 0.68 | 0.11 | 0.00 |
| Cl51 | 2.77 | 1.66 −0.76 2.09 | 0.11 | 0.00 |
| Cl49 | 2.80 | 1.64 2.21 −0.50 | 0.10 | 0.00 |
| Li5 | 3.78 | 0.15 3.63 1.04 | 0.23 | 0.00 |
| Li3 | 3.83 | −3.16 2.11 −0.46 | 0.16 | 0.00 |
| Na18 | 3.85 | 0.18 0.82 3.76 | 0.15 | 0.00 |
| Na16 | 3.87 | 0.09 2.81 −2.65 | 0.02 | 0.00 |
| Li2 | 3.89 | −3.11 −1.45 −1.83 | 0.09 | 0.00 |
| Na17 | 3.92 | 0.07 −3.02 2.49 | 0.10 | 0.00 |
| Li1 | 3.92 | 3.26 0.90 −1.97 | 0.05 | 0.00 |
| Cu85 | 4.14 | −3.18 −1.26 2.34 | 0.46 | 0.00 |
| Ag95 | 4.23 | 0.54 −1.14 −4.04 | 0.57 | −0.20 |
| Ag94 | 5.29 | 2.85 −2.60 −3.63 | 0.57 | −0.14 |
| Cu86 | 6.09 | −3.05 −3.24 4.16 | 0.39 | 0.00 |
| Cl45 | 7.03 | 1.88 −2.51 −6.30 | 0.73 | −0.07 |

These pairs are much closer than any of their kind in the perfect crystal: Ag–Ag at 2.77 Å.

VASP's levels round the last filled one were these, in eV.

```
 spin component 1
 k-point     1 :       0.1470    0.1870   -0.2080
  band No.  band energies     occupation
    326       2.3359      1.00000
    327       2.3620      1.00000
    328       2.3935      1.00000
    329       2.4879      1.00000
    330       2.6448      1.00000
    331       2.6704      1.00000
    332       4.6863      0.00000
    333       5.4947      0.00000
    334       5.8039      0.00000
    335       6.0784      0.00000
    336       6.3606      0.00000
    337       6.4321      0.00000
 spin component 2
 k-point     1 :       0.1470    0.1870   -0.2080
  band No.  band energies     occupation
    327       2.3580      1.00000
    328       2.3912      1.00000
    329       2.4825      1.00000
    330       2.6411      1.00000
    331       2.6649      1.00000
    332       4.1377      1.00000
    333       5.4516      0.00000
    334       5.7235      0.00000
    335       6.0626      0.00000
    336       6.2638      0.00000
    337       6.4118      0.00000
    338       6.5178      0.00000
```

The mean potential at the atoms differs from the perfect cell's so that −0.051 eV is added to each, and the perfect cell's highest filled level, 2.584 eV, is taken away. The shares are from VASP's projections on the atoms.

| Spin | Band | Level (eV) | Filling | Atoms spanned | Largest shares |
|---|---|---|---|---|---|
| up | 331 | 0.03 | 1.00 | 3.9 | Cu87 39%, Cu92 31%, Cu91 7% |
| up | 332 | 2.05 | 0.00 | 5.7 | Ag95 33%, Ag94 23%, Cl45 9% |
| down | 332 | 1.50 | 1.00 | 5.2 | Ag95 34%, Ag94 24%, Cl45 10% |
| down | 333 | 2.82 | 0.00 | 18.8 | Ag93 18%, Ag96 5%, Cu89 4% |

E_defect − E_perfect = −721.8313 − (−718.4919) = −3.339 eV.

With the second sampling of k the same atoms gave this.

```
   1 F= -.72179785E+03 E0= -.72179785E+03  d E =-.619256E-23  mag=    -0.9999
```

There the difference is −721.7979 − (−718.4499) = −3.348 eV. The error bar is √(0.009² + 0.002²), which is rounded to 0.01 eV.

Against the pure elements, with E_F = 0, E_f = −3.339 + (−3.274) − (−6.751) = 0.14 ± 0.01 eV. It becomes 0.14 + (−3.02) − (−5.92) = 3.03 eV when fixed by the rival phases.

##### Charge −1

VASP printed this energy after each step of the relaxation, in eV, and then these last iterations.

```
   1 F= -.71701229E+03 E0= -.71701229E+03  d E =-.310758E-61
   1 F= -.71727274E+03 E0= -.71727274E+03  d E =-.717273E+03
   2 F= -.71746719E+03 E0= -.71746719E+03  d E =-.717467E+03
   3 F= -.71751521E+03 E0= -.71751521E+03  d E =-.717515E+03
   4 F= -.71754599E+03 E0= -.71754599E+03  d E =-.717546E+03
   5 F= -.71756817E+03 E0= -.71756817E+03  d E =-.717568E+03
   6 F= -.71757973E+03 E0= -.71757973E+03  d E =-.717580E+03
   7 F= -.71759156E+03 E0= -.71759156E+03  d E =-.717592E+03
   8 F= -.71760109E+03 E0= -.71760109E+03  d E =-.717601E+03
   9 F= -.71761069E+03 E0= -.71761069E+03  d E =-.717611E+03
  10 F= -.71762110E+03 E0= -.71762110E+03  d E =-.717621E+03
  11 F= -.71762863E+03 E0= -.71762863E+03  d E =-.717629E+03
  12 F= -.71764513E+03 E0= -.71764513E+03  d E =-.717645E+03
  13 F= -.71766089E+03 E0= -.71766089E+03  d E =-.717661E+03
  14 F= -.71770574E+03 E0= -.71770574E+03  d E =-.717706E+03
  15 F= -.71773604E+03 E0= -.71773604E+03  d E =-.717736E+03
  16 F= -.71778677E+03 E0= -.71778677E+03  d E =-.717787E+03
  17 F= -.71782969E+03 E0= -.71782969E+03  d E =-.717830E+03
  18 F= -.71790169E+03 E0= -.71790169E+03  d E =-.717902E+03
  19 F= -.71795081E+03 E0= -.71795081E+03  d E =-.717951E+03
  20 F= -.71798555E+03 E0= -.71798555E+03  d E =-.717986E+03
  21 F= -.71801051E+03 E0= -.71801051E+03  d E =-.718011E+03
  22 F= -.71803046E+03 E0= -.71803046E+03  d E =-.718030E+03
  23 F= -.71805495E+03 E0= -.71805495E+03  d E =-.718055E+03
  24 F= -.71808246E+03 E0= -.71808246E+03  d E =-.718082E+03
  25 F= -.71811093E+03 E0= -.71811093E+03  d E =-.718111E+03
  26 F= -.71814454E+03 E0= -.71814454E+03  d E =-.718145E+03
  27 F= -.71818462E+03 E0= -.71818462E+03  d E =-.718185E+03
  28 F= -.71820160E+03 E0= -.71820160E+03  d E =-.718202E+03
  29 F= -.71824138E+03 E0= -.71824138E+03  d E =-.718241E+03
  30 F= -.71826766E+03 E0= -.71826766E+03  d E =-.718268E+03
  31 F= -.71830009E+03 E0= -.71830009E+03  d E =-.718300E+03
  32 F= -.71834774E+03 E0= -.71834774E+03  d E =-.718348E+03
  33 F= -.71837494E+03 E0= -.71837494E+03  d E =-.718375E+03
  34 F= -.71839713E+03 E0= -.71839713E+03  d E =-.718397E+03
  35 F= -.71841085E+03 E0= -.71841085E+03  d E =-.718411E+03
  36 F= -.71841554E+03 E0= -.71841554E+03  d E =-.718416E+03
  37 F= -.71842432E+03 E0= -.71842432E+03  d E =-.718424E+03
  38 F= -.71842812E+03 E0= -.71842812E+03  d E =-.718428E+03
  39 F= -.71843119E+03 E0= -.71843119E+03  d E =-.718431E+03
  40 F= -.71843374E+03 E0= -.71843374E+03  d E =-.718434E+03
   1 F= -.71843590E+03 E0= -.71843590E+03  d E =-.155170E-42
   1 F= -.71839034E+03 E0= -.71839034E+03  d E =-.642708E-46
   1 F= -.71843879E+03 E0= -.71843879E+03  d E =-.993573E-48

       N       E                     dE             d eps       ncg     rms          rms(c)
...
DAV:   7    -0.718440345078E+03    0.19965E-01   -0.26182E-01   920   0.314E+00    0.900E-01
DAV:   8    -0.718439883156E+03    0.46192E-03   -0.39302E-02   928   0.131E+00    0.466E-01
DAV:   9    -0.718439362450E+03    0.52071E-03   -0.90922E-03   856   0.426E-01    0.215E-01
DAV:  10    -0.718438703043E+03    0.65941E-03   -0.64269E-03  1008   0.377E-01    0.101E-01
DAV:  11    -0.718438890015E+03   -0.18697E-03   -0.34870E-03   856   0.175E-01    0.167E-01
DAV:  12    -0.718438786058E+03    0.10396E-03   -0.25596E-04   416   0.770E-02
   1 F= -.71843879E+03 E0= -.71843879E+03  d E =-.993573E-48

  free  energy   TOTEN  =      -718.43878606 eV
  energy  without entropy=     -718.43878606  energy(sigma->0) =     -718.43878606
```

It has 2 electrons more than the nominal charges would give. It started from the neutral state's atoms. In 44 steps F fell by 1.43 eV, E0 ended at −718.4388 eV, and the largest force ended at 0.061 eV/Å. Its electrons are even in number, and this run had no unpaired spins. The relaxation and the second sampling of k took 73 min of wall time on 16 CPU cores.

Its atoms are Li 1 to 10, Na 11 to 35, Cl 36 to 83, Ca 84, Cu 85 to 92 and Ag 93 to 96. These are the relaxed atoms nearest to the defect, and any others that moved far.

| Atom | From the defect (Å) | Offset x, y, z (Å) | Moved (Å) |
|---|---|---|---|
| Ca84 (the defect's) | 0.00 | 0.00 0.00 0.00 | 0.31 |
| Cl48 | 2.58 | 1.81 −1.35 −1.25 | 0.86 |
| Cl40 | 2.65 | −1.38 1.69 1.50 | 0.22 |
| Cl39 | 2.66 | −1.65 −1.99 0.63 | 0.20 |
| Cl37 | 2.69 | −1.55 0.64 −2.11 | 0.14 |
| Cl49 | 2.76 | 1.67 2.11 −0.63 | 0.08 |
| Cl51 | 2.82 | 1.70 −0.79 2.10 | 0.23 |
| Li3 | 3.78 | −3.13 2.05 −0.54 | 0.15 |
| Li5 | 3.80 | 0.12 3.67 1.00 | 0.35 |
| Na18 | 3.83 | 0.21 0.77 3.74 | 0.24 |
| Li1 | 3.88 | 3.18 0.62 −2.15 | 0.26 |
| Na16 | 3.89 | 0.11 2.74 −2.76 | 0.02 |
| Na19 | 3.89 | 3.38 1.28 1.46 | 0.10 |
| Na17 | 3.90 | 0.16 −3.07 2.41 | 0.14 |
| Cu92 | 4.18 | 0.84 −2.90 −2.89 | 1.96 |
| Na13 | 4.20 | 3.46 −2.33 0.45 | 0.41 |
| Cl36 | 4.36 | −1.42 −3.06 −2.76 | 0.31 |
| Ag95 | 4.69 | 0.70 −1.05 −4.52 | 0.83 |
| Cl74 | 4.91 | 1.71 −4.53 0.82 | 0.65 |
| Ag94 | 5.53 | 3.02 −2.34 −4.00 | 0.80 |
| Cl54 | 5.86 | −4.48 −3.07 2.20 | 0.46 |
| Li4 | 6.25 | 3.43 4.34 2.90 | 0.44 |
| Na15 | 6.52 | 0.38 4.48 4.73 | 0.36 |
| Cl45 | 7.18 | 2.07 6.09 3.19 | 1.21 |

These pairs are much closer than any of their kind in the perfect crystal: Cu–Ag at 2.47 Å, Ag–Cu at 2.51 Å, Ag–Ag at 2.70 Å and Na–Cu at 2.82 Å.

VASP's levels round the last filled one were these, in eV.

```
 k-point     1 :       0.1470    0.1870   -0.2080
  band No.  band energies     occupation
    327       2.3986      2.00000
    328       2.4203      2.00000
    329       2.4386      2.00000
    330       2.6038      2.00000
    331       2.6428      2.00000
    332       3.3371      2.00000
    333       5.4447      0.00000
    334       5.7337      0.00000
    335       6.0505      0.00000
    336       6.2261      0.00000
    337       6.3571      0.00000
    338       6.5900      0.00000
```

The mean potential at the atoms differs from the perfect cell's so that −0.038 eV is added to each, and the perfect cell's highest filled level, 2.584 eV, is taken away. The shares are from VASP's projections on the atoms.

| Band | Level (eV) | Filling | Atoms spanned | Largest shares |
|---|---|---|---|---|
| 332 | 0.71 | 1.00 | 5.9 | Cu92 31%, Ag95 17%, Ag94 17% |
| 333 | 2.82 | 0.00 | 24.1 | Ag93 13%, Ag95 7%, Cu89 6% |

VASP's potentials at the atoms were these, in eV.

```
       1 -29.8291       2 -29.2685       3 -29.4325       4 -28.6615       5 -29.6988
       6 -29.2909       7 -29.4705       8 -29.3356       9 -29.2871      10 -29.3052
      11 -51.0637      12 -51.2257      13 -51.0980      14 -51.1311      15 -51.0341
      16 -51.3646      17 -51.2097      18 -51.2331      19 -51.3330      20 -51.2996
      21 -51.0872      22 -51.3253      23 -51.2534      24 -51.3288      25 -51.2669
      26 -51.1775      27 -51.1622      28 -51.0621      29 -51.2227      30 -51.0597
      31 -51.3003      32 -51.1322      33 -51.1872      34 -51.2269      35 -51.0020
      36 -95.6224      37 -96.3533      38 -96.2372      39 -96.7355      40 -96.3978
      41 -96.2270      42 -96.6857      43 -96.1612      44 -96.0463      45 -95.3979
      46 -96.5334      47 -96.2047      48 -96.0806      49 -96.6661      50 -96.4390
      51 -96.5238      52 -96.0006      53 -96.1062      54 -96.3963      55 -96.4941
      56 -96.4015      57 -96.5620      58 -96.3445      59 -95.9435      60 -96.6354
      61 -96.2471      62 -95.8445      63 -96.5831      64 -96.1913      65 -96.4335
      66 -96.9621      67 -96.3840      68 -96.0010      69 -96.3549      70 -96.5989
      71 -96.4447      72 -96.3441      73 -96.2253      74 -95.8547      75 -96.2512
      76 -96.0569      77 -96.3161      78 -96.5236      79 -96.6368      80 -96.4255
      81 -96.3118      82 -96.2639      83 -96.2946      84 -50.6892      85 -72.3616
      86 -72.3157      87 -72.1581      88 -72.3022      89 -72.4459      90 -72.4598
      91 -72.1683      92 -71.9812      93 -80.0607      94 -79.6920      95 -79.7417
      96 -79.8610
```

The point-charge model gives +0.165 eV for the images. Beyond 6.65 Å the 31 far atoms' potentials differ from the model's by −0.110 V, with a scatter of 0.184 V. So E_corr = 0.165 − (−1)(−0.110) = +0.055 eV.

E_defect − E_perfect = −718.4388 − (−718.4919) = 0.053 eV.

With the second sampling of k the same atoms gave this.

```
   1 F= -.71841338E+03 E0= -.71841338E+03  d E =-.102055E-61
```

There the difference is −718.4134 − (−718.4499) = 0.037 eV. The error bar is √(0.017² + 0.184² + 0.002²), which is rounded to 0.19 eV.

Against the pure elements, with E_F = 0, E_f = 0.053 + (0.055) + (−3.274) − (−6.751) + (−1)(1.532) = 2.05 ± 0.19 eV. It becomes 2.05 + (−3.02) − (−5.92) = 4.95 eV when fixed by the rival phases.

##### Charge −1, another start, with two parallel spins

VASP printed this energy after each step of the relaxation, in eV, and then these last iterations.

```
   1 F= -.71636399E+03 E0= -.71636399E+03  d E =-.133155E-15  mag=     2.0000
   1 F= -.71643830E+03 E0= -.71643830E+03  d E =-.716438E+03  mag=     2.0000
   2 F= -.71650353E+03 E0= -.71650353E+03  d E =-.716504E+03  mag=     2.0000
   3 F= -.71655365E+03 E0= -.71655365E+03  d E =-.716554E+03  mag=     2.0000
   4 F= -.71655072E+03 E0= -.71655072E+03  d E =-.716551E+03  mag=     2.0000
   5 F= -.71662980E+03 E0= -.71662980E+03  d E =-.716630E+03  mag=     2.0000
   6 F= -.71666819E+03 E0= -.71666819E+03  d E =-.716668E+03  mag=     2.0000
   7 F= -.71670546E+03 E0= -.71670546E+03  d E =-.716705E+03  mag=     2.0000
   8 F= -.71671941E+03 E0= -.71671941E+03  d E =-.716719E+03  mag=     2.0000
   9 F= -.71673596E+03 E0= -.71673596E+03  d E =-.716736E+03  mag=     2.0000
  10 F= -.71670540E+03 E0= -.71670540E+03  d E =-.716705E+03  mag=     2.0000
  11 F= -.71676043E+03 E0= -.71676043E+03  d E =-.716760E+03  mag=     2.0000
  12 F= -.71678800E+03 E0= -.71678800E+03  d E =-.716788E+03  mag=     2.0000
  13 F= -.71653658E+03 E0= -.71653658E+03  d E =-.716537E+03  mag=     2.0000
  14 F= -.71680793E+03 E0= -.71680793E+03  d E =-.716808E+03  mag=     2.0000
  15 F= -.71683697E+03 E0= -.71683697E+03  d E =-.716837E+03  mag=     2.0000
  16 F= -.71685036E+03 E0= -.71685036E+03  d E =-.716850E+03  mag=     2.0000
  17 F= -.71685754E+03 E0= -.71685754E+03  d E =-.716858E+03  mag=     2.0000
  18 F= -.71686481E+03 E0= -.71686481E+03  d E =-.716865E+03  mag=     2.0000
  19 F= -.71686877E+03 E0= -.71686877E+03  d E =-.716869E+03  mag=     2.0000
  20 F= -.71687171E+03 E0= -.71687171E+03  d E =-.716872E+03  mag=     2.0000
  21 F= -.71687442E+03 E0= -.71687442E+03  d E =-.716874E+03  mag=     2.0000
  22 F= -.71687739E+03 E0= -.71687739E+03  d E =-.716877E+03  mag=     2.0000
  23 F= -.71688102E+03 E0= -.71688102E+03  d E =-.716881E+03  mag=     2.0000
  24 F= -.71688548E+03 E0= -.71688548E+03  d E =-.716885E+03  mag=     2.0000
  25 F= -.71688779E+03 E0= -.71688779E+03  d E =-.716888E+03  mag=     2.0000
  26 F= -.71689260E+03 E0= -.71689260E+03  d E =-.716893E+03  mag=     2.0000
  27 F= -.71689617E+03 E0= -.71689617E+03  d E =-.716896E+03  mag=     2.0000
  28 F= -.71690326E+03 E0= -.71690326E+03  d E =-.716903E+03  mag=     2.0000
  29 F= -.71691180E+03 E0= -.71691180E+03  d E =-.716912E+03  mag=     2.0000
  30 F= -.71693288E+03 E0= -.71693288E+03  d E =-.716933E+03  mag=     2.0000
  31 F= -.71696902E+03 E0= -.71696902E+03  d E =-.716969E+03  mag=     2.0000
  32 F= -.71699751E+03 E0= -.71699751E+03  d E =-.716998E+03  mag=     2.0000
  33 F= -.71704885E+03 E0= -.71704885E+03  d E =-.717049E+03  mag=     2.0000
  34 F= -.71709618E+03 E0= -.71709618E+03  d E =-.717096E+03  mag=     2.0000
  35 F= -.71712974E+03 E0= -.71712974E+03  d E =-.717130E+03  mag=     2.0000
  36 F= -.71717924E+03 E0= -.71717924E+03  d E =-.717179E+03  mag=     2.0000
  37 F= -.71720847E+03 E0= -.71720847E+03  d E =-.717208E+03  mag=     2.0000
  38 F= -.71723076E+03 E0= -.71723076E+03  d E =-.717231E+03  mag=     2.0000
  39 F= -.71724215E+03 E0= -.71724215E+03  d E =-.717242E+03  mag=     2.0000
  40 F= -.71725300E+03 E0= -.71725300E+03  d E =-.717253E+03  mag=     2.0000
  41 F= -.71726026E+03 E0= -.71726026E+03  d E =-.717260E+03  mag=     2.0000
  42 F= -.71726530E+03 E0= -.71726530E+03  d E =-.717265E+03  mag=     2.0000
  43 F= -.71727003E+03 E0= -.71727003E+03  d E =-.717270E+03  mag=     2.0000
  44 F= -.71727348E+03 E0= -.71727348E+03  d E =-.717273E+03  mag=     2.0000
   1 F= -.71727559E+03 E0= -.71727559E+03  d E =-.228595E-32  mag=     2.0000

       N       E                     dE             d eps       ncg     rms          rms(c)
...
DAV:   3    -0.717274366789E+03    0.35195E-01   -0.13605E-01  1848   0.944E-01    0.461E-01
DAV:   4    -0.717275991057E+03   -0.16243E-02   -0.54157E-02  1888   0.676E-01    0.458E-01
DAV:   5    -0.717276148101E+03   -0.15704E-03   -0.59904E-03  1760   0.489E-01    0.353E-01
DAV:   6    -0.717275851368E+03    0.29673E-03   -0.67848E-04   952   0.162E-01    0.180E-01
DAV:   7    -0.717275640829E+03    0.21054E-03   -0.26150E-03  1672   0.180E-01    0.102E-01
DAV:   8    -0.717275588146E+03    0.52683E-04   -0.26343E-04   816   0.102E-01
   1 F= -.71727559E+03 E0= -.71727559E+03  d E =-.228595E-32  mag=     2.0000

  free  energy   TOTEN  =      -717.27558815 eV
  energy  without entropy=     -717.27558815  energy(sigma->0) =     -717.27558815
```

It has 2 electrons more than the nominal charges would give. It started from the neutral state's atoms. In 46 steps F fell by 0.91 eV, E0 ended at −717.2756 eV, and the largest force ended at 0.041 eV/Å. The cell's moment was held at 2.00 μB. The relaxation and the second sampling of k took 178 min of wall time on 16 CPU cores.

Its atoms are Li 1 to 10, Na 11 to 35, Cl 36 to 83, Ca 84, Cu 85 to 92 and Ag 93 to 96. These are the relaxed atoms nearest to the defect, and any others that moved far or hold much spin, with the moments that VASP found in their spheres.

| Atom | From the defect (Å) | Offset x, y, z (Å) | Moved (Å) | Moment (μB) |
|---|---|---|---|---|
| Ca84 (the defect's) | 0.00 | 0.00 0.00 0.00 | 0.25 | 0.00 |
| Cl48 | 2.63 | 1.97 −0.86 −1.52 | 0.57 | 0.07 |
| Cl40 | 2.65 | −1.40 1.60 1.59 | 0.16 | 0.00 |
| Cl37 | 2.66 | −1.55 0.57 −2.09 | 0.07 | 0.00 |
| Cl39 | 2.72 | −1.80 −1.95 0.63 | 0.10 | 0.00 |
| Cl51 | 2.75 | 1.67 −0.78 2.03 | 0.10 | 0.00 |
| Cl49 | 2.80 | 1.62 2.24 −0.46 | 0.21 | 0.00 |
| Li3 | 3.72 | −3.08 2.02 −0.51 | 0.11 | 0.00 |
| Na17 | 3.80 | 0.01 −3.07 2.23 | 0.19 | 0.00 |
| Na16 | 3.82 | 0.05 2.76 −2.64 | 0.08 | 0.00 |
| Li5 | 3.84 | 0.11 3.71 0.97 | 0.35 | 0.00 |
| Na18 | 3.86 | 0.23 0.75 3.78 | 0.20 | 0.00 |
| Li1 | 3.95 | 3.31 1.02 −1.91 | 0.21 | 0.00 |
| Na19 | 3.95 | 3.34 1.36 1.62 | 0.08 | 0.00 |
| Cu92 | 4.15 | 0.79 −3.46 −2.16 | 1.19 | 0.11 |
| Cu85 | 4.16 | −2.99 −1.38 2.54 | 0.61 | 0.00 |
| Ag95 | 4.25 | 0.62 −1.47 −3.94 | 0.75 | 0.13 |
| Cl74 | 4.31 | 1.29 −4.11 0.07 | 0.41 | 0.00 |
| Ag94 | 5.41 | 3.00 −2.83 −3.49 | 0.36 | 0.14 |
| Cl66 | 5.71 | −1.04 −0.21 −5.61 | 0.37 | 0.01 |
| Cl69 | 5.78 | 1.89 −4.05 3.67 | 0.80 | 0.06 |
| Cl54 | 6.07 | −4.59 −3.17 2.40 | 0.30 | 0.00 |
| Cu86 | 6.19 | −2.93 −3.40 4.27 | 0.57 | 0.00 |
| Cl47 | 6.53 | 1.61 −5.48 −3.16 | 0.35 | 0.04 |
| Ag93 | 6.64 | 0.59 −2.80 5.99 | 0.67 | 0.15 |
| Cu88 | 7.37 | 0.94 6.99 −2.16 | 1.46 | 0.12 |
| Ag96 | 7.86 | −6.40 −2.65 −3.72 | 0.48 | 0.13 |

These pairs are much closer than any of their kind in the perfect crystal: Ag–Cu at 2.66 Å, Cu–Ag at 2.68 Å, Cu–Ag at 2.69 Å and Ag–Ag at 2.79 Å.

VASP's levels round the last filled one were these, in eV.

```
 spin component 1
 k-point     1 :       0.1470    0.1870   -0.2080
  band No.  band energies     occupation
    328       2.2783      1.00000
    329       2.4348      1.00000
    330       2.4629      1.00000
    331       2.5739      1.00000
    332       3.6658      1.00000
    333       3.8327      1.00000
    334       5.5225      0.00000
    335       5.6065      0.00000
    336       6.0778      0.00000
    337       6.2021      0.00000
    338       6.4104      0.00000
    339       6.4889      0.00000
 spin component 2
 k-point     1 :       0.1470    0.1870   -0.2080
  band No.  band energies     occupation
    326       2.2152      1.00000
    327       2.2547      1.00000
    328       2.2895      1.00000
    329       2.4497      1.00000
    330       2.5027      1.00000
    331       2.6027      1.00000
    332       4.1557      0.00000
    333       4.3218      0.00000
    334       5.6317      0.00000
    335       5.6967      0.00000
    336       6.1860      0.00000
    337       6.3042      0.00000
```

The mean potential at the atoms differs from the perfect cell's so that −0.045 eV is added to each, and the perfect cell's highest filled level, 2.584 eV, is taken away. The shares are from VASP's projections on the atoms.

| Spin | Band | Level (eV) | Filling | Atoms spanned | Largest shares |
|---|---|---|---|---|---|
| up | 332 | 1.04 | 1.00 | 9.3 | Ag94 19%, Ag95 17%, Cu92 16% |
| up | 333 | 1.20 | 1.00 | 9.3 | Ag93 18%, Ag96 17%, Cu88 16% |
| up | 334 | 2.89 | 0.00 | 15.3 | Ag93 16%, Ag96 13%, Cu85 10% |
| down | 331 | −0.03 | 1.00 | 3.4 | Cu87 51%, Cu92 11%, Cu89 11% |
| down | 332 | 1.53 | 0.00 | 10.4 | Ag94 18%, Ag95 17%, Cu92 13% |
| down | 333 | 1.69 | 0.00 | 10.2 | Ag93 18%, Ag96 16%, Cu88 14% |

VASP's potentials at the atoms were these, in eV.

```
       1 -29.3662       2 -29.4393       3 -29.3324       4 -28.9929       5 -29.4653
       6 -29.3758       7 -29.4002       8 -29.1781       9 -29.0079      10 -29.3813
      11 -51.1387      12 -51.2524      13 -51.2509      14 -51.0871      15 -51.1795
      16 -51.2308      17 -51.1835      18 -51.3246      19 -51.3049      20 -51.2675
      21 -51.1407      22 -51.1889      23 -51.1178      24 -51.3057      25 -51.0327
      26 -51.2102      27 -51.2020      28 -51.0954      29 -50.9497      30 -50.9678
      31 -51.2001      32 -51.1274      33 -51.1819      34 -51.1194      35 -51.2007
      36 -96.2079      37 -96.4086      38 -95.8365      39 -96.7380      40 -96.2613
      41 -96.2233      42 -96.6900      43 -96.2046      44 -95.9409      45 -95.9833
      46 -96.5542      47 -96.3716      48 -96.4111      49 -96.5759      50 -95.8861
      51 -96.6634      52 -95.9092      53 -96.2517      54 -96.4298      55 -96.4103
      56 -96.4609      57 -96.5744      58 -96.3475      59 -96.1524      60 -96.0739
      61 -95.9843      62 -95.8475      63 -96.4839      64 -96.0040      65 -96.5292
      66 -96.6505      67 -96.2615      68 -95.9633      69 -95.9864      70 -96.5604
      71 -96.4334      72 -96.2399      73 -96.2266      74 -96.1112      75 -96.0676
      76 -96.0856      77 -96.1793      78 -96.5569      79 -96.6284      80 -96.5031
      81 -96.3581      82 -96.3593      83 -96.0838      84 -50.8725      85 -72.4052
      86 -72.4055      87 -72.2111      88 -72.4844      89 -72.4496      90 -72.4525
      91 -72.2687      92 -72.3624      93 -80.0357      94 -79.9619      95 -80.1553
      96 -79.9802
```

The point-charge model gives +0.165 eV for the images. Beyond 6.65 Å the 29 far atoms' potentials differ from the model's by −0.143 V, with a scatter of 0.161 V. So E_corr = 0.165 − (−1)(−0.143) = +0.021 eV.

E_defect − E_perfect = −717.2756 − (−718.4919) = 1.216 eV.

With the second sampling of k the same atoms gave this.

```
   1 F= -.71724527E+03 E0= -.71724527E+03  d E =-.227575E-31  mag=     1.9999
```

There the difference is −717.2453 − (−718.4499) = 1.205 eV. The error bar is √(0.012² + 0.161² + 0.003²), which is rounded to 0.16 eV.

Against the pure elements, with E_F = 0, E_f = 1.216 + (0.021) + (−3.274) − (−6.751) + (−1)(1.532) = 3.18 ± 0.16 eV. It becomes 3.18 + (−3.02) − (−5.92) = 6.08 eV when fixed by the rival phases. The first start shown for this charge has a formation energy lower by 1.130 eV, and that one counts.

##### Its transition levels

Its lowest states cross where E_F = (2.05 − (−2.94))/2 = 2.50 eV, from +1 to −1.

#### The Zn-on-Li substitute, on site Li3

##### Charge +1

VASP printed this energy after each step of the relaxation, in eV, and then these last iterations.

```
   1 F= -.72494169E+03 E0= -.72494169E+03  d E =-.750432E-17
   1 F= -.72525560E+03 E0= -.72525560E+03  d E =-.725256E+03
   2 F= -.72535957E+03 E0= -.72535957E+03  d E =-.725360E+03
   3 F= -.72538641E+03 E0= -.72538641E+03  d E =-.725386E+03
   4 F= -.72541602E+03 E0= -.72541602E+03  d E =-.725416E+03
   5 F= -.72542488E+03 E0= -.72542488E+03  d E =-.725425E+03
   6 F= -.72543711E+03 E0= -.72543711E+03  d E =-.725437E+03
   7 F= -.72544577E+03 E0= -.72544577E+03  d E =-.725446E+03
   8 F= -.72544873E+03 E0= -.72544873E+03  d E =-.725449E+03
   9 F= -.72545148E+03 E0= -.72545148E+03  d E =-.725451E+03
  10 F= -.72545333E+03 E0= -.72545333E+03  d E =-.725453E+03
  11 F= -.72545460E+03 E0= -.72545460E+03  d E =-.725455E+03
  12 F= -.72545555E+03 E0= -.72545555E+03  d E =-.725456E+03
   1 F= -.72545619E+03 E0= -.72545619E+03  d E =-.708120E-19

       N       E                     dE             d eps       ncg     rms          rms(c)
...
DAV:   2    -0.725471808741E+03    0.32251E-01   -0.21039E-01   892   0.125E+00    0.910E-01
DAV:   3    -0.725456165582E+03    0.15643E-01   -0.51801E-02   856   0.609E-01    0.369E-01
DAV:   4    -0.725456498032E+03   -0.33245E-03   -0.34969E-02   944   0.517E-01    0.257E-01
DAV:   5    -0.725456584639E+03   -0.86607E-04   -0.59143E-03   896   0.345E-01    0.265E-01
DAV:   6    -0.725456346065E+03    0.23857E-03   -0.41789E-04   432   0.119E-01    0.142E-01
DAV:   7    -0.725456191137E+03    0.15493E-03   -0.16837E-03   776   0.147E-01
   1 F= -.72545619E+03 E0= -.72545619E+03  d E =-.708120E-19

  free  energy   TOTEN  =      -725.45619114 eV
  energy  without entropy=     -725.45619114  energy(sigma->0) =     -725.45619114
```

At this charge every ion could keep its nominal one. It started from the perfect crystal's positions, slightly shaken. In 14 steps F fell by 0.51 eV, E0 ended at −725.4562 eV, and the largest force ended at 0.028 eV/Å. Its electrons are even in number, and this run had no unpaired spins. The relaxation and the second sampling of k took 24 min of wall time on 16 CPU cores.

Its atoms are Li 1 to 9, Na 10 to 35, Cl 36 to 83, Cu 84 to 91, Zn 92 and Ag 93 to 96. These are the relaxed atoms nearest to the defect, and any others that moved far.

| Atom | From the defect (Å) | Offset x, y, z (Å) | Moved (Å) |
|---|---|---|---|
| Zn92 (the defect's) | 0.00 | 0.00 0.00 0.00 | 0.09 |
| Cl53 | 2.45 | −1.44 1.33 1.48 | 0.27 |
| Cl38 | 2.48 | 1.44 1.98 −0.39 | 0.12 |
| Cl52 | 2.48 | −1.52 −1.96 0.13 | 0.10 |
| Cl37 | 2.48 | 1.38 −1.36 −1.55 | 0.10 |
| Cl40 | 2.50 | 1.56 −0.48 1.89 | 0.11 |
| Cl58 | 2.56 | −1.49 0.69 −1.96 | 0.10 |
| Li5 | 3.74 | −3.19 −1.16 −1.57 | 0.05 |
| Li4 | 3.78 | 3.22 1.39 1.40 | 0.06 |
| Na10 | 3.82 | −0.03 0.75 3.75 | 0.03 |
| Na16 | 3.83 | 3.11 −2.20 0.37 | 0.03 |
| Li2 | 3.83 | −0.02 −3.60 −1.29 | 0.10 |
| Na32 | 3.85 | −3.16 −0.67 2.10 | 0.05 |
| Na24 | 3.87 | −0.04 −0.68 −3.81 | 0.02 |
| Li8 | 5.78 | −3.28 2.87 3.79 | 0.31 |

VASP's levels round the last filled one were these, in eV.

```
 k-point     1 :       0.1470    0.1870   -0.2080
  band No.  band energies     occupation
    330       2.2526      2.00000
    331       2.2846      2.00000
    332       2.4654      2.00000
    333       2.4922      2.00000
    334       2.5655      2.00000
    335       2.5893      2.00000
    336       5.0463      0.00000
    337       5.5492      0.00000
    338       5.7236      0.00000
    339       5.9043      0.00000
    340       6.0952      0.00000
    341       6.3794      0.00000
```

The mean potential at the atoms differs from the perfect cell's so that −0.011 eV is added to each, and the perfect cell's highest filled level, 2.584 eV, is taken away. The shares are from VASP's projections on the atoms.

| Band | Level (eV) | Filling | Atoms spanned | Largest shares |
|---|---|---|---|---|
| 335 | −0.01 | 1.00 | 3.5 | Cu91 49%, Cu86 16%, Cu90 10% |
| 336 | 2.45 | 0.00 | 11.1 | Zn92 25%, Ag95 11%, Ag93 4% |

VASP's potentials at the atoms were these, in eV.

```
       1 -29.2308       2 -29.5558       3 -29.3474       4 -29.4132       5 -29.3701
       6 -29.4537       7 -29.3536       8 -29.2108       9 -29.2507      10 -51.1179
      11 -51.0953      12 -51.1558      13 -51.1278      14 -51.0740      15 -51.2076
      16 -51.1780      17 -51.1074      18 -51.2929      19 -51.0741      20 -51.1454
      21 -51.2240      22 -51.1468      23 -50.9994      24 -51.1650      25 -51.2767
      26 -51.0083      27 -51.0996      28 -51.1686      29 -51.0700      30 -51.1118
      31 -51.1692      32 -51.1915      33 -51.0860      34 -51.2441      35 -51.1974
      36 -96.5167      37 -96.5841      38 -96.5217      39 -96.5013      40 -96.4398
      41 -96.2105      42 -96.6379      43 -96.2313      44 -96.0445      45 -96.2565
      46 -96.7084      47 -96.4311      48 -96.3336      49 -96.2464      50 -96.6741
      51 -96.1834      52 -96.4201      53 -96.5257      54 -96.3288      55 -96.5434
      56 -96.5921      57 -96.3471      58 -96.4844      59 -96.2590      60 -96.5739
      61 -96.1867      62 -96.2026      63 -96.5562      64 -95.9519      65 -96.2452
      66 -96.6785      67 -96.2031      68 -96.0081      69 -96.3949      70 -96.5134
      71 -96.4591      72 -96.3353      73 -96.2437      74 -96.4489      75 -96.1687
      76 -95.9508      77 -96.0280      78 -96.3854      79 -96.6068      80 -96.5445
      81 -96.3245      82 -96.2775      83 -96.3146      84 -72.4688      85 -72.2583
      86 -72.4109      87 -72.4043      88 -72.5643      89 -72.2616      90 -72.1831
      91 -72.1379      92 -42.3728      93 -80.0004      94 -79.8070      95 -80.1010
      96 -79.8534
```

The point-charge model gives +0.165 eV for the images. Beyond 6.65 Å the 34 far atoms' potentials differ from the model's by −0.004 V, with a scatter of 0.039 V. So E_corr = 0.165 − (+1)(−0.004) = +0.169 eV.

E_defect − E_perfect = −725.4562 − (−718.4919) = −6.964 eV.

With the second sampling of k the same atoms gave this.

```
   1 F= -.72541242E+03 E0= -.72541242E+03  d E =-.192061E-26
```

There the difference is −725.4124 − (−718.4499) = −6.963 eV. The error bar is √(0.002² + 0.039² + 0.001²), which is rounded to 0.04 eV.

Against the pure elements, with E_F = 0, E_f = −6.964 + (0.169) + (−2.320) − (−8.558) + (+1)(1.532) = 0.97 ± 0.04 eV. It becomes 0.97 + (−2.95) − (−1.79) = −0.19 eV when fixed by the rival phases.

##### Charge 0

VASP printed this energy after each step of the relaxation, in eV, and then these last iterations.

```
   1 F= -.72060863E+03 E0= -.72060863E+03  d E =-.376291E-14  mag=     1.0000
   1 F= -.72077309E+03 E0= -.72077309E+03  d E =-.720773E+03  mag=     0.9999
   2 F= -.72088505E+03 E0= -.72088505E+03  d E =-.720885E+03  mag=     1.0000
   3 F= -.72093114E+03 E0= -.72093114E+03  d E =-.720931E+03  mag=     1.0000
   4 F= -.72094804E+03 E0= -.72094804E+03  d E =-.720948E+03  mag=     1.0001
   5 F= -.72096433E+03 E0= -.72096433E+03  d E =-.720964E+03  mag=     1.0000
   6 F= -.72097288E+03 E0= -.72097288E+03  d E =-.720973E+03  mag=     0.9999
   7 F= -.72097940E+03 E0= -.72097940E+03  d E =-.720979E+03  mag=     1.0000
   8 F= -.72098359E+03 E0= -.72098359E+03  d E =-.720984E+03  mag=     1.0000
   9 F= -.72098837E+03 E0= -.72098837E+03  d E =-.720988E+03  mag=     1.0000
  10 F= -.72099137E+03 E0= -.72099137E+03  d E =-.720991E+03  mag=     1.0000
  11 F= -.72099358E+03 E0= -.72099358E+03  d E =-.720994E+03  mag=     1.0000
  12 F= -.72099506E+03 E0= -.72099506E+03  d E =-.720995E+03  mag=     1.0000
   1 F= -.72099617E+03 E0= -.72099617E+03  d E =-.307534E-31  mag=     1.0000

       N       E                     dE             d eps       ncg     rms          rms(c)
...
DAV:   3    -0.720992711398E+03    0.79481E-01   -0.34341E-01  1776   0.134E+00    0.936E-01
DAV:   4    -0.720997208827E+03   -0.44974E-02   -0.12285E-01  2000   0.101E+00    0.727E-01
DAV:   5    -0.720997854414E+03   -0.64559E-03   -0.15385E-02  1896   0.544E-01    0.555E-01
DAV:   6    -0.720996974909E+03    0.87951E-03   -0.16921E-03  1528   0.180E-01    0.300E-01
DAV:   7    -0.720996246144E+03    0.72877E-03   -0.37649E-03  1624   0.216E-01    0.132E-01
DAV:   8    -0.720996170334E+03    0.75810E-04   -0.78717E-04  1072   0.121E-01
   1 F= -.72099617E+03 E0= -.72099617E+03  d E =-.307534E-31  mag=     1.0000

  free  energy   TOTEN  =      -720.99617033 eV
  energy  without entropy=     -720.99617033  energy(sigma->0) =     -720.99617033
```

It has 1 electron more than the nominal charges would give. It started from PET-MAD's structure, with the bonds round one or two ions bent to hold the extra charge, slightly shaken. In 14 steps F fell by 0.39 eV, E0 ended at −720.9962 eV, and the largest force ended at 0.026 eV/Å. The cell's moment is 1.00 μB. The relaxation and the second sampling of k took 31 min of wall time on 16 CPU cores.

Its atoms are Li 1 to 9, Na 10 to 35, Cl 36 to 83, Cu 84 to 91, Zn 92 and Ag 93 to 96. These are the relaxed atoms nearest to the defect, and any others that moved far or hold much spin, with the moments that VASP found in their spheres.

| Atom | From the defect (Å) | Offset x, y, z (Å) | Moved (Å) | Moment (μB) |
|---|---|---|---|---|
| Zn92 (the defect's) | 0.00 | 0.00 0.00 0.00 | 0.07 | 0.39 |
| Cl52 | 2.63 | −1.68 −2.02 0.00 | 0.17 | 0.05 |
| Cl37 | 2.65 | 1.50 −1.35 −1.72 | 0.09 | 0.03 |
| Cl40 | 2.68 | 1.75 −0.35 1.99 | 0.15 | 0.05 |
| Cl38 | 2.81 | 1.59 2.28 −0.40 | 0.11 | 0.03 |
| Cl58 | 2.83 | −1.63 0.84 −2.16 | 0.10 | 0.03 |
| Cl53 | 3.01 | −1.76 1.73 1.72 | 0.26 | 0.03 |
| Li2 | 3.72 | −0.05 −3.46 −1.36 | 0.09 | 0.00 |
| Na10 | 3.75 | 0.00 0.89 3.64 | 0.03 | 0.00 |
| Na32 | 3.76 | −3.14 −0.56 1.99 | 0.01 | 0.00 |
| Na16 | 3.76 | 3.14 −2.05 0.33 | 0.03 | 0.00 |
| Li5 | 3.79 | −3.24 −1.08 −1.64 | 0.10 | 0.00 |
| Cu84 | 3.86 | 0.05 −2.88 2.57 | 0.02 | 0.00 |
| Li4 | 3.87 | 3.27 1.53 1.39 | 0.09 | 0.00 |

VASP's levels round the last filled one were these, in eV.

```
 spin component 1
 k-point     1 :       0.1470    0.1870   -0.2080
  band No.  band energies     occupation
    331       2.3554      1.00000
    332       2.4223      1.00000
    333       2.4692      1.00000
    334       2.5657      1.00000
    335       2.5968      1.00000
    336       3.6752      1.00000
    337       5.3331      0.00000
    338       5.7068      0.00000
    339       5.9251      0.00000
    340       6.1005      0.00000
    341       6.3878      0.00000
    342       6.4242      0.00000
 spin component 2
 k-point     1 :       0.1470    0.1870   -0.2080
  band No.  band energies     occupation
    330       2.3056      1.00000
    331       2.3766      1.00000
    332       2.4269      1.00000
    333       2.4720      1.00000
    334       2.5840      1.00000
    335       2.6143      1.00000
    336       4.5229      0.00000
    337       5.3891      0.00000
    338       5.7327      0.00000
    339       5.9316      0.00000
    340       6.1110      0.00000
    341       6.4055      0.00000
```

The mean potential at the atoms differs from the perfect cell's so that −0.011 eV is added to each, and the perfect cell's highest filled level, 2.584 eV, is taken away. The shares are from VASP's projections on the atoms.

| Spin | Band | Level (eV) | Filling | Atoms spanned | Largest shares |
|---|---|---|---|---|---|
| up | 336 | 1.08 | 1.00 | 3.8 | Zn92 49%, Cl52 7%, Cl40 7% |
| up | 337 | 2.74 | 0.00 | 27.9 | Ag93 10%, Ag95 8%, Cu84 6% |
| down | 335 | 0.02 | 1.00 | 4.5 | Cu87 38%, Cu90 23%, Cu86 12% |
| down | 336 | 1.93 | 0.00 | 3.6 | Zn92 51%, Cl52 6%, Cl40 6% |

E_defect − E_perfect = −720.9962 − (−718.4919) = −2.504 eV.

With the second sampling of k the same atoms gave this.

```
   1 F= -.72095398E+03 E0= -.72095398E+03  d E =-.495360E-23  mag=     1.0000
```

There the difference is −720.9540 − (−718.4499) = −2.504 eV. The error bar is √(0.000² + 0.002²), which is rounded to 0.01 eV.

Against the pure elements, with E_F = 0, E_f = −2.504 + (−2.320) − (−8.558) = 3.73 ± 0.01 eV. It becomes 3.73 + (−2.95) − (−1.79) = 2.57 eV when fixed by the rival phases.

##### Charge −1

VASP printed this energy after each step of the relaxation, in eV, and then these last iterations.

```
   1 F= -.71632544E+03 E0= -.71632544E+03  d E =-.944139E-31
   1 F= -.71667384E+03 E0= -.71667384E+03  d E =-.716674E+03
   2 F= -.71690866E+03 E0= -.71690866E+03  d E =-.716909E+03
   3 F= -.71697522E+03 E0= -.71697522E+03  d E =-.716975E+03
   4 F= -.71699844E+03 E0= -.71699844E+03  d E =-.716998E+03
   5 F= -.71702108E+03 E0= -.71702108E+03  d E =-.717021E+03
   6 F= -.71703344E+03 E0= -.71703344E+03  d E =-.717033E+03
   7 F= -.71704714E+03 E0= -.71704714E+03  d E =-.717047E+03
   8 F= -.71705457E+03 E0= -.71705457E+03  d E =-.717055E+03
   9 F= -.71706983E+03 E0= -.71706983E+03  d E =-.717070E+03
  10 F= -.71713509E+03 E0= -.71713509E+03  d E =-.717135E+03
  11 F= -.71711201E+03 E0= -.71711201E+03  d E =-.717112E+03
  12 F= -.71718014E+03 E0= -.71718014E+03  d E =-.717180E+03
  13 F= -.71720731E+03 E0= -.71720731E+03  d E =-.717207E+03
  14 F= -.71725029E+03 E0= -.71725029E+03  d E =-.717250E+03
  15 F= -.71728160E+03 E0= -.71728160E+03  d E =-.717282E+03
  16 F= -.71732152E+03 E0= -.71732152E+03  d E =-.717322E+03
  17 F= -.71735151E+03 E0= -.71735151E+03  d E =-.717352E+03
  18 F= -.71737365E+03 E0= -.71737365E+03  d E =-.717374E+03
  19 F= -.71739481E+03 E0= -.71739481E+03  d E =-.717395E+03
  20 F= -.71741540E+03 E0= -.71741540E+03  d E =-.717415E+03
  21 F= -.71741781E+03 E0= -.71741781E+03  d E =-.717418E+03
  22 F= -.71744171E+03 E0= -.71744171E+03  d E =-.717442E+03
  23 F= -.71742527E+03 E0= -.71742527E+03  d E =-.717425E+03
  24 F= -.71744631E+03 E0= -.71744631E+03  d E =-.717446E+03
  25 F= -.71743445E+03 E0= -.71743445E+03  d E =-.717434E+03
  26 F= -.71745407E+03 E0= -.71745407E+03  d E =-.717454E+03
  27 F= -.71745459E+03 E0= -.71745459E+03  d E =-.717455E+03
  28 F= -.71745678E+03 E0= -.71745678E+03  d E =-.717457E+03
  29 F= -.71744029E+03 E0= -.71744029E+03  d E =-.717440E+03
  30 F= -.71746028E+03 E0= -.71746028E+03  d E =-.717460E+03
   1 F= -.71746084E+03 E0= -.71746084E+03  d E =-.253417E-15

       N       E                     dE             d eps       ncg     rms          rms(c)
...
DAV:   3    -0.717459503918E+03    0.44767E-01   -0.23783E-01   992   0.187E+00    0.638E-01
DAV:   4    -0.717460809760E+03   -0.13058E-02   -0.76037E-02  1040   0.122E+00    0.501E-01
DAV:   5    -0.717461732493E+03   -0.92273E-03   -0.16732E-02   960   0.536E-01    0.341E-01
DAV:   6    -0.717461226032E+03    0.50646E-03   -0.15561E-03   696   0.149E-01    0.193E-01
DAV:   7    -0.717460860014E+03    0.36602E-03   -0.22935E-03   808   0.182E-01    0.973E-02
DAV:   8    -0.717460836233E+03    0.23781E-04   -0.64054E-04   512   0.117E-01
   1 F= -.71746084E+03 E0= -.71746084E+03  d E =-.253417E-15

  free  energy   TOTEN  =      -717.46083623 eV
  energy  without entropy=     -717.46083623  energy(sigma->0) =     -717.46083623
```

It has 2 electrons more than the nominal charges would give. It started from the neutral state's atoms. In 32 steps F fell by 1.14 eV, E0 ended at −717.4608 eV, and the largest force ended at 0.051 eV/Å. Its electrons are even in number, and this run had no unpaired spins. The relaxation and the second sampling of k took 51 min of wall time on 16 CPU cores.

Its atoms are Li 1 to 9, Na 10 to 35, Cl 36 to 83, Cu 84 to 91, Zn 92 and Ag 93 to 96. These are the relaxed atoms nearest to the defect, and any others that moved far.

| Atom | From the defect (Å) | Offset x, y, z (Å) | Moved (Å) |
|---|---|---|---|
| Zn92 (the defect's) | 0.00 | 0.00 0.00 0.00 | 0.30 |
| Cu84 | 2.33 | 0.29 −1.65 1.61 | 1.35 |
| Cl58 | 2.81 | −1.41 0.90 −2.26 | 0.04 |
| Cl38 | 2.92 | 1.75 2.28 −0.55 | 0.08 |
| Cl52 | 2.93 | −1.80 −2.25 −0.58 | 0.74 |
| Cl37 | 3.00 | 1.77 −1.30 −2.04 | 0.23 |
| Cl53 | 3.11 | −1.73 2.02 1.61 | 0.52 |
| Cl40 | 3.12 | 2.30 −0.16 2.11 | 0.64 |
| Na32 | 3.26 | −2.78 −0.52 1.62 | 0.24 |
| Na10 | 3.51 | 0.15 0.98 3.37 | 0.10 |
| Li2 | 3.63 | 0.19 −3.31 −1.49 | 0.04 |
| Na16 | 3.75 | 3.26 −1.86 0.17 | 0.12 |
| Li5 | 3.94 | −3.26 −1.09 −1.92 | 0.34 |
| Cl39 | 3.94 | 1.30 −3.63 0.83 | 0.24 |
| Na18 | 5.56 | 3.59 −1.08 4.10 | 0.30 |
| Cl72 | 5.92 | −4.67 −3.15 −1.83 | 0.38 |

VASP's levels round the last filled one were these, in eV.

```
 k-point     1 :       0.1470    0.1870   -0.2080
  band No.  band energies     occupation
    331       2.3636      2.00000
    332       2.4064      2.00000
    333       2.4811      2.00000
    334       2.5312      2.00000
    335       2.5744      2.00000
    336       3.2707      2.00000
    337       5.3395      0.00000
    338       5.7699      0.00000
    339       5.8965      0.00000
    340       6.1059      0.00000
    341       6.2922      0.00000
    342       6.3894      0.00000
```

The mean potential at the atoms differs from the perfect cell's so that −0.015 eV is added to each, and the perfect cell's highest filled level, 2.584 eV, is taken away. The shares are from VASP's projections on the atoms.

| Band | Level (eV) | Filling | Atoms spanned | Largest shares |
|---|---|---|---|---|
| 336 | 0.67 | 1.00 | 4.4 | Cu84 38%, Zn92 26%, Cl40 6% |
| 337 | 2.74 | 0.00 | 31.3 | Ag95 9%, Ag93 6%, Ag94 6% |

VASP's potentials at the atoms were these, in eV.

```
       1 -29.3618       2 -29.3803       3 -29.2486       4 -29.2596       5 -29.1244
       6 -29.5988       7 -29.3992       8 -29.0958       9 -29.3505      10 -51.1465
      11 -51.2011      12 -51.2241      13 -51.1905      14 -51.2593      15 -51.2909
      16 -51.1616      17 -51.2438      18 -51.1292      19 -51.1909      20 -51.2567
      21 -51.2435      22 -51.2362      23 -51.1509      24 -51.2411      25 -51.1507
      26 -51.1820      27 -51.2172      28 -51.3626      29 -51.1703      30 -51.2903
      31 -51.2138      32 -51.2329      33 -51.2208      34 -51.2570      35 -51.2543
      36 -96.5719      37 -96.1546      38 -96.3278      39 -96.2278      40 -95.8292
      41 -96.4678      42 -96.5274      43 -96.2428      44 -95.9694      45 -96.4317
      46 -96.7938      47 -96.5747      48 -96.2833      49 -96.3856      50 -96.6525
      51 -96.1938      52 -95.6615      53 -95.9588      54 -96.2120      55 -96.2703
      56 -96.5812      57 -96.5187      58 -96.4361      59 -96.3481      60 -96.4892
      61 -96.1906      62 -96.3054      63 -96.5016      64 -95.9731      65 -96.4375
      66 -96.5991      67 -96.2797      68 -95.9410      69 -96.3195      70 -96.6419
      71 -96.5558      72 -96.3181      73 -96.4162      74 -96.6085      75 -96.2324
      76 -96.0750      77 -96.1209      78 -96.4605      79 -96.5054      80 -96.5365
      81 -96.4594      82 -96.3349      83 -96.2545      84 -71.9963      85 -72.1235
      86 -72.2853      87 -72.1898      88 -72.3292      89 -72.3541      90 -72.3030
      91 -72.3349      92 -40.5460      93 -80.1217      94 -79.9495      95 -79.9757
      96 -79.9427
```

The point-charge model gives +0.165 eV for the images. Beyond 6.65 Å the 32 far atoms' potentials differ from the model's by −0.023 V, with a scatter of 0.079 V. So E_corr = 0.165 − (−1)(−0.023) = +0.141 eV.

E_defect − E_perfect = −717.4608 − (−718.4919) = 1.031 eV.

With the second sampling of k the same atoms gave this.

```
   1 F= -.71742561E+03 E0= -.71742561E+03  d E =-.244117E-28
```

There the difference is −717.4256 − (−718.4499) = 1.024 eV. The error bar is √(0.007² + 0.079² + 0.001²), which is rounded to 0.08 eV.

Against the pure elements, with E_F = 0, E_f = 1.031 + (0.141) + (−2.320) − (−8.558) + (−1)(1.532) = 5.88 ± 0.08 eV. It becomes 5.88 + (−2.95) − (−1.79) = 4.71 eV when fixed by the rival phases.

##### Its transition levels

Its lowest states cross where E_F = (5.88 − (0.97))/2 = 2.45 eV, from +1 to −1.

#### The S-on-Cl substitute, on site Cl7

##### Charge +1, with two parallel spins

VASP printed this energy after each step of the relaxation, in eV, and then these last iterations.

```
   1 F= -.72149563E+03 E0= -.72149223E+03  d E =-.680769E-02  mag=     2.0000
   1 F= -.72152168E+03 E0= -.72151826E+03  d E =-.721522E+03  mag=     2.0000
   2 F= -.72153120E+03 E0= -.72152760E+03  d E =-.721531E+03  mag=     2.0000
   3 F= -.72153431E+03 E0= -.72153067E+03  d E =-.721534E+03  mag=     2.0000
   4 F= -.72153574E+03 E0= -.72153211E+03  d E =-.721536E+03  mag=     2.0000
   5 F= -.72154006E+03 E0= -.72153649E+03  d E =-.721540E+03  mag=     2.0000
   6 F= -.72154120E+03 E0= -.72153761E+03  d E =-.721541E+03  mag=     2.0000
   7 F= -.72153980E+03 E0= -.72153640E+03  d E =-.721540E+03  mag=     2.0000
   8 F= -.72154396E+03 E0= -.72154051E+03  d E =-.721544E+03  mag=     2.0000
   9 F= -.72154460E+03 E0= -.72154129E+03  d E =-.721545E+03  mag=     2.0000
  10 F= -.72153735E+03 E0= -.72153423E+03  d E =-.721537E+03  mag=     2.0000
  11 F= -.72145649E+03 E0= -.72145380E+03  d E =-.721456E+03  mag=     2.0000
  12 F= -.72119936E+03 E0= -.72119655E+03  d E =-.721199E+03  mag=     2.0000
   1 F= -.72145749E+03 E0= -.72145470E+03  d E =-.558694E-02  mag=     2.0000
   1 F= -.72154486E+03 E0= -.72154142E+03  d E =-.687438E-02  mag=     2.0000

       N       E                     dE             d eps       ncg     rms          rms(c)
...
DAV:  23    -0.721544144998E+03   -0.38771E-02   -0.23515E-02  1760   0.946E-01    0.832E-01
DAV:  24    -0.721545801559E+03   -0.16566E-02   -0.37961E-03  1368   0.387E-01    0.496E-01
DAV:  25    -0.721546297047E+03   -0.49549E-03   -0.27084E-03  1136   0.420E-01    0.113E+00
DAV:  26    -0.721543628045E+03    0.26690E-02   -0.27548E-03  1392   0.364E-01    0.299E-01
DAV:  27    -0.721544850778E+03   -0.12227E-02   -0.97688E-04  1176   0.175E-01    0.256E-01
DAV:  28    -0.721544855773E+03   -0.49948E-05   -0.49675E-04   944   0.945E-02
   1 F= -.72154486E+03 E0= -.72154142E+03  d E =-.687438E-02  mag=     2.0000

  free  energy   TOTEN  =      -721.54485577 eV
  energy  without entropy=     -721.53798140  energy(sigma->0) =     -721.54141858
```

It started from the neutral state's atoms. In 15 steps F fell by 0.05 eV, E0 ended at −721.5414 eV, and the largest force ended at 0.051 eV/Å. The cell's moment was held at 2.00 μB. The relaxation and the second sampling of k took 56 min of wall time on 16 CPU cores.

Its atoms are Li 1 to 10, Na 11 to 36, S 37, Cl 38 to 84, Cu 85 to 92 and Ag 93 to 96. These are the relaxed atoms nearest to the defect, and any others that moved far or hold much spin, with the moments that VASP found in their spheres.

| Atom | From the defect (Å) | Offset x, y, z (Å) | Moved (Å) | Moment (μB) |
|---|---|---|---|---|
| S37 (the defect's) | 0.00 | 0.00 0.00 0.00 | 0.06 | 0.14 |
| Cu86 | 2.20 | −1.68 −1.37 −0.39 | 0.16 | 0.34 |
| Cu85 | 2.23 | −1.06 0.85 −1.77 | 0.78 | 0.24 |
| Ag93 | 2.45 | 1.28 −0.82 1.91 | 0.13 | 0.03 |
| Na18 | 2.73 | 1.38 −1.48 −1.83 | 0.02 | 0.00 |
| Na12 | 2.75 | −1.77 1.42 1.55 | 0.02 | 0.00 |
| Na19 | 2.84 | 1.55 2.32 −0.54 | 0.10 | 0.00 |
| Cl58 | 3.53 | −2.90 −1.11 1.67 | 0.04 | 0.04 |
| Cl66 | 3.57 | −0.49 −3.38 −1.06 | 0.02 | 0.03 |
| Cl56 | 3.69 | −3.07 1.86 −0.88 | 0.05 | 0.01 |
| Cl41 | 3.76 | −0.53 −0.49 −3.69 | 0.05 | 0.01 |
| Cl52 | 3.81 | 2.99 0.73 −2.25 | 0.02 | 0.00 |
| Cl44 | 3.82 | −0.18 3.65 1.13 | 0.03 | 0.00 |
| Cl62 | 3.86 | −0.36 0.68 3.78 | 0.09 | 0.00 |
| Cu87 | 6.02 | 4.53 3.66 1.55 | 0.05 | 0.14 |
| Cu88 | 6.18 | 1.39 −4.10 4.41 | 0.08 | 0.14 |
| Cu91 | 6.29 | −4.93 3.60 1.51 | 0.03 | 0.15 |
| Cu92 | 6.38 | 1.37 −2.60 −5.66 | 0.04 | 0.15 |
| Cu90 | 7.80 | 7.66 −1.41 −0.42 | 0.10 | 0.13 |
| Cu89 | 8.03 | −1.69 −0.73 7.81 | 0.21 | 0.10 |

VASP's levels round the last filled one were these, in eV.

```
 spin component 1
 k-point     1 :       0.1470    0.1870   -0.2080
  band No.  band energies     occupation
    325       1.6514      1.00000
    326       1.7180      1.00000
    327       1.7653      1.00000
    328       1.8083      1.00000
    329       1.8629      1.00000
    330       1.8934      1.00000
    331       5.2871      0.00000
    332       5.7365      0.00000
    333       5.9516      0.00000
    334       6.1259      0.00000
    335       6.3570      0.00000
    336       6.5393      0.00000
 spin component 2
 k-point     1 :       0.1470    0.1870   -0.2080
  band No.  band energies     occupation
    323       1.8870      1.00000
    324       1.9038      1.00000
    325       1.9524      1.00000
    326       2.0075      1.00000
    327       2.2114      0.99997
    328       2.2539      0.84035
    329       2.2821      0.15968
    330       2.4256      0.00000
    331       5.3127      0.00000
    332       5.7627      0.00000
    333       5.9758      0.00000
    334       6.1448      0.00000
```

The mean potential at the atoms differs from the perfect cell's so that +0.051 eV is added to each, and the perfect cell's highest filled level, 2.584 eV, is taken away. The shares are from VASP's projections on the atoms.

| Spin | Band | Level (eV) | Filling | Atoms spanned | Largest shares |
|---|---|---|---|---|---|
| up | 330 | −0.64 | 1.00 | 6.6 | Cu85 33%, Ag93 13%, Cu88 8% |
| up | 331 | 2.75 | 0.00 | 22.5 | Ag95 15%, Cu89 7%, Ag93 6% |
| down | 328 | −0.28 | 0.84 | 7 | Cu92 25%, Cu87 20%, Cu88 15% |
| down | 329 | −0.25 | 0.16 | 8.8 | Cu90 16%, Cu91 15%, Cu88 13% |

The orbital that holds the hole, or part of it, spans 7 atoms and lies near the valence band's edge, so the hole has gone to the band. From this start the defect doesn't localise that carrier, so this isn't counted as a charge state of its own. The carrier is taken as free, which leaves out any weaker binding.

##### Charge +1, another start

VASP printed this energy after each step of the relaxation, in eV, and then these last iterations.

```
   1 F= -.72122370E+03 E0= -.72121556E+03  d E =-.162814E-01
   1 F= -.72123279E+03 E0= -.72122496E+03  d E =-.721233E+03
   2 F= -.71904599E+03 E0= -.71903856E+03  d E =-.719046E+03
   3 F= -.72120385E+03 E0= -.72119614E+03  d E =-.721204E+03
   4 F= -.72124467E+03 E0= -.72123671E+03  d E =-.721245E+03
   5 F= -.72121262E+03 E0= -.72120472E+03  d E =-.721213E+03
   6 F= -.72096913E+03 E0= -.72096075E+03  d E =-.720969E+03
   7 F= -.72117595E+03 E0= -.72116791E+03  d E =-.721176E+03
   8 F= -.72122051E+03 E0= -.72121256E+03  d E =-.721221E+03
   9 F= -.72123239E+03 E0= -.72122417E+03  d E =-.721232E+03
  10 F= -.72109264E+03 E0= -.72108363E+03  d E =-.721093E+03
  11 F= -.72122452E+03 E0= -.72121618E+03  d E =-.721225E+03
  12 F= -.72123833E+03 E0= -.72122989E+03  d E =-.721238E+03
   1 F= -.72124507E+03 E0= -.72123669E+03  d E =-.167674E-01

       N       E                     dE             d eps       ncg     rms          rms(c)
DAV:   1    -0.721249221406E+03   -0.72125E+03   -0.14431E-02   416   0.152E-01    0.202E+00
DAV:   2    -0.721244722816E+03    0.44986E-02   -0.23172E-02   392   0.273E-01    0.509E-01
DAV:   3    -0.721245069150E+03   -0.34633E-03   -0.72762E-04   368   0.117E-01
   1 F= -.72124507E+03 E0= -.72123669E+03  d E =-.167674E-01

  free  energy   TOTEN  =      -721.24506915 eV
  energy  without entropy=     -721.22830177  energy(sigma->0) =     -721.23668546
```

It started from the neutral state's atoms. In 14 steps F fell by 0.02 eV, E0 ended at −721.2367 eV, and the largest force ended at 0.096 eV/Å. Its electrons are even in number, and this run had no unpaired spins. The relaxation and the second sampling of k took 276 min of wall time on 16 CPU cores.

Its atoms are Li 1 to 10, Na 11 to 36, S 37, Cl 38 to 84, Cu 85 to 92 and Ag 93 to 96. These are the relaxed atoms nearest to the defect, and any others that moved far.

| Atom | From the defect (Å) | Offset x, y, z (Å) | Moved (Å) |
|---|---|---|---|
| S37 (the defect's) | 0.00 | 0.00 0.00 0.00 | 0.03 |
| Cu86 | 2.20 | −1.67 −1.37 −0.41 | 0.20 |
| Cu85 | 2.24 | −1.08 0.79 −1.81 | 0.73 |
| Ag93 | 2.44 | 1.27 −0.85 1.90 | 0.16 |
| Na12 | 2.73 | −1.78 1.38 1.55 | 0.01 |
| Na18 | 2.73 | 1.38 −1.51 −1.82 | 0.02 |
| Na19 | 2.79 | 1.53 2.27 −0.53 | 0.09 |
| Cl58 | 3.58 | −2.93 −1.15 1.70 | 0.04 |
| Cl66 | 3.62 | −0.47 −3.42 −1.08 | 0.02 |
| Cl56 | 3.68 | −3.06 1.84 −0.88 | 0.05 |
| Cl41 | 3.79 | −0.51 −0.53 −3.72 | 0.09 |
| Cl52 | 3.81 | 3.00 0.69 −2.24 | 0.03 |
| Cl44 | 3.81 | −0.17 3.63 1.14 | 0.05 |
| Cl62 | 3.86 | −0.36 0.66 3.79 | 0.09 |

VASP's levels round the last filled one were these, in eV.

```
 k-point     1 :       0.1470    0.1870   -0.2080
  band No.  band energies     occupation
    324       1.7856      2.00000
    325       1.8050      2.00000
    326       1.8870      2.00000
    327       1.9792      2.00000
    328       2.0054      1.99731
    329       2.0367      1.56622
    330       2.0588      0.43647
    331       5.2970      0.00000
    332       5.7382      0.00000
    333       5.9674      0.00000
    334       6.1194      0.00000
    335       6.3742      0.00000
```

The mean potential at the atoms differs from the perfect cell's so that +0.051 eV is added to each, and the perfect cell's highest filled level, 2.584 eV, is taken away. The shares are from VASP's projections on the atoms.

| Band | Level (eV) | Filling | Atoms spanned | Largest shares |
|---|---|---|---|---|
| 329 | −0.50 | 0.78 | 8.5 | Cu90 21%, Cu89 19%, Cu87 13% |
| 330 | −0.47 | 0.22 | 10.4 | Cu86 20%, Cu85 15%, Cu88 8% |

The orbital that holds the hole, or part of it, spans 8.5 atoms and lies near the valence band's edge, so the hole has gone to the band. From this start the defect doesn't localise that carrier, so this isn't counted as a charge state of its own. The carrier is taken as free, which leaves out any weaker binding.

##### Charge 0

VASP printed this energy after each step of the relaxation, in eV, and then these last iterations.

```
   1 F= -.71889389E+03 E0= -.71889046E+03  d E =-.685680E-02  mag=     1.0007
   1 F= -.71904084E+03 E0= -.71903799E+03  d E =-.719041E+03  mag=     0.9938
   2 F= -.71910517E+03 E0= -.71910271E+03  d E =-.719105E+03  mag=     0.9989
   3 F= -.71912426E+03 E0= -.71912144E+03  d E =-.719124E+03  mag=     0.9988
   4 F= -.71914559E+03 E0= -.71914304E+03  d E =-.719146E+03  mag=     0.9976
   5 F= -.71915228E+03 E0= -.71915018E+03  d E =-.719152E+03  mag=     0.9990
   6 F= -.71915996E+03 E0= -.71915733E+03  d E =-.719160E+03  mag=     1.0003
   7 F= -.71916337E+03 E0= -.71916084E+03  d E =-.719163E+03  mag=     1.0003
   8 F= -.71916597E+03 E0= -.71916386E+03  d E =-.719166E+03  mag=     1.0005
   9 F= -.71916834E+03 E0= -.71916631E+03  d E =-.719168E+03  mag=     1.0001
  10 F= -.71917130E+03 E0= -.71916927E+03  d E =-.719171E+03  mag=     1.0000
  11 F= -.71917278E+03 E0= -.71917074E+03  d E =-.719173E+03  mag=     1.0001
  12 F= -.71917409E+03 E0= -.71917236E+03  d E =-.719174E+03  mag=     1.0004
  13 F= -.71917447E+03 E0= -.71917285E+03  d E =-.719174E+03  mag=     0.9999
  14 F= -.71917581E+03 E0= -.71917418E+03  d E =-.719176E+03  mag=     1.0003
   1 F= -.71917613E+03 E0= -.71917426E+03  d E =-.374362E-02  mag=     1.0000

       N       E                     dE             d eps       ncg     rms          rms(c)
...
DAV:   6    -0.719176302992E+03    0.53688E-02   -0.86876E-02  2040   0.261E+00    0.796E-01
DAV:   7    -0.719177933441E+03   -0.16304E-02   -0.38444E-02  1848   0.136E+00    0.110E+00
DAV:   8    -0.719174888597E+03    0.30448E-02   -0.10399E-02  1576   0.691E-01    0.428E-01
DAV:   9    -0.719175834908E+03   -0.94631E-03   -0.27376E-03  1200   0.407E-01    0.144E-01
DAV:  10    -0.719176318573E+03   -0.48367E-03   -0.19002E-03  1264   0.304E-01    0.297E-01
DAV:  11    -0.719176133719E+03    0.18485E-03   -0.77569E-04   928   0.182E-01
   1 F= -.71917613E+03 E0= -.71917426E+03  d E =-.374362E-02  mag=     1.0000

  free  energy   TOTEN  =      -719.17613372 eV
  energy  without entropy=     -719.17239010  energy(sigma->0) =     -719.17426191
```

It has 1 hole more than the nominal charges would give. It started from PET-MAD's structure, with the bonds round one or two ions bent to hold the extra charge, slightly shaken. In 16 steps F fell by 0.28 eV, E0 ended at −719.1743 eV, and the largest force ended at 0.018 eV/Å. The cell's moment is 1.00 μB. The relaxation and the second sampling of k took 58 min of wall time on 16 CPU cores.

Its atoms are Li 1 to 10, Na 11 to 36, S 37, Cl 38 to 84, Cu 85 to 92 and Ag 93 to 96. These are the relaxed atoms nearest to the defect, and any others that moved far or hold much spin, with the moments that VASP found in their spheres.

| Atom | From the defect (Å) | Offset x, y, z (Å) | Moved (Å) | Moment (μB) |
|---|---|---|---|---|
| S37 (the defect's) | 0.00 | 0.00 0.00 0.00 | 0.02 | 0.08 |
| Cu86 | 2.20 | −1.68 −1.35 −0.43 | 0.21 | 0.25 |
| Cu85 | 2.24 | −1.08 0.81 −1.79 | 0.75 | 0.19 |
| Ag93 | 2.44 | 1.27 −0.85 1.91 | 0.15 | 0.02 |
| Na18 | 2.72 | 1.36 −1.49 −1.83 | 0.01 | 0.00 |
| Na12 | 2.74 | −1.78 1.39 1.54 | 0.02 | 0.00 |
| Na19 | 2.78 | 1.52 2.26 −0.54 | 0.09 | 0.00 |
| Cl58 | 3.60 | −2.97 −1.11 1.72 | 0.04 | 0.02 |
| Cl66 | 3.64 | −0.47 −3.44 −1.10 | 0.05 | 0.02 |
| Cl56 | 3.69 | −3.07 1.84 −0.90 | 0.06 | 0.00 |
| Cl41 | 3.78 | −0.55 −0.50 −3.71 | 0.07 | 0.01 |
| Cl44 | 3.81 | −0.18 3.63 1.13 | 0.05 | 0.00 |
| Cl52 | 3.82 | 2.99 0.70 −2.27 | 0.03 | 0.00 |
| Cl62 | 3.86 | −0.37 0.67 3.78 | 0.10 | 0.00 |

VASP's levels round the last filled one were these, in eV.

```
 spin component 1
 k-point     1 :       0.1470    0.1870   -0.2080
  band No.  band energies     occupation
    325       2.0080      1.00000
    326       2.0498      1.00000
    327       2.0991      1.00000
    328       2.2409      1.00000
    329       2.2728      1.00000
    330       2.3824      1.00000
    331       5.2975      0.00000
    332       5.7475      0.00000
    333       5.9512      0.00000
    334       6.1234      0.00000
    335       6.3649      0.00000
    336       6.5490      0.00000
 spin component 2
 k-point     1 :       0.1470    0.1870   -0.2080
  band No.  band energies     occupation
    324       2.0955      1.00000
    325       2.1632      1.00000
    326       2.1772      1.00000
    327       2.3984      1.00000
    328       2.4214      0.99995
    329       2.4554      0.93138
    330       2.4974      0.06867
    331       5.3088      0.00000
    332       5.7630      0.00000
    333       5.9613      0.00000
    334       6.1339      0.00000
    335       6.3699      0.00000
```

The mean potential at the atoms differs from the perfect cell's so that +0.027 eV is added to each, and the perfect cell's highest filled level, 2.584 eV, is taken away. The shares are from VASP's projections on the atoms.

| Spin | Band | Level (eV) | Filling | Atoms spanned | Largest shares |
|---|---|---|---|---|---|
| up | 330 | −0.17 | 1.00 | 2.4 | Cu90 60%, Cu89 21%, Cl79 3% |
| up | 331 | 2.74 | 0.00 | 22.3 | Ag95 15%, Cu89 7%, Cu90 6% |
| down | 329 | −0.10 | 0.93 | 8.7 | Cu87 17%, Cu90 16%, Cu92 16% |
| down | 330 | −0.06 | 0.07 | 6.4 | Cu86 29%, Cu85 22%, S37 8% |

E_defect − E_perfect = −719.1743 − (−718.4919) = −0.682 eV.

With the second sampling of k the same atoms gave this.

```
   1 F= -.71913921E+03 E0= -.71913836E+03  d E =-.169589E-02  mag=     1.0000
```

There the difference is −719.1384 − (−718.4499) = −0.688 eV. The error bar is √(0.006² + 0.000²), which is rounded to 0.01 eV.

Against the pure elements, with E_F = 0, E_f = −0.682 + (−5.949) − (−7.876) = 1.24 ± 0.01 eV. It becomes 1.24 + (−1.00) − (−0.67) = 0.91 eV when fixed by the rival phases.

##### Charge −1

VASP printed this energy after each step of the relaxation, in eV, and then these last iterations.

```
   1 F= -.71566186E+03 E0= -.71566186E+03  d E =-.663283E-37
   1 F= -.71613660E+03 E0= -.71613660E+03  d E =-.716137E+03
   2 F= -.71637392E+03 E0= -.71637392E+03  d E =-.716374E+03
   3 F= -.71644174E+03 E0= -.71644174E+03  d E =-.716442E+03
   4 F= -.71649310E+03 E0= -.71649310E+03  d E =-.716493E+03
   5 F= -.71650717E+03 E0= -.71650717E+03  d E =-.716507E+03
   6 F= -.71651803E+03 E0= -.71651803E+03  d E =-.716518E+03
   7 F= -.71652736E+03 E0= -.71652736E+03  d E =-.716527E+03
   8 F= -.71653394E+03 E0= -.71653394E+03  d E =-.716534E+03
   9 F= -.71654180E+03 E0= -.71654180E+03  d E =-.716542E+03
  10 F= -.71654941E+03 E0= -.71654941E+03  d E =-.716549E+03
  11 F= -.71656364E+03 E0= -.71656364E+03  d E =-.716564E+03
  12 F= -.71657801E+03 E0= -.71657801E+03  d E =-.716578E+03
  13 F= -.71660465E+03 E0= -.71660465E+03  d E =-.716605E+03
  14 F= -.71661835E+03 E0= -.71661835E+03  d E =-.716618E+03
  15 F= -.71663978E+03 E0= -.71663978E+03  d E =-.716640E+03
  16 F= -.71665155E+03 E0= -.71665155E+03  d E =-.716652E+03
  17 F= -.71665837E+03 E0= -.71665837E+03  d E =-.716658E+03
  18 F= -.71666257E+03 E0= -.71666257E+03  d E =-.716663E+03
  19 F= -.71666472E+03 E0= -.71666472E+03  d E =-.716665E+03
  20 F= -.71666679E+03 E0= -.71666679E+03  d E =-.716667E+03
   1 F= -.71666555E+03 E0= -.71666555E+03  d E =-.162217E-21

       N       E                     dE             d eps       ncg     rms          rms(c)
...
DAV:   4    -0.716668658239E+03    0.32099E-02   -0.19786E-01   952   0.226E+00    0.716E-01
DAV:   5    -0.716669117094E+03   -0.45886E-03   -0.52733E-02   920   0.108E+00    0.598E-01
DAV:   6    -0.716667571408E+03    0.15457E-02   -0.63925E-03   928   0.400E-01    0.362E-01
DAV:   7    -0.716665874519E+03    0.16969E-02   -0.71847E-03   856   0.363E-01    0.179E-01
DAV:   8    -0.716665624814E+03    0.24971E-03   -0.16894E-03   752   0.201E-01    0.194E-01
DAV:   9    -0.716665553417E+03    0.71397E-04   -0.11438E-03   704   0.853E-02
   1 F= -.71666555E+03 E0= -.71666555E+03  d E =-.162217E-21

  free  energy   TOTEN  =      -716.66555342 eV
  energy  without entropy=     -716.66555342  energy(sigma->0) =     -716.66555342
```

At this charge every ion could keep its nominal one. It started from the perfect crystal's positions, slightly shaken. In 22 steps F fell by 1.00 eV, E0 ended at −716.6656 eV, and the largest force ended at 0.065 eV/Å. Its electrons are even in number, and this run had no unpaired spins. The relaxation and the second sampling of k took 72 min of wall time on 16 CPU cores.

Its atoms are Li 1 to 10, Na 11 to 36, S 37, Cl 38 to 84, Cu 85 to 92 and Ag 93 to 96. These are the relaxed atoms nearest to the defect, and any others that moved far.

| Atom | From the defect (Å) | Offset x, y, z (Å) | Moved (Å) |
|---|---|---|---|
| S37 (the defect's) | 0.00 | 0.00 0.00 0.00 | 0.07 |
| Cu86 | 2.14 | −1.69 −1.15 −0.63 | 0.44 |
| Cu85 | 2.30 | −1.04 0.95 −1.82 | 0.79 |
| Ag93 | 2.44 | 1.30 −0.80 1.91 | 0.17 |
| Na18 | 2.71 | 1.38 −1.44 −1.83 | 0.04 |
| Na12 | 2.72 | −1.74 1.43 1.53 | 0.04 |
| Na19 | 2.78 | 1.53 2.26 −0.52 | 0.11 |
| Cl56 | 3.73 | −3.06 1.93 −0.90 | 0.12 |
| Cl41 | 3.79 | −0.51 −0.42 −3.73 | 0.13 |
| Cl52 | 3.84 | 3.03 0.75 −2.23 | 0.04 |
| Cl44 | 3.84 | −0.14 3.66 1.14 | 0.04 |
| Cl62 | 3.89 | −0.34 0.71 3.81 | 0.11 |
| Cl70 | 3.90 | 3.12 −2.33 0.16 | 0.13 |
| Cl58 | 3.96 | −3.28 −0.73 2.10 | 0.64 |
| Cl66 | 3.98 | −0.11 −3.70 −1.47 | 0.63 |
| Li1 | 5.97 | −4.69 0.69 3.63 | 0.34 |
| Li10 | 6.03 | 1.28 −5.05 −3.03 | 0.38 |

VASP's levels round the last filled one were these, in eV.

```
 k-point     1 :       0.1470    0.1870   -0.2080
  band No.  band energies     occupation
    325       2.4007      2.00000
    326       2.4299      2.00000
    327       2.5012      2.00000
    328       2.5743      2.00000
    329       2.5922      2.00000
    330       2.6750      2.00000
    331       5.2836      0.00000
    332       5.7508      0.00000
    333       5.9238      0.00000
    334       6.1220      0.00000
    335       6.3144      0.00000
    336       6.5498      0.00000
```

The mean potential at the atoms differs from the perfect cell's so that +0.008 eV is added to each, and the perfect cell's highest filled level, 2.584 eV, is taken away. The shares are from VASP's projections on the atoms.

| Band | Level (eV) | Filling | Atoms spanned | Largest shares |
|---|---|---|---|---|
| 330 | 0.10 | 1.00 | 3 | Cu85 53%, Cu86 20%, Cu91 6% |
| 331 | 2.71 | 0.00 | 20 | Ag95 16%, Cu89 8%, Cu90 7% |

VASP's potentials at the atoms were these, in eV.

```
       1 -29.3109       2 -29.4766       3 -29.5483       4 -29.5116       5 -29.5054
       6 -29.3098       7 -29.5273       8 -29.4135       9 -29.3318      10 -29.2672
      11 -51.1522      12 -50.8558      13 -51.2366      14 -51.1863      15 -51.2327
      16 -51.2831      17 -51.1520      18 -50.8528      19 -51.1775      20 -51.2006
      21 -51.2597      22 -51.3206      23 -51.2473      24 -51.1443      25 -51.2906
      26 -51.4396      27 -51.1080      28 -51.2174      29 -51.2864      30 -51.1816
      31 -51.2822      32 -51.2948      33 -51.0495      34 -51.1984      35 -51.3769
      36 -51.2388      37 -90.7006      38 -96.5478      39 -96.2660      40 -96.3953
      41 -96.1462      42 -96.4617      43 -96.3598      44 -96.2850      45 -96.1736
      46 -96.3856      47 -96.6723      48 -96.5452      49 -96.3282      50 -96.2203
      51 -96.6469      52 -96.2080      53 -96.0099      54 -96.1427      55 -96.6678
      56 -96.0934      57 -96.7162      58 -96.1131      59 -96.4126      60 -96.3440
      61 -96.4947      62 -96.0979      63 -96.2679      64 -96.5997      65 -96.0519
      66 -95.9479      67 -96.7952      68 -96.3500      69 -95.9469      70 -96.2053
      71 -96.5875      72 -96.4975      73 -96.3876      74 -96.1623      75 -96.4882
      76 -96.2832      77 -96.0813      78 -96.1492      79 -96.4429      80 -96.6804
      81 -96.5553      82 -96.3822      83 -96.3300      84 -96.4035      85 -72.1523
      86 -72.6164      87 -72.3537      88 -72.2853      89 -72.5533      90 -72.3866
      91 -72.1976      92 -72.2038      93 -79.9679      94 -79.9290      95 -80.1441
      96 -79.9051
```

The point-charge model gives +0.165 eV for the images. Beyond 6.65 Å the 28 far atoms' potentials differ from the model's by −0.008 V, with a scatter of 0.037 V. So E_corr = 0.165 − (−1)(−0.008) = +0.157 eV.

E_defect − E_perfect = −716.6656 − (−718.4919) = 1.826 eV.

With the second sampling of k the same atoms gave this.

```
   1 F= -.71661487E+03 E0= -.71661487E+03  d E =-.873436E-37
```

There the difference is −716.6149 − (−718.4499) = 1.835 eV. The error bar is √(0.009² + 0.037² + 0.004²), which is rounded to 0.04 eV.

Against the pure elements, with E_F = 0, E_f = 1.826 + (0.157) + (−5.949) − (−7.876) + (−1)(1.532) = 2.38 ± 0.04 eV. It becomes 2.38 + (−1.00) − (−0.67) = 2.05 eV when fixed by the rival phases.

##### Its transition levels

Its lowest states cross where E_F = (2.38 − (1.24))/1 = 1.13 eV, from 0 to −1.

#### The Sr-on-Ag substitute, on site Ag2

##### Charge +1

VASP printed this energy after each step of the relaxation, in eV, and then these last iterations.

```
   1 F= -.71951722E+03 E0= -.71951722E+03  d E =-.636598E-11
   1 F= -.71982209E+03 E0= -.71982209E+03  d E =-.719822E+03
   2 F= -.71988762E+03 E0= -.71988762E+03  d E =-.719888E+03
   3 F= -.71991662E+03 E0= -.71991662E+03  d E =-.719917E+03
   4 F= -.71992885E+03 E0= -.71992885E+03  d E =-.719929E+03
   5 F= -.71994166E+03 E0= -.71994166E+03  d E =-.719942E+03
   6 F= -.71994707E+03 E0= -.71994707E+03  d E =-.719947E+03
   7 F= -.71995025E+03 E0= -.71995025E+03  d E =-.719950E+03
   8 F= -.71995319E+03 E0= -.71995319E+03  d E =-.719953E+03
   9 F= -.71995550E+03 E0= -.71995550E+03  d E =-.719955E+03
  10 F= -.71995704E+03 E0= -.71995704E+03  d E =-.719957E+03
   1 F= -.71995809E+03 E0= -.71995809E+03  d E =-.158528E-24

       N       E                     dE             d eps       ncg     rms          rms(c)
...
DAV:   3    -0.719956488779E+03    0.41280E-01   -0.14840E-01   832   0.856E-01    0.515E-01
DAV:   4    -0.719958743208E+03   -0.22544E-02   -0.69154E-02   944   0.601E-01    0.465E-01
DAV:   5    -0.719958825121E+03   -0.81913E-04   -0.69262E-03   872   0.416E-01    0.373E-01
DAV:   6    -0.719958399943E+03    0.42518E-03   -0.71717E-04   504   0.187E-01    0.183E-01
DAV:   7    -0.719958167187E+03    0.23276E-03   -0.29021E-03   824   0.156E-01    0.109E-01
DAV:   8    -0.719958090069E+03    0.77119E-04   -0.26522E-04   424   0.977E-02
   1 F= -.71995809E+03 E0= -.71995809E+03  d E =-.158528E-24

  free  energy   TOTEN  =      -719.95809007 eV
  energy  without entropy=     -719.95809007  energy(sigma->0) =     -719.95809007
```

At this charge every ion could keep its nominal one. It started from the perfect crystal's positions, slightly shaken. In 12 steps F fell by 0.44 eV, E0 ended at −719.9581 eV, and the largest force ended at 0.042 eV/Å. Its electrons are even in number, and this run had no unpaired spins. The relaxation and the second sampling of k took 18 min of wall time on 16 CPU cores.

Its atoms are Li 1 to 10, Na 11 to 36, Cl 37 to 84, Cu 85 to 92, Sr 93 and Ag 94 to 96. These are the relaxed atoms nearest to the defect, and any others that moved far.

| Atom | From the defect (Å) | Offset x, y, z (Å) | Moved (Å) |
|---|---|---|---|
| Sr93 (the defect's) | 0.00 | 0.00 0.00 0.00 | 0.05 |
| Cl46 | 2.80 | −1.61 0.71 −2.18 | 0.12 |
| Cl58 | 2.81 | 1.93 1.94 −0.64 | 0.10 |
| Cl60 | 2.82 | 1.60 −0.71 2.21 | 0.09 |
| Cl49 | 2.84 | −1.42 1.85 1.62 | 0.09 |
| Cl48 | 2.84 | −1.64 −2.27 0.48 | 0.09 |
| Cl57 | 2.89 | 1.27 −1.99 −1.67 | 0.07 |
| Cu87 | 3.74 | 0.01 −3.66 −0.76 | 0.05 |
| Na34 | 3.87 | 0.01 2.93 −2.53 | 0.15 |
| Li4 | 3.89 | 0.09 −1.02 −3.75 | 0.29 |
| Na15 | 3.90 | −3.25 −1.41 −1.63 | 0.07 |
| Ag95 | 3.90 | −3.24 2.15 −0.28 | 0.09 |
| Na35 | 3.94 | 3.19 −2.25 0.54 | 0.14 |
| Na13 | 3.96 | −0.01 0.80 3.88 | 0.13 |

VASP's levels round the last filled one were these, in eV.

```
 k-point     1 :       0.1470    0.1870   -0.2080
  band No.  band energies     occupation
    324       2.2620      2.00000
    325       2.3552      2.00000
    326       2.4345      2.00000
    327       2.5046      2.00000
    328       2.5125      2.00000
    329       2.6386      2.00000
    330       5.2911      0.00000
    331       5.6908      0.00000
    332       6.0032      0.00000
    333       6.1641      0.00000
    334       6.4008      0.00000
    335       6.5319      0.00000
```

The mean potential at the atoms differs from the perfect cell's so that −0.024 eV is added to each, and the perfect cell's highest filled level, 2.584 eV, is taken away. The shares are from VASP's projections on the atoms.

| Band | Level (eV) | Filling | Atoms spanned | Largest shares |
|---|---|---|---|---|
| 329 | 0.03 | 1.00 | 3.1 | Cu88 43%, Cu91 36%, Cl72 5% |
| 330 | 2.68 | 0.00 | 20.1 | Ag95 16%, Ag94 8%, Cu89 6% |

VASP's potentials at the atoms were these, in eV.

```
       1 -29.2932       2 -29.4456       3 -29.3576       4 -29.4959       5 -29.2742
       6 -29.2556       7 -29.5378       8 -29.3912       9 -29.2608      10 -29.2549
      11 -50.9885      12 -51.1278      13 -51.2764      14 -51.0632      15 -51.2174
      16 -51.1420      17 -51.0927      18 -51.0842      19 -51.1463      20 -51.1022
      21 -51.0689      22 -51.2066      23 -51.1199      24 -51.0572      25 -51.1051
      26 -51.1257      27 -51.0517      28 -51.0410      29 -51.1744      30 -51.0790
      31 -51.1237      32 -51.1598      33 -51.0582      34 -51.2359      35 -51.3633
      36 -51.2363      37 -96.5551      38 -96.1863      39 -96.2437      40 -96.5379
      41 -96.0293      42 -96.2324      43 -96.6843      44 -96.2526      45 -96.0356
      46 -96.5779      47 -96.5079      48 -96.7740      49 -96.5941      50 -96.2463
      51 -96.4809      52 -96.1496      53 -95.9709      54 -96.0336      55 -96.4494
      56 -96.5816      57 -96.8487      58 -96.5029      59 -96.3605      60 -96.6449
      61 -96.4835      62 -96.2146      63 -96.2886      64 -96.6146      65 -95.9869
      66 -96.1558      67 -96.6663      68 -96.2237      69 -95.9467      70 -96.2180
      71 -96.5879      72 -96.4085      73 -96.2479      74 -96.2480      75 -96.5233
      76 -96.1827      77 -96.0326      78 -96.1727      79 -96.3506      80 -96.5421
      81 -96.4818      82 -96.3017      83 -96.3017      84 -96.2382      85 -72.5024
      86 -72.3772      87 -72.3283      88 -72.1405      89 -72.4744      90 -72.2481
      91 -72.1867      92 -72.3107      93 -42.9046      94 -79.9555      95 -80.1336
      96 -79.7555
```

The point-charge model gives +0.165 eV for the images. Beyond 6.65 Å the 27 far atoms' potentials differ from the model's by −0.022 V, with a scatter of 0.026 V. So E_corr = 0.165 − (+1)(−0.022) = +0.187 eV.

E_defect − E_perfect = −719.9581 − (−718.4919) = −1.466 eV.

With the second sampling of k the same atoms gave this.

```
   1 F= -.71991887E+03 E0= -.71991887E+03  d E =-.590859E-42
```

There the difference is −719.9189 − (−718.4499) = −1.469 eV. The error bar is √(0.003² + 0.026² + 0.002²), which is rounded to 0.03 eV.

Against the pure elements, with E_F = 0, E_f = −1.466 + (0.187) + (−21.045) − (−14.832) + (+1)(1.532) = −5.96 ± 0.03 eV. It becomes −5.96 + (−0.03) − (−6.32) = 0.33 eV when fixed by the rival phases.

##### Charge 0

VASP printed this energy after each step of the relaxation, in eV, and then these last iterations.

```
   1 F= -.71441529E+03 E0= -.71441528E+03  d E =-.312765E-04  mag=     1.0035
   1 F= -.71468876E+03 E0= -.71468876E+03  d E =-.714689E+03  mag=     1.0000
   2 F= -.71475086E+03 E0= -.71475086E+03  d E =-.714751E+03  mag=     1.0000
   3 F= -.71479107E+03 E0= -.71479107E+03  d E =-.714791E+03  mag=     1.0000
   4 F= -.71485192E+03 E0= -.71485192E+03  d E =-.714852E+03  mag=     1.0000
   5 F= -.71477787E+03 E0= -.71477787E+03  d E =-.714778E+03  mag=     1.0000
   6 F= -.71492254E+03 E0= -.71492254E+03  d E =-.714923E+03  mag=     1.0000
   7 F= -.71491843E+03 E0= -.71491843E+03  d E =-.714918E+03  mag=     1.0000
   8 F= -.71499476E+03 E0= -.71499476E+03  d E =-.714995E+03  mag=     1.0000
   9 F= -.71501877E+03 E0= -.71501877E+03  d E =-.715019E+03  mag=     1.0000
  10 F= -.71503047E+03 E0= -.71503047E+03  d E =-.715030E+03  mag=     1.0000
  11 F= -.71505169E+03 E0= -.71505169E+03  d E =-.715052E+03  mag=     1.0000
  12 F= -.71505647E+03 E0= -.71505647E+03  d E =-.715056E+03  mag=     1.0000
  13 F= -.71506010E+03 E0= -.71506010E+03  d E =-.715060E+03  mag=     1.0000
  14 F= -.71506257E+03 E0= -.71506257E+03  d E =-.715063E+03  mag=     1.0000
  15 F= -.71506595E+03 E0= -.71506595E+03  d E =-.715066E+03  mag=     1.0000
  16 F= -.71506708E+03 E0= -.71506708E+03  d E =-.715067E+03  mag=     1.0000
   1 F= -.71506767E+03 E0= -.71506767E+03  d E =-.725930E-30  mag=     1.0000

       N       E                     dE             d eps       ncg     rms          rms(c)
...
DAV:   3    -0.715067630984E+03    0.32206E-01   -0.14175E-01  1944   0.142E+00    0.554E-01
DAV:   4    -0.715068306273E+03   -0.67529E-03   -0.57629E-02  1832   0.110E+00    0.459E-01
DAV:   5    -0.715068453019E+03   -0.14675E-03   -0.97743E-03  1784   0.603E-01    0.360E-01
DAV:   6    -0.715068082271E+03    0.37075E-03   -0.12224E-03  1056   0.151E-01    0.187E-01
DAV:   7    -0.715067685742E+03    0.39653E-03   -0.25134E-03  1400   0.182E-01    0.117E-01
DAV:   8    -0.715067671082E+03    0.14660E-04   -0.70938E-04  1024   0.807E-02
   1 F= -.71506767E+03 E0= -.71506767E+03  d E =-.725930E-30  mag=     1.0000

  free  energy   TOTEN  =      -715.06767108 eV
  energy  without entropy=     -715.06767108  energy(sigma->0) =     -715.06767108
```

It has 1 electron more than the nominal charges would give. It started from PET-MAD's structure, with the bonds round one or two ions bent to hold the extra charge, slightly shaken. In 18 steps F fell by 0.65 eV, E0 ended at −715.0677 eV, and the largest force ended at 0.027 eV/Å. The cell's moment is 1.00 μB. The relaxation and the second sampling of k took 49 min of wall time on 16 CPU cores.

Its atoms are Li 1 to 10, Na 11 to 36, Cl 37 to 84, Cu 85 to 92, Sr 93 and Ag 94 to 96. These are the relaxed atoms nearest to the defect, and any others that moved far or hold much spin, with the moments that VASP found in their spheres.

| Atom | From the defect (Å) | Offset x, y, z (Å) | Moved (Å) | Moment (μB) |
|---|---|---|---|---|
| Sr93 (the defect's) | 0.00 | 0.00 0.00 0.00 | 0.31 | 0.03 |
| Cl49 | 2.81 | −1.06 1.65 2.01 | 0.45 | 0.04 |
| Cl46 | 2.84 | −1.16 0.23 −2.58 | 0.58 | 0.04 |
| Cl58 | 2.84 | 2.13 1.77 −0.61 | 0.11 | 0.00 |
| Cl48 | 2.86 | −1.42 −2.43 0.48 | 0.12 | 0.00 |
| Cl60 | 2.93 | 1.79 −0.83 2.16 | 0.07 | 0.00 |
| Cl57 | 3.01 | 1.50 −2.08 −1.59 | 0.03 | 0.00 |
| Ag95 | 3.35 | −2.64 2.02 −0.42 | 0.34 | 0.27 |
| Na34 | 3.69 | 0.19 2.70 −2.51 | 0.15 | 0.00 |
| Na15 | 3.76 | −3.02 −1.53 −1.64 | 0.10 | 0.00 |
| Cu87 | 3.89 | 0.26 −3.80 −0.77 | 0.04 | 0.00 |
| Li4 | 3.91 | 0.35 −1.25 −3.69 | 0.29 | 0.00 |
| Cu92 | 3.96 | −3.04 −1.23 2.22 | 0.13 | 0.00 |
| Na13 | 4.06 | 0.36 0.66 3.99 | 0.26 | 0.00 |

VASP's levels round the last filled one were these, in eV.

```
 spin component 1
 k-point     1 :       0.1470    0.1870   -0.2080
  band No.  band energies     occupation
    325       2.3213      1.00000
    326       2.4326      1.00000
    327       2.4988      1.00000
    328       2.5209      1.00000
    329       2.6170      1.00000
    330       4.1825      1.00000
    331       5.4643      0.00000
    332       5.9486      0.00000
    333       6.0860      0.00000
    334       6.3338      0.00000
    335       6.4349      0.00000
    336       6.6032      0.00000
 spin component 2
 k-point     1 :       0.1470    0.1870   -0.2080
  band No.  band energies     occupation
    324       2.3002      1.00000
    325       2.3337      1.00000
    326       2.4353      1.00000
    327       2.5032      1.00000
    328       2.5305      1.00000
    329       2.6236      1.00000
    330       4.9316      0.00000
    331       5.5141      0.00000
    332       5.9834      0.00000
    333       6.1223      0.00000
    334       6.3829      0.00000
    335       6.4953      0.00000
```

The mean potential at the atoms differs from the perfect cell's so that −0.020 eV is added to each, and the perfect cell's highest filled level, 2.584 eV, is taken away. The shares are from VASP's projections on the atoms.

| Spin | Band | Level (eV) | Filling | Atoms spanned | Largest shares |
|---|---|---|---|---|---|
| up | 330 | 1.58 | 1.00 | 3.5 | Ag95 52%, Cl49 8%, Cl46 7% |
| up | 331 | 2.86 | 0.00 | 14.3 | Ag94 22%, Cu86 7%, Cu85 7% |
| down | 329 | 0.02 | 1.00 | 3.3 | Cu88 47%, Cu91 27%, Cl72 5% |
| down | 330 | 2.33 | 0.00 | 4.2 | Ag95 47%, Cl49 6%, Cl46 5% |

E_defect − E_perfect = −715.0677 − (−718.4919) = 3.424 eV.

With the second sampling of k the same atoms gave this.

```
   1 F= -.71503482E+03 E0= -.71503482E+03  d E =-.810748E-44  mag=     0.9999
```

There the difference is −715.0348 − (−718.4499) = 3.415 eV. The error bar is √(0.009² + 0.001²), which is rounded to 0.01 eV.

Against the pure elements, with E_F = 0, E_f = 3.424 + (−21.045) − (−14.832) = −2.79 ± 0.01 eV. It becomes −2.79 + (−0.03) − (−6.32) = 3.50 eV when fixed by the rival phases.

##### Charge −1

VASP printed this energy after each step of the relaxation, in eV, and then these last iterations.

```
   1 F= -.71004492E+03 E0= -.71004492E+03  d E =-.378374E-14
   1 F= -.71028059E+03 E0= -.71028059E+03  d E =-.710281E+03
   2 F= -.71036342E+03 E0= -.71036342E+03  d E =-.710363E+03
   3 F= -.71050019E+03 E0= -.71050019E+03  d E =-.710500E+03
   4 F= -.71053877E+03 E0= -.71053877E+03  d E =-.710539E+03
   5 F= -.71056141E+03 E0= -.71056141E+03  d E =-.710561E+03
   6 F= -.71058481E+03 E0= -.71058481E+03  d E =-.710585E+03
   7 F= -.71061610E+03 E0= -.71061610E+03  d E =-.710616E+03
   8 F= -.71065092E+03 E0= -.71065092E+03  d E =-.710651E+03
   9 F= -.71068215E+03 E0= -.71068215E+03  d E =-.710682E+03
  10 F= -.71071266E+03 E0= -.71071266E+03  d E =-.710713E+03
  11 F= -.71072771E+03 E0= -.71072771E+03  d E =-.710728E+03
  12 F= -.71075203E+03 E0= -.71075203E+03  d E =-.710752E+03
  13 F= -.71076734E+03 E0= -.71076734E+03  d E =-.710767E+03
  14 F= -.71077655E+03 E0= -.71077655E+03  d E =-.710777E+03
  15 F= -.71079122E+03 E0= -.71079122E+03  d E =-.710791E+03
  16 F= -.71080320E+03 E0= -.71080320E+03  d E =-.710803E+03
  17 F= -.71081140E+03 E0= -.71081140E+03  d E =-.710811E+03
  18 F= -.71081358E+03 E0= -.71081358E+03  d E =-.710814E+03
  19 F= -.71082074E+03 E0= -.71082074E+03  d E =-.710821E+03
  20 F= -.71082456E+03 E0= -.71082456E+03  d E =-.710825E+03
  21 F= -.71082770E+03 E0= -.71082770E+03  d E =-.710828E+03
  22 F= -.71083217E+03 E0= -.71083217E+03  d E =-.710832E+03
  23 F= -.71083741E+03 E0= -.71083741E+03  d E =-.710837E+03
  24 F= -.71084232E+03 E0= -.71084232E+03  d E =-.710842E+03
  25 F= -.71084905E+03 E0= -.71084905E+03  d E =-.710849E+03
  26 F= -.71085474E+03 E0= -.71085474E+03  d E =-.710855E+03
  27 F= -.71085979E+03 E0= -.71085979E+03  d E =-.710860E+03
  28 F= -.71086473E+03 E0= -.71086473E+03  d E =-.710865E+03
  29 F= -.71086818E+03 E0= -.71086818E+03  d E =-.710868E+03
  30 F= -.71087058E+03 E0= -.71087058E+03  d E =-.710871E+03
  31 F= -.71087171E+03 E0= -.71087171E+03  d E =-.710872E+03
  32 F= -.71087326E+03 E0= -.71087326E+03  d E =-.710873E+03
   1 F= -.71087524E+03 E0= -.71087524E+03  d E =-.231435E-32

       N       E                     dE             d eps       ncg     rms          rms(c)
DAV:   1    -0.710933018114E+03   -0.71093E+03   -0.38037E+00   704   0.345E+00    0.368E+00
DAV:   2    -0.710893940932E+03    0.39077E-01   -0.23538E-01   896   0.144E+00    0.116E+00
DAV:   3    -0.710874348317E+03    0.19593E-01   -0.77951E-02   968   0.882E-01    0.367E-01
DAV:   4    -0.710875235987E+03   -0.88767E-03   -0.27765E-02   936   0.679E-01    0.382E-01
DAV:   5    -0.710875381086E+03   -0.14510E-03   -0.36042E-03   848   0.398E-01    0.264E-01
DAV:   6    -0.710875241575E+03    0.13951E-03   -0.52759E-04   472   0.104E-01
   1 F= -.71087524E+03 E0= -.71087524E+03  d E =-.231435E-32

  free  energy   TOTEN  =      -710.87524157 eV
  energy  without entropy=     -710.87524157  energy(sigma->0) =     -710.87524157
```

It has 2 electrons more than the nominal charges would give. It started from the neutral state's atoms. In 34 steps F fell by 0.83 eV, E0 ended at −710.8752 eV, and the largest force ended at 0.030 eV/Å. Its electrons are even in number, and this run had no unpaired spins. The relaxation and the second sampling of k took 42 min of wall time on 16 CPU cores.

Its atoms are Li 1 to 10, Na 11 to 36, Cl 37 to 84, Cu 85 to 92, Sr 93 and Ag 94 to 96. These are the relaxed atoms nearest to the defect, and any others that moved far.

| Atom | From the defect (Å) | Offset x, y, z (Å) | Moved (Å) |
|---|---|---|---|
| Sr93 (the defect's) | 0.00 | 0.00 0.00 0.00 | 0.38 |
| Cl49 | 2.82 | −1.34 0.84 2.34 | 1.14 |
| Cl46 | 2.85 | −1.19 0.10 −2.59 | 0.52 |
| Cl58 | 2.86 | 2.31 1.53 −0.71 | 0.11 |
| Cl48 | 2.90 | −1.40 −2.51 0.40 | 0.11 |
| Cl60 | 2.95 | 1.82 −0.99 2.10 | 0.11 |
| Ag95 | 3.10 | −1.90 2.43 −0.29 | 1.17 |
| Cl57 | 3.11 | 1.49 −2.18 −1.65 | 0.05 |
| Na34 | 3.64 | 0.15 2.64 −2.50 | 0.18 |
| Cu92 | 3.66 | −2.83 −0.99 2.10 | 0.41 |
| Na15 | 3.84 | −3.03 −1.64 −1.69 | 0.11 |
| Li1 | 3.84 | 0.11 3.65 1.20 | 0.28 |
| Li4 | 3.98 | 0.29 −1.36 −3.73 | 0.25 |
| Cu87 | 4.00 | 0.25 −3.91 −0.81 | 0.05 |
| Na13 | 4.09 | 0.58 0.58 4.01 | 0.48 |
| Cl75 | 4.80 | −1.88 −1.94 3.96 | 0.41 |
| Cl71 | 5.27 | −0.75 5.03 −1.36 | 0.82 |
| Cu91 | 6.92 | 0.46 6.80 −1.18 | 0.65 |
| Cu89 | 7.13 | 3.72 1.84 5.80 | 0.35 |
| Cl81 | 8.00 | −7.60 −1.80 −1.74 | 0.52 |

These pairs are much closer than any of their kind in the perfect crystal: Li–Ag at 2.78 Å and Na–Ag at 3.02 Å.

VASP's levels round the last filled one were these, in eV.

```
 k-point     1 :       0.1470    0.1870   -0.2080
  band No.  band energies     occupation
    325       2.3867      2.00000
    326       2.4441      2.00000
    327       2.4799      2.00000
    328       2.5459      2.00000
    329       2.7473      2.00000
    330       3.7041      2.00000
    331       5.4544      0.00000
    332       5.8643      0.00000
    333       6.0175      0.00000
    334       6.3572      0.00000
    335       6.4924      0.00000
    336       6.5653      0.00000
```

The mean potential at the atoms differs from the perfect cell's so that −0.014 eV is added to each, and the perfect cell's highest filled level, 2.584 eV, is taken away. The shares are from VASP's projections on the atoms.

| Band | Level (eV) | Filling | Atoms spanned | Largest shares |
|---|---|---|---|---|
| 329 | 0.15 | 1.00 | 1.5 | Cu92 80%, Cl49 4%, Cu87 4% |
| 330 | 1.11 | 1.00 | 3.2 | Ag95 54%, Cl49 7%, Cl71 7% |
| 331 | 2.86 | 0.00 | 14.9 | Ag94 22%, Ag96 6%, Cu85 5% |

VASP's potentials at the atoms were these, in eV.

```
       1 -29.1049       2 -29.4145       3 -29.3320       4 -29.2141       5 -29.3617
       6 -29.3945       7 -29.5910       8 -29.3464       9 -29.5001      10 -29.0675
      11 -51.1635      12 -51.2795      13 -51.1857      14 -51.2704      15 -51.2282
      16 -51.2646      17 -50.9924      18 -51.2050      19 -51.1606      20 -51.1914
      21 -51.2182      22 -51.1244      23 -51.2323      24 -51.2608      25 -51.2048
      26 -51.2700      27 -51.1767      28 -51.2478      29 -51.2956      30 -51.2654
      31 -51.1536      32 -51.2147      33 -51.2484      34 -51.1205      35 -51.4405
      36 -51.3583      37 -96.0944      38 -95.8612      39 -96.3129      40 -96.5530
      41 -95.9973      42 -96.2149      43 -96.7048      44 -96.3402      45 -95.9334
      46 -96.0849      47 -96.5845      48 -96.6756      49 -95.9755      50 -96.3330
      51 -96.5241      52 -96.0877      53 -96.0398      54 -96.1796      55 -96.4496
      56 -96.5851      57 -96.7169      58 -96.5140      59 -96.4447      60 -96.5680
      61 -96.5828      62 -96.3294      63 -96.0107      64 -96.5808      65 -96.1932
      66 -96.3279      67 -96.6518      68 -96.3928      69 -95.9610      70 -96.3774
      71 -96.1307      72 -96.4261      73 -96.4452      74 -96.3276      75 -96.2303
      76 -96.2901      77 -96.1210      78 -96.2617      79 -96.5407      80 -96.5425
      81 -96.8478      82 -96.3343      83 -96.1545      84 -96.2799      85 -72.4824
      86 -72.3999      87 -72.3174      88 -72.2066      89 -72.4497      90 -72.3789
      91 -72.5116      92 -72.0482      93 -42.5504      94 -80.1286      95 -79.1964
      96 -79.9417
```

The point-charge model gives +0.165 eV for the images. Beyond 6.65 Å the 31 far atoms' potentials differ from the model's by −0.020 V, with a scatter of 0.089 V. So E_corr = 0.165 − (−1)(−0.020) = +0.145 eV.

E_defect − E_perfect = −710.8752 − (−718.4919) = 7.617 eV.

With the second sampling of k the same atoms gave this.

```
   1 F= -.71085365E+03 E0= -.71085365E+03  d E =-.156354E-43
```

There the difference is −710.8537 − (−718.4499) = 7.596 eV. The error bar is √(0.020² + 0.089² + 0.002²), which is rounded to 0.09 eV.

Against the pure elements, with E_F = 0, E_f = 7.617 + (0.145) + (−21.045) − (−14.832) + (−1)(1.532) = 0.02 ± 0.09 eV. It becomes 0.02 + (−0.03) − (−6.32) = 6.31 eV when fixed by the rival phases.

##### Charge −1, another start, with two parallel spins

VASP printed this energy after each step of the relaxation, in eV, and then these last iterations.

```
   1 F= -.70957025E+03 E0= -.70957025E+03  d E =-.828986E-14  mag=     2.0000
   1 F= -.70967154E+03 E0= -.70967154E+03  d E =-.709672E+03  mag=     2.0000
   2 F= -.70977971E+03 E0= -.70977971E+03  d E =-.709780E+03  mag=     2.0000
   3 F= -.70983609E+03 E0= -.70983609E+03  d E =-.709836E+03  mag=     2.0000
   4 F= -.70988698E+03 E0= -.70988698E+03  d E =-.709887E+03  mag=     2.0000
   5 F= -.70993257E+03 E0= -.70993257E+03  d E =-.709933E+03  mag=     2.0000
   6 F= -.70996295E+03 E0= -.70996295E+03  d E =-.709963E+03  mag=     2.0000
   7 F= -.70999876E+03 E0= -.70999876E+03  d E =-.709999E+03  mag=     2.0000
   8 F= -.71001810E+03 E0= -.71001810E+03  d E =-.710018E+03  mag=     2.0000
   9 F= -.71004291E+03 E0= -.71004291E+03  d E =-.710043E+03  mag=     2.0000
  10 F= -.71006554E+03 E0= -.71006554E+03  d E =-.710066E+03  mag=     2.0000
  11 F= -.71008023E+03 E0= -.71008023E+03  d E =-.710080E+03  mag=     2.0000
  12 F= -.71009138E+03 E0= -.71009138E+03  d E =-.710091E+03  mag=     2.0000
  13 F= -.71009866E+03 E0= -.71009866E+03  d E =-.710099E+03  mag=     2.0000
  14 F= -.71010375E+03 E0= -.71010375E+03  d E =-.710104E+03  mag=     2.0000
  15 F= -.71011063E+03 E0= -.71011063E+03  d E =-.710111E+03  mag=     2.0000
  16 F= -.71011265E+03 E0= -.71011265E+03  d E =-.710113E+03  mag=     2.0000
  17 F= -.71011909E+03 E0= -.71011909E+03  d E =-.710119E+03  mag=     2.0000
  18 F= -.71011142E+03 E0= -.71011142E+03  d E =-.710111E+03  mag=     2.0000
  19 F= -.71013215E+03 E0= -.71013215E+03  d E =-.710132E+03  mag=     2.0000
  20 F= -.71013267E+03 E0= -.71013267E+03  d E =-.710133E+03  mag=     2.0000
  21 F= -.71014141E+03 E0= -.71014141E+03  d E =-.710141E+03  mag=     2.0000
  22 F= -.71013291E+03 E0= -.71013291E+03  d E =-.710133E+03  mag=     2.0000
  23 F= -.71014979E+03 E0= -.71014979E+03  d E =-.710150E+03  mag=     2.0000
  24 F= -.71014309E+03 E0= -.71014309E+03  d E =-.710143E+03  mag=     2.0000
  25 F= -.71016046E+03 E0= -.71016046E+03  d E =-.710160E+03  mag=     2.0000
  26 F= -.71015444E+03 E0= -.71015444E+03  d E =-.710154E+03  mag=     2.0000
  27 F= -.71017281E+03 E0= -.71017281E+03  d E =-.710173E+03  mag=     2.0000
  28 F= -.71017896E+03 E0= -.71017896E+03  d E =-.710179E+03  mag=     2.0000
  29 F= -.71018519E+03 E0= -.71018519E+03  d E =-.710185E+03  mag=     2.0000
  30 F= -.71021036E+03 E0= -.71021036E+03  d E =-.710210E+03  mag=     2.0000
  31 F= -.71024151E+03 E0= -.71024151E+03  d E =-.710242E+03  mag=     2.0000
  32 F= -.71028647E+03 E0= -.71028647E+03  d E =-.710286E+03  mag=     2.0000
  33 F= -.71032678E+03 E0= -.71032678E+03  d E =-.710327E+03  mag=     2.0000
  34 F= -.71034925E+03 E0= -.71034925E+03  d E =-.710349E+03  mag=     2.0000
  35 F= -.71036103E+03 E0= -.71036103E+03  d E =-.710361E+03  mag=     2.0000
  36 F= -.71036498E+03 E0= -.71036498E+03  d E =-.710365E+03  mag=     2.0000
  37 F= -.71037935E+03 E0= -.71037935E+03  d E =-.710379E+03  mag=     2.0000
  38 F= -.71038686E+03 E0= -.71038686E+03  d E =-.710387E+03  mag=     2.0000
  39 F= -.71037830E+03 E0= -.71037830E+03  d E =-.710378E+03  mag=     2.0000
  40 F= -.71040100E+03 E0= -.71040100E+03  d E =-.710401E+03  mag=     2.0000
  41 F= -.71040297E+03 E0= -.71040297E+03  d E =-.710403E+03  mag=     2.0000
  42 F= -.71040835E+03 E0= -.71040835E+03  d E =-.710408E+03  mag=     2.0000
  43 F= -.71040904E+03 E0= -.71040904E+03  d E =-.710409E+03  mag=     2.0000
  44 F= -.71041740E+03 E0= -.71041740E+03  d E =-.710417E+03  mag=     2.0000
  45 F= -.71042138E+03 E0= -.71042138E+03  d E =-.710421E+03  mag=     2.0000
  46 F= -.71041270E+03 E0= -.71041270E+03  d E =-.710413E+03  mag=     2.0000
  47 F= -.71043042E+03 E0= -.71043042E+03  d E =-.710430E+03  mag=     2.0000
  48 F= -.71043436E+03 E0= -.71043436E+03  d E =-.710434E+03  mag=     2.0000
  49 F= -.71043938E+03 E0= -.71043938E+03  d E =-.710439E+03  mag=     2.0000
  50 F= -.71044437E+03 E0= -.71044437E+03  d E =-.710444E+03  mag=     2.0000
  51 F= -.71045067E+03 E0= -.71045067E+03  d E =-.710451E+03  mag=     2.0000
  52 F= -.71045928E+03 E0= -.71045928E+03  d E =-.710459E+03  mag=     2.0000
  53 F= -.71046726E+03 E0= -.71046726E+03  d E =-.710467E+03  mag=     2.0000
  54 F= -.71047666E+03 E0= -.71047666E+03  d E =-.710477E+03  mag=     2.0000
  55 F= -.71048818E+03 E0= -.71048818E+03  d E =-.710488E+03  mag=     2.0000
  56 F= -.71050354E+03 E0= -.71050354E+03  d E =-.710504E+03  mag=     2.0000
  57 F= -.71050429E+03 E0= -.71050429E+03  d E =-.710504E+03  mag=     2.0000
  58 F= -.71052380E+03 E0= -.71052380E+03  d E =-.710524E+03  mag=     2.0000
  59 F= -.71054175E+03 E0= -.71054175E+03  d E =-.710542E+03  mag=     2.0000
   1 F= -.71054178E+03 E0= -.71054178E+03  d E =-.142447E-12  mag=     2.0000

       N       E                     dE             d eps       ncg     rms          rms(c)
DAV:   1    -0.710541762188E+03   -0.71054E+03   -0.41461E-04   944   0.270E-01    0.359E-02
DAV:   2    -0.710541760286E+03    0.19015E-05   -0.48829E-04   880   0.198E-01    0.187E-02
DAV:   3    -0.710541768098E+03   -0.78118E-05   -0.20957E-04   736   0.718E-02    0.134E-02
DAV:   4    -0.710541777396E+03   -0.92982E-05   -0.11651E-04   736   0.342E-02
   1 F= -.71054178E+03 E0= -.71054178E+03  d E =-.142447E-12  mag=     2.0000

  free  energy   TOTEN  =      -710.54177740 eV
  energy  without entropy=     -710.54177740  energy(sigma->0) =     -710.54177740
```

It has 2 electrons more than the nominal charges would give. It started from the neutral state's atoms. In 61 steps F fell by 0.97 eV, E0 ended at −710.5418 eV, and the largest force ended at 0.103 eV/Å. The relaxation hadn't ended, with about 0.08 eV still to gain, so the energy is an upper bound. The cell's moment was held at 2.00 μB. The relaxation and the second sampling of k took 138 min of wall time on 16 CPU cores.

Its atoms are Li 1 to 10, Na 11 to 36, Cl 37 to 84, Cu 85 to 92, Sr 93 and Ag 94 to 96. These are the relaxed atoms nearest to the defect, and any others that moved far or hold much spin, with the moments that VASP found in their spheres.

| Atom | From the defect (Å) | Offset x, y, z (Å) | Moved (Å) | Moment (μB) |
|---|---|---|---|---|
| Sr93 (the defect's) | 0.00 | 0.00 0.00 0.00 | 0.29 | 0.02 |
| Cl49 | 2.81 | −1.12 1.62 2.00 | 0.54 | 0.04 |
| Cl46 | 2.81 | −1.22 0.28 −2.52 | 0.50 | 0.04 |
| Cl58 | 2.82 | 1.83 2.13 −0.28 | 0.63 | 0.00 |
| Cl48 | 2.86 | −1.43 −2.44 0.40 | 0.24 | 0.00 |
| Cl60 | 2.90 | 1.77 −0.85 2.14 | 0.20 | 0.00 |
| Cl57 | 2.99 | 1.45 −2.03 −1.64 | 0.08 | 0.00 |
| Ag95 | 3.42 | −2.60 2.19 −0.43 | 0.36 | 0.28 |
| Na34 | 3.66 | 0.11 2.77 −2.39 | 0.21 | 0.01 |
| Na15 | 3.79 | −3.04 −1.52 −1.68 | 0.15 | 0.00 |
| Cu87 | 3.88 | 0.28 −3.79 −0.79 | 0.15 | 0.01 |
| Cu92 | 3.91 | −3.08 −1.21 2.08 | 0.15 | 0.00 |
| Li1 | 3.93 | 0.34 3.64 1.43 | 0.20 | 0.00 |
| Na13 | 4.03 | 0.34 0.67 3.96 | 0.31 | 0.00 |
| Li4 | 4.06 | 0.11 −1.20 −3.87 | 0.44 | 0.00 |
| Cl45 | 4.94 | −1.56 −2.95 −3.65 | 0.32 | 0.00 |
| Cu86 | 5.08 | 3.43 2.01 −3.17 | 0.75 | 0.00 |
| Cl51 | 6.08 | −1.40 −0.17 −5.91 | 0.48 | 0.00 |
| Cl66 | 6.28 | 4.91 −0.85 −3.82 | 0.59 | 0.00 |
| Na26 | 6.40 | 0.32 2.00 −6.07 | 0.41 | 0.00 |
| Li10 | 6.72 | −3.09 −3.67 4.70 | 0.45 | 0.00 |
| Cu85 | 7.10 | 3.35 3.88 −4.90 | 0.58 | 0.00 |
| Cu88 | 7.25 | 7.17 −0.12 1.08 | 1.58 | 0.11 |
| Ag94 | 7.41 | 7.15 1.85 −0.59 | 0.72 | 0.16 |
| Ag96 | 9.39 | −9.39 0.37 −0.12 | 0.45 | 0.12 |

These pairs are much closer than any of their kind in the perfect crystal: Cu–Ag at 2.58 Å.

VASP's levels round the last filled one were these, in eV.

```
 spin component 1
 k-point     1 :       0.1470    0.1870   -0.2080
  band No.  band energies     occupation
    326       2.2778      1.00000
    327       2.3593      1.00000
    328       2.4186      1.00000
    329       2.5414      1.00000
    330       3.7032      1.00000
    331       4.1655      1.00000
    332       5.3894      0.00000
    333       5.8859      0.00000
    334       6.0751      0.00000
    335       6.3207      0.00000
    336       6.4974      0.00000
    337       6.6150      0.00000
 spin component 2
 k-point     1 :       0.1470    0.1870   -0.2080
  band No.  band energies     occupation
    324       2.1625      1.00000
    325       2.2410      1.00000
    326       2.3039      1.00000
    327       2.3751      1.00000
    328       2.4260      1.00000
    329       2.5634      1.00000
    330       4.1888      0.00000
    331       4.9293      0.00000
    332       5.4951      0.00000
    333       5.9787      0.00000
    334       6.1782      0.00000
    335       6.4338      0.00000
```

The mean potential at the atoms differs from the perfect cell's so that −0.001 eV is added to each, and the perfect cell's highest filled level, 2.584 eV, is taken away. The shares are from VASP's projections on the atoms.

| Spin | Band | Level (eV) | Filling | Atoms spanned | Largest shares |
|---|---|---|---|---|---|
| up | 330 | 1.12 | 1.00 | 7 | Ag94 24%, Ag96 19%, Cu88 17% |
| up | 331 | 1.58 | 1.00 | 3.5 | Ag95 51%, Cl49 8%, Cl46 6% |
| up | 332 | 2.80 | 0.00 | 11.9 | Cu86 15%, Ag94 14%, Ag96 13% |
| down | 329 | −0.02 | 1.00 | 2.7 | Cu89 54%, Cu90 28%, Cu87 4% |
| down | 330 | 1.60 | 0.00 | 6.9 | Ag94 25%, Ag96 19%, Cu88 16% |
| down | 331 | 2.34 | 0.00 | 3.9 | Ag95 49%, Cl49 6%, Cl46 4% |

VASP's potentials at the atoms were these, in eV.

```
       1 -29.3840       2 -29.5341       3 -29.4070       4 -29.2023       5 -29.2807
       6 -29.7929       7 -29.4212       8 -29.2801       9 -29.0999      10 -29.3057
      11 -51.2707      12 -51.2429      13 -51.1706      14 -51.1548      15 -51.2923
      16 -51.1471      17 -51.1229      18 -51.0751      19 -51.2976      20 -51.0892
      21 -51.2626      22 -51.2689      23 -51.0254      24 -51.1002      25 -51.2430
      26 -51.1794      27 -51.1640      28 -51.1587      29 -51.2808      30 -50.9457
      31 -51.1467      32 -51.1883      33 -51.1666      34 -51.2931      35 -51.3382
      36 -51.3248      37 -96.4749      38 -96.1181      39 -95.9756      40 -96.6445
      41 -96.3617      42 -96.2792      43 -96.9907      44 -96.4242      45 -95.9817
      46 -96.2584      47 -96.7402      48 -96.8090      49 -96.0815      50 -96.1691
      51 -95.8135      52 -96.1637      53 -96.3732      54 -96.2447      55 -96.7625
      56 -96.6701      57 -96.7009      58 -96.3451      59 -96.4922      60 -96.5425
      61 -96.1166      62 -96.0388      63 -96.3036      64 -96.4207      65 -96.1514
      66 -95.9373      67 -96.7062      68 -96.3026      69 -95.9212      70 -95.9502
      71 -96.4364      72 -96.4677      73 -96.4481      74 -96.2124      75 -96.4708
      76 -96.1650      77 -95.9274      78 -96.1466      79 -96.4211      80 -96.4682
      81 -96.6342      82 -96.4613      83 -96.1734      84 -96.1453      85 -72.6312
      86 -73.0583      87 -72.3915      88 -72.7489      89 -72.2472      90 -72.3527
      91 -72.3191      92 -72.3866      93 -42.7818      94 -80.1758      95 -79.5744
      96 -80.0864
```

The point-charge model gives +0.165 eV for the images. Beyond 6.65 Å the 31 far atoms' potentials differ from the model's by −0.026 V, with a scatter of 0.203 V. So E_corr = 0.165 − (−1)(−0.026) = +0.139 eV.

E_defect − E_perfect = −710.5418 − (−718.4919) = 7.950 eV.

With the second sampling of k the same atoms gave this.

```
   1 F= -.71051715E+03 E0= -.71051715E+03  d E =-.140504E-12  mag=     1.9999
```

There the difference is −710.5172 − (−718.4499) = 7.933 eV. The error bar is √(0.017² + 0.203² + 0.081²), which is rounded to 0.22 eV.

Against the pure elements, with E_F = 0, E_f = 7.950 + (0.139) + (−21.045) − (−14.832) + (−1)(1.532) = 0.34 ± 0.22 eV. It becomes 0.34 + (−0.03) − (−6.32) = 6.64 eV when fixed by the rival phases. The first start shown for this charge has a formation energy lower by 0.328 eV, and that one counts.

##### Its transition levels

Its lowest states cross where E_F = (0.02 − (−5.96))/2 = 2.99 eV, from +1 to −1.

#### The Zn-on-Cu substitute, on site Cu4

##### Charge +1

VASP printed this energy after each step of the relaxation, in eV, and then these last iterations.

```
   1 F= -.71971673E+03 E0= -.71971673E+03  d E =-.136103E-27
   1 F= -.71999662E+03 E0= -.71999662E+03  d E =-.719997E+03
   2 F= -.72011713E+03 E0= -.72011713E+03  d E =-.720117E+03
   3 F= -.72014203E+03 E0= -.72014203E+03  d E =-.720142E+03
   4 F= -.72016523E+03 E0= -.72016523E+03  d E =-.720165E+03
   5 F= -.72017355E+03 E0= -.72017355E+03  d E =-.720174E+03
   6 F= -.72017972E+03 E0= -.72017972E+03  d E =-.720180E+03
   7 F= -.72018341E+03 E0= -.72018341E+03  d E =-.720183E+03
   8 F= -.72018560E+03 E0= -.72018560E+03  d E =-.720186E+03
   1 F= -.72018675E+03 E0= -.72018675E+03  d E =-.172147E-29

       N       E                     dE             d eps       ncg     rms          rms(c)
...
DAV:   3    -0.720187034490E+03    0.35724E-01   -0.12184E-01   912   0.852E-01    0.481E-01
DAV:   4    -0.720187504505E+03   -0.47001E-03   -0.59915E-02   928   0.617E-01    0.409E-01
DAV:   5    -0.720187644729E+03   -0.14022E-03   -0.84269E-03   912   0.458E-01    0.347E-01
DAV:   6    -0.720187213794E+03    0.43093E-03   -0.76367E-04   544   0.116E-01    0.188E-01
DAV:   7    -0.720186847976E+03    0.36582E-03   -0.28206E-03   776   0.161E-01    0.134E-01
DAV:   8    -0.720186753792E+03    0.94184E-04   -0.37667E-04   448   0.972E-02
   1 F= -.72018675E+03 E0= -.72018675E+03  d E =-.172147E-29

  free  energy   TOTEN  =      -720.18675379 eV
  energy  without entropy=     -720.18675379  energy(sigma->0) =     -720.18675379
```

At this charge every ion could keep its nominal one. It started from the perfect crystal's positions, slightly shaken. In 10 steps F fell by 0.47 eV, E0 ended at −720.1867 eV, and the largest force ended at 0.027 eV/Å. Its electrons are even in number, and this run had no unpaired spins. The relaxation and the second sampling of k took 9 min of wall time on 16 CPU cores.

Its atoms are Li 1 to 10, Na 11 to 36, Cl 37 to 84, Cu 85 to 91, Zn 92 and Ag 93 to 96. These are the relaxed atoms nearest to the defect, and any others that moved far.

| Atom | From the defect (Å) | Offset x, y, z (Å) | Moved (Å) |
|---|---|---|---|
| Zn92 (the defect's) | 0.00 | 0.00 0.00 0.00 | 0.17 |
| Cl61 | 2.25 | −1.32 1.19 −1.39 | 0.05 |
| Cl51 | 2.28 | 1.24 −0.02 1.91 | 0.11 |
| Cl72 | 2.31 | 1.52 −0.94 −1.47 | 0.06 |
| Cl39 | 2.35 | −1.49 −1.70 0.64 | 0.18 |
| Cl73 | 3.41 | 1.73 2.91 −0.39 | 0.14 |
| Na16 | 3.53 | 0.02 −3.33 −1.17 | 0.14 |
| Cl64 | 3.54 | −1.86 2.16 2.09 | 0.05 |
| Li5 | 3.65 | 0.09 −2.65 2.50 | 0.12 |
| Na23 | 3.67 | 3.23 −1.62 0.63 | 0.07 |
| Na28 | 3.67 | 0.00 −0.16 −3.67 | 0.11 |
| Na35 | 3.69 | −3.20 −0.92 −1.58 | 0.08 |
| Na14 | 3.94 | −3.16 −0.24 2.33 | 0.06 |
| Ag96 | 4.05 | 3.28 1.32 −1.98 | 0.10 |

VASP's levels round the last filled one were these, in eV.

```
 k-point     1 :       0.1470    0.1870   -0.2080
  band No.  band energies     occupation
    325       2.1773      2.00000
    326       2.2185      2.00000
    327       2.3302      2.00000
    328       2.4647      2.00000
    329       2.4846      2.00000
    330       2.6114      2.00000
    331       5.1100      0.00000
    332       5.4816      0.00000
    333       5.7667      0.00000
    334       5.8872      0.00000
    335       6.1174      0.00000
    336       6.3522      0.00000
```

The mean potential at the atoms differs from the perfect cell's so that +0.008 eV is added to each, and the perfect cell's highest filled level, 2.584 eV, is taken away. The shares are from VASP's projections on the atoms.

| Band | Level (eV) | Filling | Atoms spanned | Largest shares |
|---|---|---|---|---|
| 330 | 0.03 | 1.00 | 3 | Cu91 45%, Cu87 36%, Cl48 5% |
| 331 | 2.53 | 0.00 | 17.5 | Zn92 18%, Ag95 7%, Ag93 5% |

VASP's potentials at the atoms were these, in eV.

```
       1 -29.2918       2 -29.4688       3 -29.4213       4 -29.2977       5 -29.3735
       6 -29.3872       7 -29.5203       8 -29.3706       9 -29.3918      10 -29.2779
      11 -51.0754      12 -51.1337      13 -51.1696      14 -51.1484      15 -51.0802
      16 -51.3626      17 -51.1219      18 -51.1181      19 -51.2356      20 -51.1051
      21 -51.1144      22 -51.2429      23 -51.3054      24 -51.0256      25 -51.1082
      26 -51.1679      27 -51.0316      28 -51.2109      29 -51.1568      30 -51.0865
      31 -51.1987      32 -51.1915      33 -51.1089      34 -51.1280      35 -51.3758
      36 -51.1306      37 -96.5032      38 -96.1877      39 -96.9780      40 -96.5145
      41 -96.0669      42 -96.2517      43 -96.6973      44 -96.2407      45 -96.0504
      46 -96.2763      47 -96.6375      48 -96.4352      49 -96.3049      50 -96.3386
      51 -97.0882      52 -96.1587      53 -96.0596      54 -96.0861      55 -96.3766
      56 -96.6293      57 -96.5223      58 -96.3585      59 -96.3038      60 -96.3042
      61 -97.0189      62 -96.1909      63 -96.2185      64 -96.6487      65 -96.0108
      66 -96.2292      67 -96.6823      68 -96.3066      69 -96.0364      70 -96.3191
      71 -96.6780      72 -97.0238      73 -96.3842      74 -96.2404      75 -96.4802
      76 -96.1632      77 -96.0391      78 -96.0372      79 -96.3839      80 -96.5335
      81 -96.7153      82 -96.3377      83 -96.3754      84 -96.3062      85 -72.5232
      86 -72.2846      87 -72.2105      88 -72.5121      89 -72.2796      90 -72.5040
      91 -72.1642      92 -42.8044      93 -80.0743      94 -79.8193      95 -80.0272
      96 -79.9165
```

The point-charge model gives +0.165 eV for the images. Beyond 6.65 Å the 30 far atoms' potentials differ from the model's by +0.011 V, with a scatter of 0.031 V. So E_corr = 0.165 − (+1)(0.011) = +0.154 eV.

E_defect − E_perfect = −720.1867 − (−718.4919) = −1.695 eV.

With the second sampling of k the same atoms gave this.

```
   1 F= -.72014482E+03 E0= -.72014482E+03  d E =-.210277E-31
```

There the difference is −720.1448 − (−718.4499) = −1.695 eV. The error bar is √(0.000² + 0.031² + 0.002²), which is rounded to 0.03 eV.

Against the pure elements, with E_F = 0, E_f = −1.695 + (0.154) + (−10.538) − (−8.558) + (+1)(1.532) = −1.99 ± 0.03 eV. It becomes −1.99 + (0.03) − (−1.79) = −0.16 eV when fixed by the rival phases.

##### Charge 0

VASP printed this energy after each step of the relaxation, in eV, and then these last iterations.

```
   1 F= -.71523449E+03 E0= -.71523449E+03  d E =-.336209E-18  mag=     1.0000
   1 F= -.71557938E+03 E0= -.71557938E+03  d E =-.715579E+03  mag=     1.0000
   2 F= -.71587160E+03 E0= -.71587160E+03  d E =-.715872E+03  mag=     0.9999
   3 F= -.71591074E+03 E0= -.71591074E+03  d E =-.715911E+03  mag=     1.0000
   4 F= -.71594136E+03 E0= -.71594136E+03  d E =-.715941E+03  mag=     1.0000
   5 F= -.71595347E+03 E0= -.71595347E+03  d E =-.715953E+03  mag=     1.0000
   6 F= -.71596299E+03 E0= -.71596299E+03  d E =-.715963E+03  mag=     1.0000
   7 F= -.71596832E+03 E0= -.71596832E+03  d E =-.715968E+03  mag=     0.9999
   8 F= -.71597494E+03 E0= -.71597494E+03  d E =-.715975E+03  mag=     1.0000
   9 F= -.71597746E+03 E0= -.71597746E+03  d E =-.715977E+03  mag=     1.0000
  10 F= -.71598172E+03 E0= -.71598172E+03  d E =-.715982E+03  mag=     1.0000
  11 F= -.71598412E+03 E0= -.71598412E+03  d E =-.715984E+03  mag=     1.0000
  12 F= -.71598536E+03 E0= -.71598536E+03  d E =-.715985E+03  mag=     1.0000
  13 F= -.71598699E+03 E0= -.71598699E+03  d E =-.715987E+03  mag=     1.0000
   1 F= -.71598809E+03 E0= -.71598809E+03  d E =-.618187E-23  mag=     1.0000

       N       E                     dE             d eps       ncg     rms          rms(c)
...
DAV:   3    -0.715986831838E+03    0.27995E-01   -0.95595E-02  1720   0.782E-01    0.452E-01
DAV:   4    -0.715988571409E+03   -0.17396E-02   -0.55271E-02  1856   0.539E-01    0.370E-01
DAV:   5    -0.715988601432E+03   -0.30023E-04   -0.60824E-03  1776   0.324E-01    0.336E-01
DAV:   6    -0.715988311340E+03    0.29009E-03   -0.51876E-04   928   0.114E-01    0.165E-01
DAV:   7    -0.715988136899E+03    0.17444E-03   -0.23267E-03  1544   0.160E-01    0.111E-01
DAV:   8    -0.715988086399E+03    0.50499E-04   -0.33980E-04   848   0.723E-02
   1 F= -.71598809E+03 E0= -.71598809E+03  d E =-.618187E-23  mag=     1.0000

  free  energy   TOTEN  =      -715.98808640 eV
  energy  without entropy=     -715.98808640  energy(sigma->0) =     -715.98808640
```

It has 1 electron more than the nominal charges would give. It started from PET-MAD's structure, with the bonds round one or two ions bent to hold the extra charge, slightly shaken. In 15 steps F fell by 0.75 eV, E0 ended at −715.9881 eV, and the largest force ended at 0.023 eV/Å. The cell's moment is 1.00 μB. The relaxation and the second sampling of k took 41 min of wall time on 16 CPU cores.

Its atoms are Li 1 to 10, Na 11 to 36, Cl 37 to 84, Cu 85 to 91, Zn 92 and Ag 93 to 96. These are the relaxed atoms nearest to the defect, and any others that moved far or hold much spin, with the moments that VASP found in their spheres.

| Atom | From the defect (Å) | Offset x, y, z (Å) | Moved (Å) | Moment (μB) |
|---|---|---|---|---|
| Zn92 (the defect's) | 0.00 | 0.00 0.00 0.00 | 0.31 | 0.35 |
| Cl61 | 2.50 | −1.52 0.78 −1.83 | 0.39 | 0.06 |
| Cl39 | 2.53 | −1.39 −2.05 0.51 | 0.26 | 0.03 |
| Cl72 | 2.56 | 1.57 −1.28 −1.56 | 0.14 | 0.03 |
| Cl51 | 2.90 | 1.66 −0.80 2.25 | 0.63 | 0.04 |
| Cl64 | 3.25 | −1.86 1.77 1.99 | 0.02 | 0.01 |
| Cl73 | 3.33 | 1.92 2.65 −0.61 | 0.08 | 0.02 |
| Ag93 | 3.77 | 0.08 2.90 −2.40 | 0.05 | 0.00 |
| Na28 | 3.79 | 0.03 −0.56 −3.75 | 0.04 | 0.00 |
| Li5 | 3.80 | 0.27 −2.95 2.38 | 0.17 | 0.00 |
| Na14 | 3.81 | −3.07 −0.67 2.16 | 0.02 | 0.00 |
| Na16 | 3.83 | 0.05 −3.61 −1.27 | 0.02 | 0.00 |
| Na30 | 3.84 | 0.04 3.64 1.23 | 0.02 | 0.00 |
| Na35 | 3.85 | −3.16 −1.37 −1.72 | 0.08 | 0.00 |

VASP's levels round the last filled one were these, in eV.

```
 spin component 1
 k-point     1 :       0.1470    0.1870   -0.2080
  band No.  band energies     occupation
    326       2.1937      1.00000
    327       2.3047      1.00000
    328       2.4271      1.00000
    329       2.4409      1.00000
    330       2.5899      1.00000
    331       3.1649      1.00000
    332       5.3025      0.00000
    333       5.7120      0.00000
    334       5.8754      0.00000
    335       6.1117      0.00000
    336       6.3300      0.00000
    337       6.3812      0.00000
 spin component 2
 k-point     1 :       0.1470    0.1870   -0.2080
  band No.  band energies     occupation
    325       2.1357      1.00000
    326       2.2153      1.00000
    327       2.3059      1.00000
    328       2.4332      1.00000
    329       2.4440      1.00000
    330       2.5908      1.00000
    331       4.3456      0.00000
    332       5.3373      0.00000
    333       5.7338      0.00000
    334       5.8949      0.00000
    335       6.1265      0.00000
    336       6.3585      0.00000
```

The mean potential at the atoms differs from the perfect cell's so that +0.013 eV is added to each, and the perfect cell's highest filled level, 2.584 eV, is taken away. The shares are from VASP's projections on the atoms.

| Spin | Band | Level (eV) | Filling | Atoms spanned | Largest shares |
|---|---|---|---|---|---|
| up | 331 | 0.59 | 1.00 | 3.6 | Zn92 50%, Cl61 9%, Cl51 8% |
| up | 332 | 2.73 | 0.00 | 23.5 | Ag93 12%, Ag95 10%, Cu85 5% |
| down | 330 | 0.02 | 1.00 | 3.1 | Cu87 42%, Cu91 38%, Cl48 5% |
| down | 331 | 1.77 | 0.00 | 3.2 | Zn92 54%, Cl61 9%, Cl39 6% |

E_defect − E_perfect = −715.9881 − (−718.4919) = 2.504 eV.

With the second sampling of k the same atoms gave this.

```
   1 F= -.71595055E+03 E0= -.71595055E+03  d E =-.174180E-17  mag=     1.0000
```

There the difference is −715.9506 − (−718.4499) = 2.499 eV. The error bar is √(0.004² + 0.001²), which is rounded to 0.01 eV.

Against the pure elements, with E_F = 0, E_f = 2.504 + (−10.538) − (−8.558) = 0.52 ± 0.01 eV. It becomes 0.52 + (0.03) − (−1.79) = 2.35 eV when fixed by the rival phases.

##### Charge −1

VASP printed this energy after each step of the relaxation, in eV, and then these last iterations.

```
   1 F= -.71144049E+03 E0= -.71144049E+03  d E =-.166015E-22
   1 F= -.71204978E+03 E0= -.71204978E+03  d E =-.712050E+03
   2 F= -.71244795E+03 E0= -.71244795E+03  d E =-.712448E+03
   3 F= -.71251527E+03 E0= -.71251527E+03  d E =-.712515E+03
   4 F= -.71256538E+03 E0= -.71256538E+03  d E =-.712565E+03
   5 F= -.71260513E+03 E0= -.71260513E+03  d E =-.712605E+03
   6 F= -.71263864E+03 E0= -.71263864E+03  d E =-.712639E+03
   7 F= -.71267901E+03 E0= -.71267901E+03  d E =-.712679E+03
   8 F= -.71272474E+03 E0= -.71272474E+03  d E =-.712725E+03
   9 F= -.71279822E+03 E0= -.71279822E+03  d E =-.712798E+03
  10 F= -.71285450E+03 E0= -.71285450E+03  d E =-.712854E+03
  11 F= -.71292277E+03 E0= -.71292277E+03  d E =-.712923E+03
  12 F= -.71297795E+03 E0= -.71297795E+03  d E =-.712978E+03
  13 F= -.71301891E+03 E0= -.71301891E+03  d E =-.713019E+03
  14 F= -.71303361E+03 E0= -.71303361E+03  d E =-.713034E+03
  15 F= -.71304684E+03 E0= -.71304684E+03  d E =-.713047E+03
  16 F= -.71305814E+03 E0= -.71305814E+03  d E =-.713058E+03
  17 F= -.71306635E+03 E0= -.71306635E+03  d E =-.713066E+03
  18 F= -.71306987E+03 E0= -.71306987E+03  d E =-.713070E+03
  19 F= -.71307523E+03 E0= -.71307523E+03  d E =-.713075E+03
  20 F= -.71308539E+03 E0= -.71308539E+03  d E =-.713085E+03
  21 F= -.71309158E+03 E0= -.71309158E+03  d E =-.713092E+03
  22 F= -.71309661E+03 E0= -.71309661E+03  d E =-.713097E+03
  23 F= -.71310224E+03 E0= -.71310224E+03  d E =-.713102E+03
  24 F= -.71311483E+03 E0= -.71311483E+03  d E =-.713115E+03
  25 F= -.71313618E+03 E0= -.71313618E+03  d E =-.713136E+03
  26 F= -.71315057E+03 E0= -.71315057E+03  d E =-.713151E+03
  27 F= -.71314519E+03 E0= -.71314519E+03  d E =-.713145E+03
  28 F= -.71317229E+03 E0= -.71317229E+03  d E =-.713172E+03
  29 F= -.71317315E+03 E0= -.71317315E+03  d E =-.713173E+03
  30 F= -.71318312E+03 E0= -.71318312E+03  d E =-.713183E+03
  31 F= -.71318686E+03 E0= -.71318686E+03  d E =-.713187E+03
  32 F= -.71319025E+03 E0= -.71319025E+03  d E =-.713190E+03
  33 F= -.71319225E+03 E0= -.71319225E+03  d E =-.713192E+03
  34 F= -.71319586E+03 E0= -.71319586E+03  d E =-.713196E+03
  35 F= -.71319641E+03 E0= -.71319641E+03  d E =-.713196E+03
   1 F= -.71319859E+03 E0= -.71319859E+03  d E =-.558738E-29

       N       E                     dE             d eps       ncg     rms          rms(c)
...
DAV:   3    -0.713197025648E+03    0.30429E-01   -0.10938E-01   896   0.849E-01    0.518E-01
DAV:   4    -0.713198876436E+03   -0.18508E-02   -0.52515E-02   896   0.554E-01    0.432E-01
DAV:   5    -0.713199123010E+03   -0.24657E-03   -0.60851E-03   944   0.373E-01    0.361E-01
DAV:   6    -0.713198824770E+03    0.29824E-03   -0.61795E-04   464   0.108E-01    0.180E-01
DAV:   7    -0.713198622369E+03    0.20240E-03   -0.24131E-03   752   0.150E-01    0.104E-01
DAV:   8    -0.713198593636E+03    0.28733E-04   -0.32778E-04   416   0.544E-02
   1 F= -.71319859E+03 E0= -.71319859E+03  d E =-.558738E-29

  free  energy   TOTEN  =      -713.19859364 eV
  energy  without entropy=     -713.19859364  energy(sigma->0) =     -713.19859364
```

It has 2 electrons more than the nominal charges would give. It started from the neutral state's atoms. In 37 steps F fell by 1.76 eV, E0 ended at −713.1986 eV, and the largest force ended at 0.029 eV/Å. Its electrons are even in number, and this run had no unpaired spins. The relaxation and the second sampling of k took 66 min of wall time on 16 CPU cores.

Its atoms are Li 1 to 10, Na 11 to 36, Cl 37 to 84, Cu 85 to 91, Zn 92 and Ag 93 to 96. These are the relaxed atoms nearest to the defect, and any others that moved far.

| Atom | From the defect (Å) | Offset x, y, z (Å) | Moved (Å) |
|---|---|---|---|
| Zn92 (the defect's) | 0.00 | 0.00 0.00 0.00 | 0.23 |
| Ag93 | 2.42 | −0.61 1.95 −1.29 | 1.71 |
| Cl51 | 2.55 | 1.51 −0.57 1.98 | 0.31 |
| Cl39 | 2.58 | −1.42 −2.10 0.50 | 0.13 |
| Cl72 | 2.72 | 1.65 −1.35 −1.69 | 0.08 |
| Cl64 | 3.38 | −1.89 1.87 2.09 | 0.16 |
| Cl73 | 3.62 | 2.04 2.91 −0.66 | 0.28 |
| Li5 | 3.72 | 0.21 −2.94 2.28 | 0.09 |
| Na35 | 3.77 | −3.10 −1.25 −1.74 | 0.03 |
| Na14 | 3.78 | −3.06 −0.59 2.14 | 0.02 |
| Na16 | 3.82 | 0.09 −3.58 −1.32 | 0.06 |
| Na23 | 3.83 | 3.25 −1.98 0.41 | 0.07 |
| Na28 | 3.85 | −0.03 −0.47 −3.82 | 0.09 |
| Na31 | 3.87 | 0.04 0.86 3.77 | 0.01 |
| Cl61 | 3.95 | −2.32 0.96 −3.05 | 1.84 |
| Li7 | 4.28 | −3.40 2.56 −0.45 | 0.35 |
| Cl58 | 6.23 | −4.75 3.24 −2.40 | 0.80 |
| Cl66 | 6.32 | −1.37 0.10 −6.17 | 0.83 |
| Cu87 | 7.64 | −6.37 −2.66 −3.26 | 0.35 |

These pairs are much closer than any of their kind in the perfect crystal: Ag–Li at 2.98 Å and Ag–Na at 3.13 Å.

VASP's levels round the last filled one were these, in eV.

```
 k-point     1 :       0.1470    0.1870   -0.2080
  band No.  band energies     occupation
    326       2.2197      2.00000
    327       2.2806      2.00000
    328       2.3814      2.00000
    329       2.4346      2.00000
    330       2.5504      2.00000
    331       2.7036      2.00000
    332       5.3352      0.00000
    333       5.6860      0.00000
    334       5.8440      0.00000
    335       6.0156      0.00000
    336       6.1482      0.00000
    337       6.2851      0.00000
```

The mean potential at the atoms differs from the perfect cell's so that +0.020 eV is added to each, and the perfect cell's highest filled level, 2.584 eV, is taken away. The shares are from VASP's projections on the atoms.

| Band | Level (eV) | Filling | Atoms spanned | Largest shares |
|---|---|---|---|---|
| 331 | 0.14 | 1.00 | 9.1 | Cu90 19%, Ag93 17%, Zn92 16% |
| 332 | 2.77 | 0.00 | 19.7 | Ag95 17%, Cu88 6%, Cu89 6% |

VASP's potentials at the atoms were these, in eV.

```
       1 -29.2560       2 -29.5849       3 -29.3627       4 -29.5518       5 -29.3862
       6 -29.0612       7 -29.5528       8 -29.5635       9 -29.2654      10 -29.2033
      11 -51.1672      12 -51.2066      13 -51.2969      14 -51.2494      15 -51.2828
      16 -51.3092      17 -51.1609      18 -51.1274      19 -51.2907      20 -51.2463
      21 -51.2628      22 -51.3146      23 -51.2369      24 -51.2029      25 -51.2503
      26 -51.4166      27 -51.1288      28 -51.1530      29 -51.3217      30 -51.2490
      31 -51.3187      32 -51.3101      33 -51.1797      34 -51.2307      35 -51.3516
      36 -51.2585      37 -96.5530      38 -96.2620      39 -96.5505      40 -96.4756
      41 -96.0856      42 -96.3692      43 -96.5740      44 -96.3645      45 -96.1910
      46 -96.4114      47 -96.5739      48 -96.5168      49 -96.2619      50 -96.2736
      51 -96.5817      52 -96.2775      53 -95.9921      54 -96.0901      55 -96.7238
      56 -96.5308      57 -96.6736      58 -96.1997      59 -96.2078      60 -96.4958
      61 -96.1089      62 -96.4216      63 -96.2671      64 -96.5083      65 -96.0482
      66 -95.9163      67 -96.7592      68 -96.3306      69 -95.9781      70 -96.1212
      71 -96.5800      72 -96.5459      73 -95.9618      74 -96.2120      75 -96.4816
      76 -96.3799      77 -96.1418      78 -96.1923      79 -96.4268      80 -96.7121
      81 -96.5223      82 -96.3442      83 -96.3370      84 -96.4035      85 -72.4161
      86 -72.5408      87 -72.3854      88 -72.6119      89 -72.3473      90 -72.2425
      91 -72.2056      92 -41.2512      93 -80.1529      94 -79.9760      95 -80.1337
      96 -79.8928
```

The point-charge model gives +0.165 eV for the images. Beyond 6.65 Å the 28 far atoms' potentials differ from the model's by −0.047 V, with a scatter of 0.079 V. So E_corr = 0.165 − (−1)(−0.047) = +0.118 eV.

E_defect − E_perfect = −713.1986 − (−718.4919) = 5.293 eV.

With the second sampling of k the same atoms gave this.

```
   1 F= -.71316714E+03 E0= -.71316714E+03  d E =-.419279E-28
```

There the difference is −713.1671 − (−718.4499) = 5.283 eV. The error bar is √(0.011² + 0.079² + 0.003²), which is rounded to 0.08 eV.

Against the pure elements, with E_F = 0, E_f = 5.293 + (0.118) + (−10.538) − (−8.558) + (−1)(1.532) = 1.90 ± 0.08 eV. It becomes 1.90 + (0.03) − (−1.79) = 3.72 eV when fixed by the rival phases.

##### Its transition levels

Its lowest states cross where E_F = (1.90 − (−1.99))/2 = 1.94 eV, from +1 to −1.

#### The H interstitial, from void 5

##### Charge +1, started as a proton on Cl

VASP printed this energy after each step of the relaxation, in eV, and then these last iterations.

```
   1 F= -.72209527E+03 E0= -.72209527E+03  d E =-.694748E-32
   1 F= -.72267882E+03 E0= -.72267882E+03  d E =-.722679E+03
   2 F= -.72288685E+03 E0= -.72288685E+03  d E =-.722887E+03
   3 F= -.72294043E+03 E0= -.72294043E+03  d E =-.722940E+03
   4 F= -.72303228E+03 E0= -.72303228E+03  d E =-.723032E+03
   5 F= -.72312702E+03 E0= -.72312702E+03  d E =-.723127E+03
   6 F= -.72315562E+03 E0= -.72315562E+03  d E =-.723156E+03
   7 F= -.72317393E+03 E0= -.72317393E+03  d E =-.723174E+03
   8 F= -.72318555E+03 E0= -.72318555E+03  d E =-.723186E+03
   9 F= -.72319144E+03 E0= -.72319144E+03  d E =-.723191E+03
  10 F= -.72319507E+03 E0= -.72319507E+03  d E =-.723195E+03
  11 F= -.72319936E+03 E0= -.72319936E+03  d E =-.723199E+03
  12 F= -.72320432E+03 E0= -.72320432E+03  d E =-.723204E+03
  13 F= -.72320970E+03 E0= -.72320970E+03  d E =-.723210E+03
  14 F= -.72322112E+03 E0= -.72322112E+03  d E =-.723221E+03
  15 F= -.72322554E+03 E0= -.72322554E+03  d E =-.723226E+03
  16 F= -.72324085E+03 E0= -.72324085E+03  d E =-.723241E+03
  17 F= -.72324341E+03 E0= -.72324341E+03  d E =-.723243E+03
  18 F= -.72325804E+03 E0= -.72325804E+03  d E =-.723258E+03
  19 F= -.72326927E+03 E0= -.72326927E+03  d E =-.723269E+03
  20 F= -.72327966E+03 E0= -.72327966E+03  d E =-.723280E+03
  21 F= -.72328518E+03 E0= -.72328518E+03  d E =-.723285E+03
  22 F= -.72329023E+03 E0= -.72329023E+03  d E =-.723290E+03
  23 F= -.72328322E+03 E0= -.72328322E+03  d E =-.723283E+03
  24 F= -.72329331E+03 E0= -.72329331E+03  d E =-.723293E+03
  25 F= -.72329217E+03 E0= -.72329217E+03  d E =-.723292E+03
  26 F= -.72330162E+03 E0= -.72330162E+03  d E =-.723302E+03
   1 F= -.72330273E+03 E0= -.72330273E+03  d E =-.820485E-18

       N       E                     dE             d eps       ncg     rms          rms(c)
...
DAV:   3    -0.723303508600E+03    0.45766E-01   -0.39197E-01  1000   0.356E+00    0.102E+00
DAV:   4    -0.723303521194E+03   -0.12595E-04   -0.14668E-01   968   0.149E+00    0.601E-01
DAV:   5    -0.723304438932E+03   -0.91774E-03   -0.24676E-02   992   0.834E-01    0.436E-01
DAV:   6    -0.723303580035E+03    0.85890E-03   -0.37965E-03   864   0.269E-01    0.214E-01
DAV:   7    -0.723302818006E+03    0.76203E-03   -0.25550E-03   824   0.245E-01    0.857E-02
DAV:   8    -0.723302728981E+03    0.89025E-04   -0.62861E-04   512   0.148E-01
   1 F= -.72330273E+03 E0= -.72330273E+03  d E =-.820485E-18

  free  energy   TOTEN  =      -723.30272898 eV
  energy  without entropy=     -723.30272898  energy(sigma->0) =     -723.30272898
```

At this charge every ion could keep its nominal one. It started from the perfect crystal's positions. In 28 steps F fell by 1.21 eV, E0 ended at −723.3027 eV, and the largest force ended at 0.044 eV/Å. Its electrons are even in number, and this run had no unpaired spins. The relaxation and the second sampling of k took 49 min of wall time on 16 CPU cores.

Its atoms are H 1, Li 2 to 11, Na 12 to 37, Cl 38 to 85, Cu 86 to 93 and Ag 94 to 97. These are the relaxed atoms nearest to the defect, and any others that moved far.

| Atom | From the defect (Å) | Offset x, y, z (Å) | Moved (Å) |
|---|---|---|---|
| H1 (the defect's) | 0.00 | 0.00 0.00 0.00 |  |
| Cl56 | 1.53 | 1.22 0.15 −0.90 | 0.39 |
| Cl47 | 1.58 | −1.20 −0.03 1.03 | 0.13 |
| Li5 | 2.35 | 0.56 −2.23 −0.49 | 0.59 |
| Na35 | 2.45 | 0.39 2.27 0.82 | 0.25 |
| Na32 | 3.22 | −2.97 0.70 −1.02 | 0.10 |
| Cl77 | 3.40 | −1.27 2.84 −1.37 | 0.02 |
| Ag95 | 3.42 | 0.33 −0.83 3.30 | 0.10 |
| Cl52 | 3.47 | −1.68 −0.67 −2.95 | 0.05 |
| Cl58 | 3.53 | 1.55 −2.76 1.57 | 0.02 |
| Na27 | 3.54 | 0.19 1.48 −3.21 | 0.11 |
| Cl59 | 3.56 | 2.19 1.07 2.59 | 0.05 |
| Cl46 | 3.73 | −1.43 −3.41 −0.45 | 0.02 |
| Cu87 | 3.92 | 3.71 0.26 1.22 | 0.86 |
| Cu86 | 5.00 | 3.71 3.08 −1.31 | 0.45 |

VASP's levels round the last filled one were these, in eV.

```
 k-point     1 :       0.1470    0.1870   -0.2080
  band No.  band energies     occupation
    325       2.3141      2.00000
    326       2.3778      2.00000
    327       2.4016      2.00000
    328       2.5073      2.00000
    329       2.6130      2.00000
    330       2.6527      2.00000
    331       5.2463      0.00000
    332       5.6682      0.00000
    333       5.8850      0.00000
    334       6.1285      0.00000
    335       6.2415      0.00000
    336       6.4634      0.00000
```

The mean potential at the atoms differs from the perfect cell's so that −0.008 eV is added to each, and the perfect cell's highest filled level, 2.584 eV, is taken away. The shares are from VASP's projections on the atoms.

| Band | Level (eV) | Filling | Atoms spanned | Largest shares |
|---|---|---|---|---|
| 330 | 0.06 | 1.00 | 3.2 | Cu89 43%, Cu92 35%, Cl73 5% |
| 331 | 2.65 | 0.00 | 21.3 | Ag96 16%, Ag94 6%, Cu90 6% |

VASP's potentials at the atoms were these, in eV.

```
       1 -39.3786       2 -29.2360       3 -29.4544       4 -29.3357       5 -29.3123
       6 -29.3529       7 -29.1793       8 -29.4490       9 -29.3437      10 -29.2800
      11 -29.1994      12 -50.9958      13 -51.1253      14 -51.1708      15 -51.0163
      16 -51.2626      17 -51.1397      18 -51.1566      19 -51.1171      20 -51.1336
      21 -51.1799      22 -51.0766      23 -51.1985      24 -51.1865      25 -51.1548
      26 -51.1168      27 -51.1995      28 -51.3527      29 -51.1120      30 -51.1450
      31 -51.0987      32 -51.1916      33 -51.1608      34 -51.0490      35 -51.4879
      36 -51.2098      37 -51.1214      38 -96.4811      39 -96.2094      40 -96.2352
      41 -96.4762      42 -96.1987      43 -96.2341      44 -96.5331      45 -96.1904
      46 -96.1454      47 -97.3886      48 -96.4983      49 -96.5131      50 -96.3908
      51 -96.2700      52 -96.4385      53 -96.1493      54 -95.9218      55 -96.0072
      56 -97.3740      57 -96.5203      58 -96.6383      59 -96.7520      60 -96.3047
      61 -96.2994      62 -96.5464      63 -96.1443      64 -96.2228      65 -96.6026
      66 -95.9593      67 -96.7055      68 -96.6907      69 -96.2335      70 -95.9565
      71 -96.2260      72 -96.5758      73 -96.4170      74 -96.2426      75 -96.2163
      76 -96.4695      77 -96.2117      78 -96.0076      79 -96.3712      80 -96.3450
      81 -96.6077      82 -96.4919      83 -96.2753      84 -96.2571      85 -96.2712
      86 -72.2451      87 -72.5389      88 -72.1935      89 -72.1466      90 -72.5220
      91 -72.2542      92 -72.1815      93 -72.1689      94 -79.9735      95 -79.9953
      96 -80.1604      97 -79.7710
```

The point-charge model gives +0.165 eV for the images. Beyond 6.65 Å the 38 far atoms' potentials differ from the model's by −0.013 V, with a scatter of 0.048 V. So E_corr = 0.165 − (+1)(−0.013) = +0.177 eV.

E_defect − E_perfect = −723.3027 − (−718.4919) = −4.811 eV.

With the second sampling of k the same atoms gave this.

```
   1 F= -.72325755E+03 E0= -.72325755E+03  d E =-.249384E-38
```

There the difference is −723.2576 − (−718.4499) = −4.808 eV. The error bar is √(0.003² + 0.048² + 0.002²), which is rounded to 0.05 eV.

Against the pure elements, with E_F = 0, E_f = −4.811 + (0.177) − (−3.397) + (+1)(1.532) = 0.30 ± 0.05 eV. It becomes 0.30 − (−0.05) = 0.35 eV when fixed by the rival phases.

##### Charge +1, another start

VASP printed this energy after each step of the relaxation, in eV, and then these last iterations.

```
   1 F= -.72246510E+03 E0= -.72245749E+03  d E =-.152182E-01
   1 F= -.72259435E+03 E0= -.72258707E+03  d E =-.722594E+03
   2 F= -.72218158E+03 E0= -.72217665E+03  d E =-.722182E+03
   3 F= -.72262106E+03 E0= -.72261471E+03  d E =-.722621E+03
   4 F= -.72262034E+03 E0= -.72261353E+03  d E =-.722620E+03
   5 F= -.72132590E+03 E0= -.72131987E+03  d E =-.721326E+03
   6 F= -.72245280E+03 E0= -.72244583E+03  d E =-.722453E+03
   7 F= -.72261430E+03 E0= -.72260791E+03  d E =-.722614E+03
   8 F= -.72258704E+03 E0= -.72258076E+03  d E =-.722587E+03
   9 F= -.72264246E+03 E0= -.72263618E+03  d E =-.722642E+03
  10 F= -.72265464E+03 E0= -.72264841E+03  d E =-.722655E+03
  11 F= -.72261439E+03 E0= -.72260915E+03  d E =-.722614E+03
  12 F= -.72262891E+03 E0= -.72262281E+03  d E =-.722629E+03
  13 F= -.72227171E+03 E0= -.72226594E+03  d E =-.722272E+03
  14 F= -.72265886E+03 E0= -.72265300E+03  d E =-.722659E+03
  15 F= -.72262008E+03 E0= -.72261539E+03  d E =-.722620E+03
  16 F= -.72252539E+03 E0= -.72252174E+03  d E =-.722525E+03
  17 F= -.72246504E+03 E0= -.72245978E+03  d E =-.722465E+03
   1 F= -.72262794E+03 E0= -.72262384E+03  d E =-.820334E-02
   1 F= -.72266776E+03 E0= -.72266219E+03  d E =-.111324E-01

       N       E                     dE             d eps       ncg     rms          rms(c)
DAV:   1    -0.722669334301E+03   -0.72267E+03   -0.11698E-02   504   0.273E-01    0.990E-01
DAV:   2    -0.722667980268E+03    0.13540E-02   -0.48239E-03   376   0.225E-01    0.461E-01
DAV:   3    -0.722667757695E+03    0.22257E-03   -0.10249E-03   368   0.101E-01
   1 F= -.72266776E+03 E0= -.72266219E+03  d E =-.111324E-01

  free  energy   TOTEN  =      -722.66775769 eV
  energy  without entropy=     -722.65662531  energy(sigma->0) =     -722.66219150
```

It started from PET-MAD's structure, slightly shaken. In 20 steps F fell by 0.20 eV, E0 ended at −722.6622 eV, and the largest force ended at 0.129 eV/Å. Its electrons are even in number, and this run had no unpaired spins. The relaxation took 450 min of wall time on 16 CPU cores.

Its atoms are H 1, Li 2 to 11, Na 12 to 37, Cl 38 to 85, Cu 86 to 93 and Ag 94 to 97. These are the relaxed atoms nearest to the defect, and any others that moved far.

| Atom | From the defect (Å) | Offset x, y, z (Å) | Moved (Å) |
|---|---|---|---|
| H1 (the defect's) | 0.00 | 0.00 0.00 0.00 |  |
| Cu93 | 1.56 | −0.45 −0.66 1.34 | 1.18 |
| Ag95 | 1.87 | 1.87 0.08 −0.09 | 0.24 |
| Ag96 | 1.99 | −1.03 1.67 −0.38 | 0.33 |
| Cl47 | 2.60 | 0.57 0.45 −2.50 | 0.31 |
| Cl49 | 2.61 | 0.42 −2.57 0.26 | 0.28 |
| Na16 | 2.64 | −1.19 −1.55 −1.77 | 0.09 |
| Cl50 | 2.66 | 0.68 1.94 1.69 | 0.38 |
| Cl38 | 2.72 | −2.64 −0.26 0.63 | 0.16 |
| Cl76 | 3.73 | −0.01 −1.28 3.50 | 0.39 |
| Cl61 | 4.09 | 3.52 −0.75 1.95 | 0.12 |
| Cl58 | 4.17 | 3.21 −2.04 −1.70 | 0.06 |
| Na35 | 4.25 | 2.03 2.70 −2.57 | 0.04 |
| Na14 | 4.29 | 2.04 0.66 3.71 | 0.12 |

These pairs are much closer than any of their kind in the perfect crystal: Ag–Cu at 2.82 Å and Cu–Ag at 2.95 Å.

VASP's levels round the last filled one were these, in eV.

```
 k-point     1 :       0.1470    0.1870   -0.2080
  band No.  band energies     occupation
    325       1.9195      2.00000
    326       1.9438      2.00000
    327       2.0013      2.00000
    328       2.1896      2.00000
    329       2.2178      1.99991
    330       2.2562      1.76570
    331       2.2898      0.23439
    332       5.2082      0.00000
    333       5.5893      0.00000
    334       5.8643      0.00000
    335       6.0304      0.00000
    336       6.1726      0.00000
```

The mean potential at the atoms differs from the perfect cell's so that +0.029 eV is added to each, and the perfect cell's highest filled level, 2.584 eV, is taken away. The shares are from VASP's projections on the atoms.

| Band | Level (eV) | Filling | Atoms spanned | Largest shares |
|---|---|---|---|---|
| 330 | −0.30 | 0.88 | 8.3 | Cu91 19%, Cu92 18%, Cu86 13% |
| 331 | −0.27 | 0.12 | 10.9 | Cu93 22%, Cu88 10%, Ag95 9% |

The defect, or an ion beside it, has taken one or more electrons from the host, each of which leaves a hole. The orbital that holds the hole, or part of it, spans 10.9 atoms and lies near the valence band's edge, so the hole has gone to the band. Another start for this charge left no carrier in a band, and that one counts as the defect's own state. Its cell's energy is 0.64 eV lower than this.

##### Charge 0

VASP printed this energy after each step of the relaxation, in eV, and then these last iterations.

```
   1 F= -.72018814E+03 E0= -.72018769E+03  d E =-.902883E-03  mag=     1.0031
   1 F= -.72033979E+03 E0= -.72033976E+03  d E =-.720340E+03  mag=     1.0000
   2 F= -.72039129E+03 E0= -.72039128E+03  d E =-.720391E+03  mag=     1.0000
   3 F= -.72041212E+03 E0= -.72041212E+03  d E =-.720412E+03  mag=     1.0000
   4 F= -.72042261E+03 E0= -.72042261E+03  d E =-.720423E+03  mag=     1.0000
   5 F= -.72042825E+03 E0= -.72042825E+03  d E =-.720428E+03  mag=     1.0000
   6 F= -.72041997E+03 E0= -.72041997E+03  d E =-.720420E+03  mag=     1.0000
   7 F= -.72043494E+03 E0= -.72043494E+03  d E =-.720435E+03  mag=     1.0000
   8 F= -.72043702E+03 E0= -.72043702E+03  d E =-.720437E+03  mag=     1.0000
   9 F= -.72044098E+03 E0= -.72044098E+03  d E =-.720441E+03  mag=     1.0000
  10 F= -.72044363E+03 E0= -.72044363E+03  d E =-.720444E+03  mag=     1.0000
  11 F= -.72044752E+03 E0= -.72044752E+03  d E =-.720448E+03  mag=     1.0000
  12 F= -.72040813E+03 E0= -.72040813E+03  d E =-.720408E+03  mag=     1.0000
  13 F= -.72045265E+03 E0= -.72045265E+03  d E =-.720453E+03  mag=     1.0000
  14 F= -.72045658E+03 E0= -.72045658E+03  d E =-.720457E+03  mag=     1.0000
  15 F= -.72046059E+03 E0= -.72046059E+03  d E =-.720461E+03  mag=     1.0000
  16 F= -.72046488E+03 E0= -.72046488E+03  d E =-.720465E+03  mag=     1.0000
  17 F= -.72046739E+03 E0= -.72046739E+03  d E =-.720467E+03  mag=     1.0000
  18 F= -.72046855E+03 E0= -.72046855E+03  d E =-.720469E+03  mag=     1.0000
   1 F= -.72047004E+03 E0= -.72047004E+03  d E =-.663195E-13  mag=     1.0000

       N       E                     dE             d eps       ncg     rms          rms(c)
...
DAV:   4    -0.720461155271E+03    0.11924E+00   -0.11650E+00  1968   0.839E+00    0.167E+00
DAV:   5    -0.720474047748E+03   -0.12892E-01   -0.14457E-01  1880   0.253E+00    0.109E+00
DAV:   6    -0.720471935569E+03    0.21122E-02   -0.31909E-02  1824   0.119E+00    0.688E-01
DAV:   7    -0.720469485104E+03    0.24505E-02   -0.10189E-02  1720   0.661E-01    0.229E-01
DAV:   8    -0.720470013766E+03   -0.52866E-03   -0.52991E-03  1712   0.234E-01    0.127E-01
DAV:   9    -0.720470039941E+03   -0.26176E-04   -0.34347E-04   880   0.947E-02
   1 F= -.72047004E+03 E0= -.72047004E+03  d E =-.663195E-13  mag=     1.0000

  free  energy   TOTEN  =      -720.47003994 eV
  energy  without entropy=     -720.47003994  energy(sigma->0) =     -720.47003994
```

It has 1 electron more than the nominal charges would give. It started from PET-MAD's structure, with the bonds round one or two ions bent to hold the extra charge, slightly shaken. In 20 steps F fell by 0.28 eV, E0 ended at −720.4700 eV, and the largest force ended at 0.045 eV/Å. The cell's moment is 1.00 μB. The relaxation and the second sampling of k took 65 min of wall time on 16 CPU cores.

Its atoms are H 1, Li 2 to 11, Na 12 to 37, Cl 38 to 85, Cu 86 to 93 and Ag 94 to 97. These are the relaxed atoms nearest to the defect, and any others that moved far or hold much spin, with the moments that VASP found in their spheres.

| Atom | From the defect (Å) | Offset x, y, z (Å) | Moved (Å) | Moment (μB) |
|---|---|---|---|---|
| H1 (the defect's) | 0.00 | 0.00 0.00 0.00 |  | 0.07 |
| Cu93 | 1.58 | −0.45 −0.53 1.42 | 1.40 | 0.33 |
| Ag95 | 1.83 | 1.83 −0.03 −0.09 | 0.14 | 0.07 |
| Ag96 | 2.08 | −1.17 1.67 −0.41 | 0.33 | 0.04 |
| Cl47 | 2.62 | 0.29 0.46 −2.56 | 0.41 | 0.04 |
| Na16 | 2.65 | −1.40 −1.53 −1.65 | 0.04 | 0.00 |
| Cl50 | 2.66 | 0.32 1.84 1.89 | 0.45 | 0.07 |
| Cl49 | 2.68 | 0.13 −2.65 0.40 | 0.30 | 0.08 |
| Cl38 | 2.86 | −2.77 −0.27 0.64 | 0.07 | 0.02 |
| Cl76 | 3.84 | −0.17 −1.31 3.60 | 0.36 | 0.01 |
| Cl58 | 4.00 | 2.99 −2.10 −1.62 | 0.06 | 0.01 |
| Cl61 | 4.02 | 3.35 −0.80 2.07 | 0.06 | 0.00 |
| Na35 | 4.10 | 1.83 2.65 −2.53 | 0.07 | 0.00 |
| Cl59 | 4.12 | 3.71 1.67 −0.66 | 0.03 | 0.00 |

These pairs are much closer than any of their kind in the perfect crystal: Ag–Cu at 2.78 Å and Cu–Ag at 2.95 Å.

VASP's levels round the last filled one were these, in eV.

```
 spin component 1
 k-point     1 :       0.1470    0.1870   -0.2080
  band No.  band energies     occupation
    326       2.1440      1.00000
    327       2.1886      1.00000
    328       2.2779      1.00000
    329       2.4494      1.00000
    330       2.4864      1.00000
    331       2.5643      1.00000
    332       5.2371      0.00000
    333       5.5670      0.00000
    334       5.8864      0.00000
    335       6.0426      0.00000
    336       6.2137      0.00000
    337       6.4523      0.00000
 spin component 2
 k-point     1 :       0.1470    0.1870   -0.2080
  band No.  band energies     occupation
    325       2.1413      1.00000
    326       2.2010      1.00000
    327       2.2812      1.00000
    328       2.4525      1.00000
    329       2.4902      1.00000
    330       2.5704      1.00000
    331       2.7969      0.00000
    332       5.2566      0.00000
    333       5.5956      0.00000
    334       5.9110      0.00000
    335       6.0628      0.00000
    336       6.2430      0.00000
```

The mean potential at the atoms differs from the perfect cell's so that +0.009 eV is added to each, and the perfect cell's highest filled level, 2.584 eV, is taken away. The shares are from VASP's projections on the atoms.

| Spin | Band | Level (eV) | Filling | Atoms spanned | Largest shares |
|---|---|---|---|---|---|
| up | 331 | −0.01 | 1.00 | 3.6 | Cu89 42%, Cu92 29%, Cu91 7% |
| up | 332 | 2.66 | 0.00 | 14.5 | Ag96 21%, Cu90 8%, Cu91 7% |
| down | 330 | −0.01 | 1.00 | 3.6 | Cu89 43%, Cu92 29%, Cu91 6% |
| down | 331 | 0.22 | 0.00 | 5.1 | Cu93 39%, Ag95 10%, Cu88 10% |

But the nominal charges don't describe this state. The lowest empty orbital is led by Cu93, where an electron's potential energy has changed by −1.8 eV, so that ion has been oxidised.

E_defect − E_perfect = −720.4700 − (−718.4919) = −1.978 eV.

With the second sampling of k the same atoms gave this.

```
   1 F= -.72043306E+03 E0= -.72043306E+03  d E =-.104747E-15  mag=     1.0000
```

There the difference is −720.4331 − (−718.4499) = −1.983 eV. The error bar is √(0.005² + 0.002²), which is rounded to 0.01 eV.

Against the pure elements, with E_F = 0, E_f = −1.978 − (−3.397) = 1.42 ± 0.01 eV. It becomes 1.42 − (−0.05) = 1.47 eV when fixed by the rival phases.

##### Charge −1

VASP printed this energy after each step of the relaxation, in eV, and then these last iterations.

```
   1 F= -.71732257E+03 E0= -.71732257E+03  d E =-.881414E-32
   1 F= -.71754322E+03 E0= -.71754322E+03  d E =-.717543E+03
   2 F= -.71760520E+03 E0= -.71760520E+03  d E =-.717605E+03
   3 F= -.71763002E+03 E0= -.71763002E+03  d E =-.717630E+03
   4 F= -.71764745E+03 E0= -.71764745E+03  d E =-.717647E+03
   5 F= -.71765652E+03 E0= -.71765652E+03  d E =-.717657E+03
   6 F= -.71766223E+03 E0= -.71766223E+03  d E =-.717662E+03
   7 F= -.71766667E+03 E0= -.71766667E+03  d E =-.717667E+03
   8 F= -.71767060E+03 E0= -.71767060E+03  d E =-.717671E+03
   9 F= -.71767113E+03 E0= -.71767113E+03  d E =-.717671E+03
  10 F= -.71767577E+03 E0= -.71767577E+03  d E =-.717676E+03
  11 F= -.71767750E+03 E0= -.71767750E+03  d E =-.717678E+03
  12 F= -.71767988E+03 E0= -.71767988E+03  d E =-.717680E+03
  13 F= -.71768011E+03 E0= -.71768011E+03  d E =-.717680E+03
  14 F= -.71768238E+03 E0= -.71768238E+03  d E =-.717682E+03
   1 F= -.71768324E+03 E0= -.71768324E+03  d E =-.130367E-22

       N       E                     dE             d eps       ncg     rms          rms(c)
DAV:   1    -0.717727148926E+03   -0.71773E+03   -0.27663E+00   728   0.300E+00    0.310E+00
DAV:   2    -0.717697924976E+03    0.29224E-01   -0.17590E-01   928   0.121E+00    0.953E-01
DAV:   3    -0.717682752097E+03    0.15173E-01   -0.54150E-02   992   0.653E-01    0.305E-01
DAV:   4    -0.717683298756E+03   -0.54666E-03   -0.21787E-02   904   0.466E-01    0.309E-01
DAV:   5    -0.717683358908E+03   -0.60152E-04   -0.24095E-03   736   0.308E-01    0.226E-01
DAV:   6    -0.717683237213E+03    0.12170E-03   -0.34725E-04   440   0.991E-02
   1 F= -.71768324E+03 E0= -.71768324E+03  d E =-.130367E-22

  free  energy   TOTEN  =      -717.68323721 eV
  energy  without entropy=     -717.68323721  energy(sigma->0) =     -717.68323721
```

It has 2 electrons more than the nominal charges would give. It started from PET-MAD's structure, slightly shaken. In 16 steps F fell by 0.36 eV, E0 ended at −717.6832 eV, and the largest force ended at 0.020 eV/Å. Its electrons are even in number, and this run had no unpaired spins. The relaxation and the second sampling of k took 30 min of wall time on 16 CPU cores.

Its atoms are H 1, Li 2 to 11, Na 12 to 37, Cl 38 to 85, Cu 86 to 93 and Ag 94 to 97. These are the relaxed atoms nearest to the defect, and any others that moved far.

| Atom | From the defect (Å) | Offset x, y, z (Å) | Moved (Å) |
|---|---|---|---|
| H1 (the defect's) | 0.00 | 0.00 0.00 0.00 |  |
| Cu93 | 1.61 | −0.51 −0.67 1.38 | 1.27 |
| Ag95 | 1.81 | 1.80 0.02 0.13 | 0.29 |
| Ag96 | 1.91 | −1.03 1.59 −0.24 | 0.38 |
| Na16 | 2.50 | −1.23 −1.51 −1.56 | 0.14 |
| Cl47 | 2.77 | 0.49 0.33 −2.71 | 0.58 |
| Cl49 | 2.88 | 0.19 −2.85 0.36 | 0.45 |
| Cl50 | 2.91 | 0.59 2.10 1.92 | 0.69 |
| Cl38 | 2.93 | −2.82 −0.40 0.67 | 0.22 |
| Cl76 | 3.81 | −0.08 −1.34 3.57 | 0.42 |
| Na35 | 4.04 | 1.91 2.54 −2.49 | 0.06 |
| Cl59 | 4.17 | 3.82 1.53 −0.66 | 0.09 |
| Cl61 | 4.18 | 3.51 −0.85 2.09 | 0.04 |
| Cl58 | 4.19 | 3.16 −2.22 −1.63 | 0.05 |
| Li2 | 4.71 | 1.97 3.88 1.81 | 0.46 |
| Cl51 | 5.99 | 0.30 5.13 3.07 | 0.32 |

These pairs are much closer than any of their kind in the perfect crystal: Ag–Cu at 2.71 Å and Cu–Ag at 2.83 Å.

VASP's levels round the last filled one were these, in eV.

```
 k-point     1 :       0.1470    0.1870   -0.2080
  band No.  band energies     occupation
    326       2.2646      2.00000
    327       2.3885      2.00000
    328       2.4001      2.00000
    329       2.5161      2.00000
    330       2.5686      2.00000
    331       2.8606      2.00000
    332       5.2450      0.00000
    333       5.5930      0.00000
    334       5.8972      0.00000
    335       6.0496      0.00000
    336       6.2573      0.00000
    337       6.4534      0.00000
```

The mean potential at the atoms differs from the perfect cell's so that −0.011 eV is added to each, and the perfect cell's highest filled level, 2.584 eV, is taken away. The shares are from VASP's projections on the atoms.

| Band | Level (eV) | Filling | Atoms spanned | Largest shares |
|---|---|---|---|---|
| 331 | 0.27 | 1.00 | 4.1 | Cu93 42%, Cu88 22%, Cl49 7% |
| 332 | 2.65 | 0.00 | 20.8 | Ag96 12%, Cu91 9%, Cu90 9% |

VASP's potentials at the atoms were these, in eV.

```
       1 -35.4928       2 -28.9633       3 -29.3836       4 -29.4755       5 -29.0750
       6 -29.3472       7 -29.3609       8 -29.6874       9 -29.3051      10 -29.4877
      11 -29.3591      12 -51.1156      13 -51.3600      14 -51.1875      15 -51.2265
      16 -51.1004      17 -51.3150      18 -50.9914      19 -51.3009      20 -51.2433
      21 -51.2717      22 -51.1538      23 -51.1661      24 -51.2195      25 -51.2037
      26 -51.2299      27 -51.2642      28 -51.1697      29 -51.2528      30 -51.0851
      31 -51.3001      32 -51.0065      33 -51.3052      34 -51.2208      35 -51.1988
      36 -51.3229      37 -51.2568      38 -95.9450      39 -96.1057      40 -96.2792
      41 -96.4857      42 -95.9815      43 -96.3017      44 -96.7575      45 -96.1634
      46 -95.9073      47 -95.6080      48 -96.4798      49 -96.0569      50 -95.7580
      51 -96.2053      52 -96.4816      53 -96.2107      54 -96.0715      55 -96.1850
      56 -96.4996      57 -96.6354      58 -96.3708      59 -96.5226      60 -96.3549
      61 -96.4236      62 -96.6366      63 -96.3337      64 -95.9527      65 -96.7426
      66 -96.1685      67 -96.3614      68 -96.6365      69 -96.3574      70 -96.0992
      71 -96.3996      72 -96.5222      73 -96.5274      74 -96.4325      75 -96.3046
      76 -96.2440      77 -96.2394      78 -96.1857      79 -96.1850      80 -96.4989
      81 -96.7373      82 -96.6973      83 -96.3900      84 -96.4815      85 -96.3172
      86 -72.4628      87 -72.4205      88 -72.0821      89 -72.2714      90 -72.6658
      91 -72.3664      92 -72.3556      93 -72.3411      94 -80.1423      95 -80.0710
      96 -80.0792      97 -79.9654
```

The point-charge model gives +0.165 eV for the images. Beyond 6.65 Å the 38 far atoms' potentials differ from the model's by +0.008 V, with a scatter of 0.059 V. So E_corr = 0.165 − (−1)(0.008) = +0.172 eV.

E_defect − E_perfect = −717.6832 − (−718.4919) = 0.809 eV.

With the second sampling of k the same atoms gave this.

```
   1 F= -.71764772E+03 E0= -.71764772E+03  d E =-.528523E-38
```

There the difference is −717.6477 − (−718.4499) = 0.802 eV. The error bar is √(0.006² + 0.059² + 0.001²), which is rounded to 0.06 eV.

Against the pure elements, with E_F = 0, E_f = 0.809 + (0.172) − (−3.397) + (−1)(1.532) = 2.85 ± 0.06 eV. It becomes 2.85 − (−0.05) = 2.90 eV when fixed by the rival phases.

##### Its transition levels

Its lowest states cross where E_F = (1.42 − (0.30))/1 = 1.12 eV, from +1 to 0 and E_F = (2.85 − (1.42))/1 = 1.43 eV, from 0 to −1.

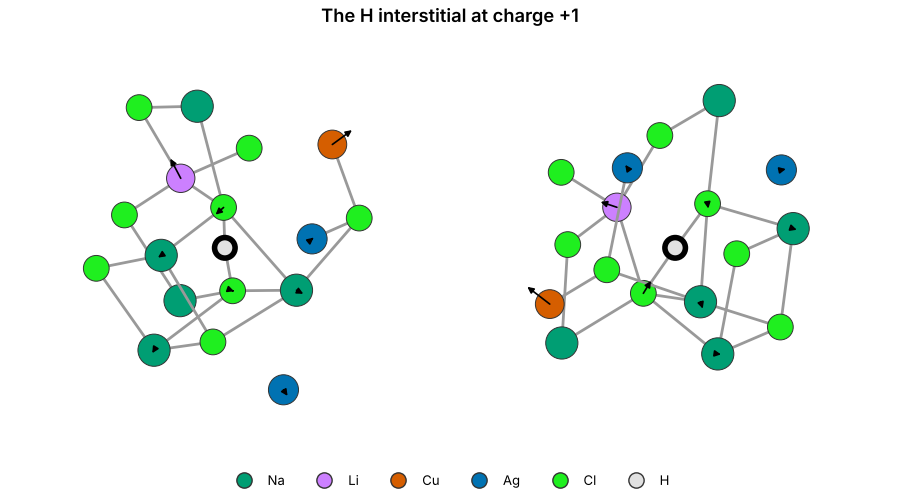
The relaxed atoms within 4.5 Å of the H interstitial at charge +1, in two views. The defect's own atom has a thick black ring. An arrow starts at an atom's new place and shows the move that brought it there, at true scale, where that is over 0.1 Å.

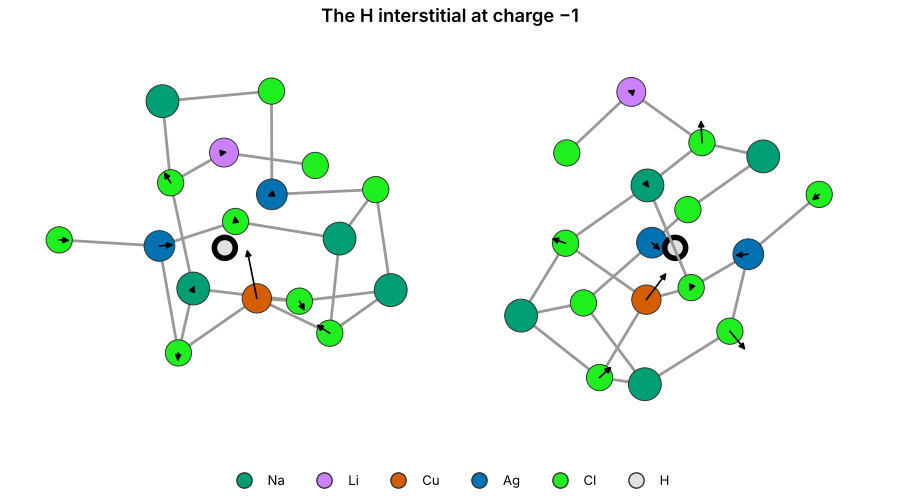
The relaxed atoms within 4.4 Å of the H interstitial at charge −1, in two views. The defect's own atom has a thick black ring. An arrow starts at an atom's new place and shows the move that brought it there, at true scale, where that is over 0.1 Å.

### All the dopants' energies

| Dopant | Charge | fixed by the rival phases (eV) | Error bar (eV) |
|---|---|---|---|
| Ca-on-Na substitute | +1 | −0.05 | 0.02 |
| Ca-on-Na substitute | 0 | 3.03 | 0.01 |
| Ca-on-Na substitute | −1 | 4.95 | 0.19 |
| Zn-on-Li substitute | +1 | −0.19 | 0.04 |
| Zn-on-Li substitute | 0 | 2.57 | 0.01 |
| Zn-on-Li substitute | −1 | 4.71 | 0.08 |
| S-on-Cl substitute | 0 | 0.91 | 0.01 |
| S-on-Cl substitute | −1 | 2.05 | 0.04 |
| Sr-on-Ag substitute | +1 | 0.33 | 0.03 |
| Sr-on-Ag substitute | 0 | 3.50 | 0.01 |
| Sr-on-Ag substitute | −1 | 6.31 | 0.09 |
| Zn-on-Cu substitute | +1 | −0.16 | 0.03 |
| Zn-on-Cu substitute | 0 | 2.35 | 0.01 |
| Zn-on-Cu substitute | −1 | 3.72 | 0.08 |
| H interstitial | +1 | 0.35 | 0.05 |
| H interstitial | 0 | 1.47 | 0.01 |
| H interstitial | −1 | 2.90 | 0.06 |

These are for a Fermi level at the valence band's top. A value that stays negative at the crystal's own Fermi level means that the dopant would alloy with it, or form a compound that wasn't counted.

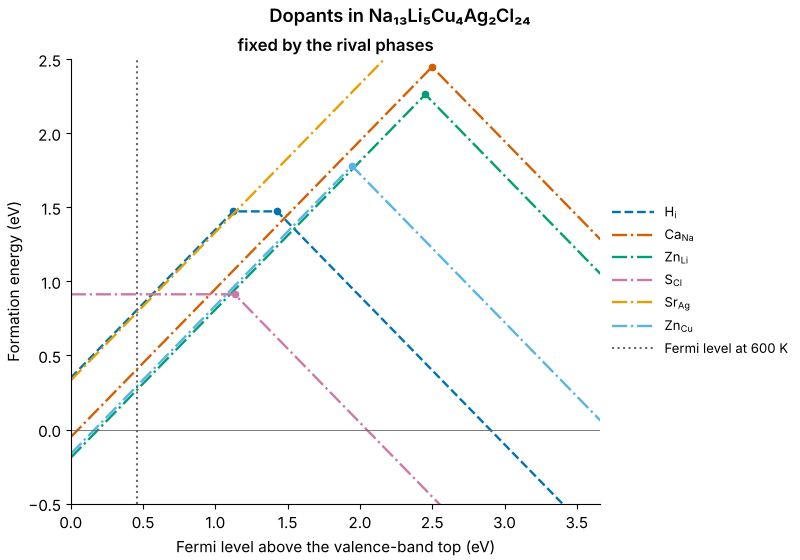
Each dopant's formation energy against the Fermi level, in the lowest of the charge states that gave an energy, at the chemical potentials that the neighbouring phases fix. A line's slope is the charge, and a dot is a transition level. Each dopant is as rich as its element and the binaries that were calculated allow, and its subscript is the site that it takes, or i between the sites. The dotted line is the Fermi level at which the undoped crystal is neutral at 600 K. Lines above 2.5 eV or below −0.5 eV are cut off.

| Dopant | Transition levels (eV above the valence band's top) |
|---|---|
| Ca-on-Na substitute | (+1/−1) at 2.50 ± 0.09 |
| Zn-on-Li substitute | (+1/−1) at 2.45 ± 0.04 |
| S-on-Cl substitute | (0/−1) at 1.13 ± 0.04; at 0 the hole is mainly on a host Cu |
| Sr-on-Ag substitute | (+1/−1) at 2.99 ± 0.05; at −1 an electron is mainly on a host Ag |
| Zn-on-Cu substitute | (+1/−1) at 1.94 ± 0.04 |
| H interstitial | (+1/0) at 1.12 ± 0.05; (0/−1) at 1.43 ± 0.06; at 0 a hole is mainly on a host Cu |

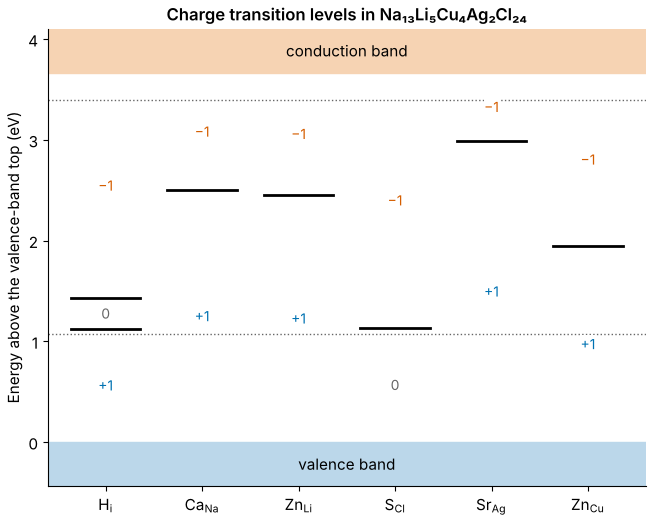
Each dopant's transition levels in the gap, as black bars, with the charge that it takes for a Fermi level between them. Only some charges were tried, so a level can be missing, most of all for a dear defect. One without a bar keeps one of those charges across the gap, and a range too narrow for a label has none. The band edges are HSE06's, and the dotted lines are those of r²SCAN+rVV10.

### What doping would give

For each dopant the neutrality of the crystal was solved again, with 1.0×10¹⁸ of its atoms per cm³ put in whether or not they would dissolve. The native defects reach equilibrium with them at 600 K, and all are then frozen and cooled to 300 K. Where native defects are cheap they take up a dopant's charge, and the carriers stay near the undoped crystal's, which has 1.6×10¹⁷ holes and under 1 electrons per cm³ when fixed by the rival phases.

| Dopant | Condition | Fermi level at 600 K (eV) | Commonest native defect (cm⁻³) | Fermi level at 300 K (eV) | Free holes (cm⁻³) | Free electrons (cm⁻³) | Self-trapped carriers (cm⁻³) | The sought free carrier, middle 68% of 150 draws from the error bars |
|---|---|---|---|---|---|---|---|---|
| Ca-on-Na substitute | fixed by the rival phases | 0.46 | Ag-on-Cu antisite, 9.6×10²⁰ | 0.20 | 1.5×10¹⁷ | under 1 | under 1 | electrons, under 1 |
| Zn-on-Li substitute | fixed by the rival phases | 0.46 | Ag-on-Cu antisite, 9.6×10²⁰ | 0.20 | 1.5×10¹⁷ | under 1 | under 1 | electrons, under 1 |
| S-on-Cl substitute | fixed by the rival phases | 0.46 | Ag-on-Cu antisite, 9.6×10²⁰ | 0.20 | 1.6×10¹⁷ | under 1 | under 1 | holes, 4.7×10¹⁶ to 4.2×10¹⁷ |
| Sr-on-Ag substitute | fixed by the rival phases | 0.46 | Ag-on-Cu antisite, 9.6×10²⁰ | 0.20 | 1.5×10¹⁷ | under 1 | under 1 | electrons, under 1 |
| Zn-on-Cu substitute | fixed by the rival phases | 0.46 | Ag-on-Cu antisite, 9.6×10²⁰ | 0.20 | 1.5×10¹⁷ | under 1 | under 1 | electrons, under 1 |
| H interstitial | fixed by the rival phases | 0.46 | Ag-on-Cu antisite, 9.6×10²⁰ | 0.20 | 1.5×10¹⁷ | under 1 | under 1 | electrons, under 1 |

### Limits

Each dopant was tried on one site, from one start for each charge, or from two spin states for a second carrier on an anion or in a d shell, and all of hydrogen's charges started from its neutral structure, with +1 also started as a proton on the one anion nearest to that. One that would rather sit elsewhere, or pair with a native defect, could compensate itself, and that wasn't tested. The error bars leave out the cell's size and the functional.

